# Simulated properties of Sm4Au3Br11, polymorph S6

The nominal charges in Sm4Au3Br11 are Sm +2, Au +1 and Br -1. A structure search gave the polymorphs and their orderings their names. “The learned potential” is the interatomic potential of that search. PET-MAD and PET-OMat are open learned potentials, and are named wherever they're used. Our DFT code, like VASP, is a plane-wave DFT code. These logs supplement a report on the compound, whose other calculations supply the inputs that aren't derived here.

S6, an ordered state, as partly relaxed in r²SCAN+rVV10 with no U, in fractional coordinates:
P-1; a 7.445, b 8.197, c 18.500, α 97.8, β 97.7, γ 99.6
Sm 2i 0.518 0.842 0.885
Sm 2i 0.480 0.661 0.124
Sm 2i 0.616 0.025 0.635
Sm 2i 0.645 0.536 0.649
Au 2i 0.682 0.689 0.492
Au 2i 0.675 0.364 0.484
Au 2i 0.024 0.435 0.561
Br 2i 0.698 0.650 0.991
Br 2i 0.706 0.154 0.988
Br 2i 0.735 0.031 0.484
Br 2i 0.926 0.323 0.674
Br 2i 0.088 0.167 0.350
Br 2i 0.622 0.251 0.319
Br 2i 0.394 0.266 0.690
Br 2i 0.732 0.090 0.802
Br 2i 0.758 0.967 0.160
Br 2i 0.249 0.388 0.189
Br 2i 0.246 0.540 0.839
Sm has 5 to 8 Br at 2.87–3.39 Å; Au has 1 or 2 Br at 2.55–3.14 Å.
By those neighbours, the Sm polyhedra share corners, edges and faces with one another and form sheets; the Au polyhedra share corners with one another and form isolated groups. All the bonds between cations and anions together form sheets.

A calculation below may use another cell or other axes, or relax the structure again.

## Magnetism of Sm4Au3Br11, polymorph S6

The report has this polymorph's magnetic study, which fixed its Hubbard U as follows.

Our DFT code, linear response in r²SCAN+U, polymorph S6, in a first state, with U in = Sm 4.0 eV, cell repeated 1×1×1
Crystal: 36 atoms, lattice volume = 1088.828 Å³
The response gave no U.

Our DFT code, linear response in r²SCAN+U, polymorph S6, in the lowest state of that study, with U in = Sm 3.92 eV, cell repeated 1×1×1
Crystal: 36 atoms, lattice volume = 1088.828 Å³
The response gave no U.

U by element, polymorph S6. The U used comes from the state before the last search, as the mean over that element's sites, and the last column is how far it moves when recalculated in that search's lowest state
element  U used (eV)  from              change (eV)
Sm       3.92         matched to HSE06  0.01

## Vibrations at the zone centre, in DFT: polymorph S6 of Sm4Au3Br11

### The relaxed cell

A calculation with spin can converge on a state that isn't the lowest. No Hubbard U was used, and no other start of the spins was tried here. The relaxed cell has a net moment of 0.00 μB, with no atomic moment as large as 0.3 μB. An atom's moment is a sum in a sphere about it, so the atoms' needn't add up to the cell's.

Frequencies are curvatures of the energy at its minimum, and a low one moves a lot with a small error in the structure. So the cell and the atoms were relaxed again with the settings that give the forces: r²SCAN+rVV10 in our DFT code, with projector-augmented waves up to 500 eV and a mesh of 5×5×2 k-points through Γ. All the runs here are without spin–orbit coupling. Our DFT code's steps follow, between which the energy can also shift slightly as the basis follows the cell. The aim was forces under 0.004 eV/Å and stresses under 0.01 GPa.

| Step | Energy above the lowest (meV/atom) | Largest force component (eV/Å) | Pressure (GPa) |
| --- | --- | --- | --- |
| 1 | 67.168 | 1.8646 | -1.460 |
| 2 | 34.699 | 1.1089 | 2.064 |
| 3 | 9.878 | 0.5754 | -0.345 |
| 4 | 3.582 | 0.2533 | -0.015 |
| 5 | 1.295 | 0.1996 | 0.040 |
| 6 | 1.201 | 0.1889 | -0.093 |
| 7 | 0.246 | 0.0422 | -0.008 |
| 8 | 0.104 | 0.0419 | 0.012 |
| 9 | 0.028 | 0.0190 | 0.005 |
| 10 | 0.007 | 0.0134 | 0.001 |
| 11 | 0.001 | 0.0041 | 0.003 |
| 12 | 0.000 | 0.0012 | 0.000 |

The volume went from 30.245 to 29.291 Å³ per atom. The total energy at rest is -5498.5525 eV per atom, which compares only with runs of the same build and settings. The space group is P-1 and the point group -1. The gap on this mesh is 0.71 eV. The primitive cell that it returned, averaged over that symmetry, has these vectors, as rows in Å. They fix the Cartesian axes x, y and z of every tensor below:

```
 7.5044   0.0661  -0.1075
-1.3029   8.0975   0.0400
-2.7880  -2.9361  17.3607
```

| Atom | Fractional coordinates in the primitive cell | Moment (μB) |
| --- | --- | --- |
| Br1 | 0.69173 0.64810 0.99119 | 0.00 |
| Br2 | 0.69296 0.14971 0.99142 | 0.00 |
| Br3 | 0.77765 0.03826 0.47783 | 0.00 |
| Br4 | 0.22235 0.96174 0.52217 | 0.00 |
| Br5 | 0.88714 0.32303 0.66598 | 0.00 |
| Br6 | 0.11286 0.67697 0.33402 | 0.00 |
| Br7 | 0.11521 0.16604 0.34487 | 0.00 |
| Br8 | 0.88479 0.83396 0.65513 | 0.00 |
| Br9 | 0.60889 0.22018 0.30639 | 0.00 |
| Br10 | 0.39111 0.77982 0.69361 | 0.00 |
| Br11 | 0.39816 0.26479 0.69621 | 0.00 |
| Br12 | 0.60184 0.73521 0.30379 | 0.00 |
| Br13 | 0.74043 0.10003 0.80670 | 0.00 |
| Br14 | 0.75467 0.95642 0.16015 | 0.00 |
| Br15 | 0.25586 0.39265 0.19193 | 0.00 |
| Br16 | 0.24914 0.54371 0.83725 | 0.00 |
| Br17 | 0.30827 0.35190 0.00881 | 0.00 |
| Br18 | 0.30704 0.85029 0.00858 | 0.00 |
| Br19 | 0.74414 0.60735 0.80807 | 0.00 |
| Br20 | 0.75086 0.45629 0.16275 | 0.00 |
| Br21 | 0.25957 0.89997 0.19330 | 0.00 |
| Br22 | 0.24533 0.04358 0.83985 | 0.00 |
| Sm1 | 0.52147 0.84353 0.87451 | 0.00 |
| Sm2 | 0.47853 0.15647 0.12549 | 0.00 |
| Sm3 | 0.47778 0.65992 0.12635 | 0.00 |
| Sm4 | 0.52222 0.34008 0.87365 | 0.00 |
| Sm5 | 0.59704 0.02550 0.61649 | 0.00 |
| Sm6 | 0.60239 0.53544 0.63312 | 0.00 |
| Sm7 | 0.39761 0.46456 0.36688 | 0.00 |
| Sm8 | 0.40296 0.97450 0.38351 | 0.00 |
| Au1 | 0.65548 0.71093 0.49397 | 0.00 |
| Au2 | 0.68663 0.36793 0.48593 | 0.00 |
| Au3 | 0.06672 0.41806 0.55882 | 0.00 |
| Au4 | 0.34452 0.28907 0.50603 | 0.00 |
| Au5 | 0.31337 0.63207 0.51407 | 0.00 |
| Au6 | 0.93328 0.58194 0.44118 | 0.00 |

The PAW data set of Sm is a trivalent one, with the 4f shell in the core. That fixes the shell's number of electrons, and leaves it with no bands and no magnetic moment in this calculation. So transitions from or to 4f levels are in none of the results, and nor is any coupling of those transitions to the vibrations.

The spins are collinear and all under 0.5 μB, with 0.0 μB in the cell: no atomic moment as large as 0.3 μB; the lowest order of the magnetic calculations needs a larger cell.

### Displaced cells and force constants

Each atom that symmetry doesn't relate to an earlier one was moved by 0.015 Å, in as many directions as its site's symmetry needs, and in both senses unless symmetry turns one into the other. That takes 108 cells, where there would be 216 without symmetry. Our DFT code returned these energies in eV (at zero smearing) and forces along x, y and z in eV/Å, with the shifts in Å:

```
at rest; energy -197947.888709
Br1 -0.00039 -0.00003 0.00005
Br2 -0.00038 0.00007 -0.00009
Br3 -0.00123 0.00078 0.00021
Br4 0.00123 -0.00078 -0.00021
Br5 -0.00043 0.00012 0.00022
Br6 0.00043 -0.00012 -0.00022
Br7 0.00001 -0.00025 0.00087
Br8 -0.00001 0.00025 -0.00087
Br9 0.00022 0.00024 0.00069
Br10 -0.00022 -0.00024 -0.00069
Br11 0.00020 -0.00008 -0.00033
Br12 -0.00020 0.00008 0.00033
Br13 0.00023 0.00013 -0.00029
Br14 -0.00019 -0.00019 0.00024
Br15 -0.00023 0.00008 0.00014
Br16 0.00006 -0.00030 -0.00032
Br17 0.00039 0.00003 -0.00005
Br18 0.00038 -0.00007 0.00009
Br19 0.00023 -0.00008 -0.00014
Br20 -0.00006 0.00030 0.00032
Br21 -0.00023 -0.00013 0.00029
Br22 0.00019 0.00019 -0.00024
Sm1 0.00019 0.00004 0.00073
Sm2 -0.00019 -0.00004 -0.00073
Sm3 0.00034 0.00008 -0.00105
Sm4 -0.00034 -0.00008 0.00105
Sm5 0.00035 -0.00054 0.00091
Sm6 -0.00053 0.00039 0.00124
Sm7 0.00053 -0.00039 -0.00124
Sm8 -0.00035 0.00054 -0.00091
Au1 0.00000 -0.00022 0.00012
Au2 0.00038 -0.00067 -0.00046
Au3 0.00057 -0.00041 0.00006
Au4 0.00000 0.00022 -0.00012
Au5 -0.00038 0.00067 0.00046
Au6 -0.00057 0.00041 -0.00006

Br1 moved by 0.01500 0.00013 -0.00021; energy -197947.888343
Br1 -0.04820 -0.00102 0.00201
Br2 -0.00105 -0.00119 -0.00038
Br3 -0.00124 0.00079 0.00009
Br4 0.00122 -0.00077 -0.00027
Br5 -0.00024 0.00000 0.00012
Br6 0.00048 -0.00007 -0.00034
Br7 -0.00002 -0.00027 0.00068
Br8 -0.00008 0.00048 -0.00118
Br9 0.00007 0.00016 0.00062
Br10 -0.00047 -0.00005 -0.00030
Br11 0.00014 -0.00030 -0.00035
Br12 -0.00037 0.00001 -0.00087
Br13 -0.00039 -0.00029 -0.00021
Br14 -0.00174 -0.00059 -0.00001
Br15 -0.00022 0.00064 -0.00005
Br16 0.00356 0.00061 0.00439
Br17 0.00605 0.00846 -0.00142
Br18 0.01106 -0.00735 -0.00191
Br19 -0.00030 0.00054 -0.01284
Br20 -0.00169 -0.00110 0.00176
Br21 -0.00009 -0.00065 0.00000
Br22 0.00016 -0.00066 -0.00048
Sm1 0.01052 -0.00658 0.00869
Sm2 0.00224 0.00082 0.00071
Sm3 0.01282 0.00145 -0.00837
Sm4 0.00722 0.00686 0.00705
Sm5 0.00050 -0.00056 0.00104
Sm6 0.00006 0.00055 0.00334
Sm7 0.00056 -0.00056 -0.00070
Sm8 -0.00043 0.00069 -0.00041
Au1 0.00001 -0.00015 0.00003
Au2 0.00037 -0.00071 -0.00060
Au3 0.00056 -0.00045 0.00010
Au4 0.00000 0.00016 -0.00027
Au5 -0.00045 0.00071 0.00033
Au6 -0.00063 0.00038 -0.00001

Br1 moved by -0.01500 -0.00013 0.00021; energy -197947.888351
Br1 0.04830 0.00080 -0.00226
Br2 0.00028 0.00132 0.00019
Br3 -0.00122 0.00077 0.00034
Br4 0.00124 -0.00079 -0.00016
Br5 -0.00061 0.00024 0.00033
Br6 0.00037 -0.00016 -0.00010
Br7 0.00004 -0.00022 0.00106
Br8 0.00006 0.00001 -0.00056
Br9 0.00038 0.00032 0.00076
Br10 0.00001 -0.00044 -0.00106
Br11 0.00026 0.00013 -0.00030
Br12 -0.00003 0.00016 0.00156
Br13 0.00085 0.00056 -0.00038
Br14 0.00136 0.00019 0.00045
Br15 -0.00023 -0.00047 0.00033
Br16 -0.00352 -0.00123 -0.00512
Br17 -0.00539 -0.00858 0.00134
Br18 -0.01061 0.00743 0.00214
Br19 0.00066 -0.00071 0.01252
Br20 0.00155 0.00172 -0.00115
Br21 -0.00037 0.00038 0.00059
Br22 0.00025 0.00103 -0.00001
Sm1 -0.01014 0.00690 -0.00739
Sm2 -0.00263 -0.00090 -0.00216
Sm3 -0.01254 -0.00135 0.00685
Sm4 -0.00778 -0.00703 -0.00490
Sm5 0.00021 -0.00052 0.00077
Sm6 -0.00113 0.00022 -0.00085
Sm7 0.00051 -0.00021 -0.00180
Sm8 -0.00027 0.00038 -0.00143
Au1 -0.00001 -0.00029 0.00022
Au2 0.00038 -0.00063 -0.00031
Au3 0.00059 -0.00036 0.00001
Au4 0.00000 0.00029 0.00003
Au5 -0.00030 0.00063 0.00058
Au6 -0.00052 0.00043 -0.00011

Br1 moved by -0.00238 0.01481 0.00007; energy -197947.888338
Br1 0.00730 -0.04893 -0.00008
Br2 -0.00146 0.00734 0.00001
Br3 -0.00122 0.00077 0.00019
Br4 0.00122 -0.00074 -0.00020
Br5 -0.00038 0.00010 0.00012
Br6 0.00039 -0.00012 -0.00028
Br7 0.00007 -0.00018 0.00096
Br8 -0.00001 0.00024 -0.00079
Br9 0.00019 0.00053 0.00068
Br10 0.00009 -0.00032 -0.00208
Br11 -0.00019 -0.00033 0.00128
Br12 -0.00017 0.00003 0.00033
Br13 -0.00003 0.00214 -0.00029
Br14 -0.00184 0.00434 0.00658
Br15 -0.00037 -0.00020 -0.00003
Br16 0.00050 -0.00304 -0.00038
Br17 0.00771 0.00736 -0.00235
Br18 -0.00866 0.00458 0.00244
Br19 0.00086 -0.00344 -0.00044
Br20 0.00021 0.00462 -0.00526
Br21 -0.00002 -0.00039 0.00046
Br22 -0.00073 0.00545 -0.00019
Sm1 -0.00402 0.00880 -0.00701
Sm2 0.00043 -0.00401 -0.00075
Sm3 -0.00060 0.00619 -0.00110
Sm4 0.00071 0.00942 0.00808
Sm5 0.00043 -0.00093 0.00088
Sm6 -0.00054 0.00068 0.00127
Sm7 0.00054 -0.00036 -0.00102
Sm8 -0.00038 0.00055 -0.00106
Au1 -0.00002 -0.00022 0.00012
Au2 0.00039 -0.00067 -0.00047
Au3 0.00058 -0.00044 0.00007
Au4 -0.00006 0.00016 -0.00007
Au5 -0.00032 0.00064 0.00041
Au6 -0.00056 0.00040 -0.00004

Br1 moved by 0.00238 -0.01481 -0.00007; energy -197947.888337
Br1 -0.00711 0.04901 0.00117
Br2 0.00067 -0.00722 -0.00018
Br3 -0.00123 0.00080 0.00023
Br4 0.00124 -0.00083 -0.00023
Br5 -0.00046 0.00013 0.00032
Br6 0.00046 -0.00011 -0.00018
Br7 -0.00005 -0.00031 0.00078
Br8 0.00000 0.00026 -0.00096
Br9 0.00027 -0.00005 0.00068
Br10 -0.00053 -0.00017 0.00067
Br11 0.00060 0.00017 -0.00199
Br12 -0.00023 0.00014 0.00030
Br13 0.00051 -0.00187 -0.00030
Br14 0.00145 -0.00469 -0.00596
Br15 -0.00008 0.00039 0.00032
Br16 -0.00036 0.00244 -0.00022
Br17 -0.00709 -0.00734 0.00228
Br18 0.00927 -0.00471 -0.00223
Br19 -0.00042 0.00327 0.00021
Br20 -0.00033 -0.00403 0.00601
Br21 -0.00043 0.00011 0.00012
Br22 0.00109 -0.00508 -0.00030
Sm1 0.00402 -0.00818 0.00779
Sm2 -0.00081 0.00393 -0.00074
Sm3 0.00123 -0.00603 -0.00095
Sm4 -0.00157 -0.01020 -0.00666
Sm5 0.00026 -0.00015 0.00097
Sm6 -0.00053 0.00009 0.00125
Sm7 0.00053 -0.00041 -0.00144
Sm8 -0.00033 0.00053 -0.00074
Au1 0.00003 -0.00022 0.00013
Au2 0.00036 -0.00067 -0.00045
Au3 0.00057 -0.00038 0.00005
Au4 0.00006 0.00029 -0.00018
Au5 -0.00043 0.00070 0.00051
Au6 -0.00059 0.00041 -0.00007

Br1 moved by -0.00235 -0.00247 0.01461; energy -197947.888097
Br1 0.00870 0.00812 -0.08100
Br2 -0.00039 -0.00091 -0.00311
Br3 -0.00117 0.00069 0.00100
Br4 0.00128 -0.00087 0.00046
Br5 -0.00069 0.00021 0.00115
Br6 0.00022 -0.00038 0.00044
Br7 0.00027 -0.00011 0.00181
Br8 0.00031 -0.00003 0.00021
Br9 -0.00041 0.00018 0.00261
Br10 -0.00042 -0.00026 0.00080
Br11 0.00002 -0.00012 0.00083
Br12 -0.00036 0.00008 0.00297
Br13 -0.00044 -0.00029 0.00006
Br14 -0.00191 0.00703 0.00680
Br15 -0.00063 -0.00125 0.00085
Br16 0.00393 0.00062 0.00253
Br17 -0.00323 -0.00521 -0.00209
Br18 -0.00217 0.00253 -0.00254
Br19 -0.00521 -0.00095 0.02738
Br20 0.00036 -0.00767 0.00789
Br21 -0.00126 0.00125 0.00091
Br22 0.00353 0.00005 -0.00097
Sm1 0.00314 -0.00576 0.01931
Sm2 0.00076 0.00051 0.00095
Sm3 -0.00500 -0.00203 0.00515
Sm4 0.00052 0.00402 0.01792
Sm5 0.00029 -0.00031 -0.00125
Sm6 -0.00144 0.00004 -0.00386
Sm7 0.00079 -0.00042 -0.00433
Sm8 0.00003 0.00073 -0.00364
Au1 0.00001 -0.00040 0.00049
Au2 0.00042 -0.00054 -0.00005
Au3 0.00077 -0.00012 -0.00042
Au4 0.00001 0.00024 0.00032
Au5 -0.00025 0.00069 0.00092
Au6 -0.00037 0.00062 -0.00050

Br1 moved by 0.00235 0.00247 -0.01461; energy -197947.888091
Br1 -0.00838 -0.00826 0.08191
Br2 -0.00035 0.00106 0.00293
Br3 -0.00129 0.00087 -0.00057
Br4 0.00118 -0.00069 -0.00088
Br5 -0.00016 0.00002 -0.00070
Br6 0.00063 0.00014 -0.00088
Br7 -0.00025 -0.00038 -0.00006
Br8 -0.00032 0.00053 -0.00195
Br9 0.00085 0.00031 -0.00122
Br10 -0.00003 -0.00023 -0.00215
Br11 0.00039 -0.00005 -0.00146
Br12 -0.00005 0.00009 -0.00228
Br13 0.00090 0.00056 -0.00064
Br14 0.00149 -0.00721 -0.00615
Br15 0.00018 0.00138 -0.00056
Br16 -0.00384 -0.00124 -0.00318
Br17 0.00402 0.00529 0.00192
Br18 0.00297 -0.00270 0.00266
Br19 0.00591 0.00081 -0.02864
Br20 -0.00046 0.00803 -0.00700
Br21 0.00077 -0.00147 -0.00031
Br22 -0.00318 0.00034 0.00049
Sm1 -0.00324 0.00654 -0.01856
Sm2 -0.00112 -0.00058 -0.00232
Sm3 0.00496 0.00207 -0.00643
Sm4 -0.00135 -0.00469 -0.01622
Sm5 0.00042 -0.00076 0.00305
Sm6 0.00039 0.00074 0.00635
Sm7 0.00029 -0.00035 0.00183
Sm8 -0.00072 0.00035 0.00180
Au1 -0.00001 -0.00005 -0.00024
Au2 0.00033 -0.00080 -0.00087
Au3 0.00038 -0.00069 0.00052
Au4 -0.00001 0.00020 -0.00057
Au5 -0.00050 0.00065 -0.00001
Au6 -0.00078 0.00019 0.00039

Br2 moved by 0.01500 0.00013 -0.00021; energy -197947.888339
Br1 -0.00106 -0.00116 -0.00023
Br2 -0.04884 -0.00007 0.00097
Br3 -0.00118 0.00081 0.00002
Br4 0.00113 -0.00078 -0.00032
Br5 -0.00032 0.00044 -0.00003
Br6 0.00050 -0.00006 -0.00039
Br7 0.00001 -0.00025 0.00075
Br8 0.00018 -0.00003 -0.00104
Br9 0.00007 0.00024 -0.00041
Br10 -0.00031 -0.00050 -0.00066
Br11 -0.00009 0.00024 0.00017
Br12 -0.00037 0.00003 0.00029
Br13 -0.00030 0.00062 -0.01294
Br14 -0.00194 -0.00181 0.00186
Br15 -0.00010 -0.00046 -0.00015
Br16 0.00010 -0.00108 -0.00054
Br17 0.01107 -0.00718 -0.00210
Br18 0.00561 0.00785 -0.00119
Br19 -0.00033 -0.00044 -0.00005
Br20 -0.00153 -0.00010 0.00007
Br21 -0.00016 0.00062 0.00011
Br22 0.00375 0.00116 0.00442
Sm1 0.00777 0.00709 0.00706
Sm2 0.01291 0.00126 -0.00908
Sm3 0.00280 0.00090 0.00043
Sm4 0.01022 -0.00731 0.00983
Sm5 0.00081 -0.00052 0.00289
Sm6 -0.00043 0.00048 0.00138
Sm7 0.00051 -0.00019 -0.00066
Sm8 -0.00035 0.00033 -0.00041
Au1 0.00001 -0.00023 0.00006
Au2 0.00039 -0.00071 -0.00050
Au3 0.00049 -0.00045 0.00019
Au4 -0.00003 0.00023 -0.00017
Au5 -0.00039 0.00065 0.00039
Au6 -0.00061 0.00036 -0.00001

Br2 moved by -0.01500 -0.00013 0.00021; energy -197947.888346
Br1 0.00027 0.00108 0.00033
Br2 0.04895 0.00005 -0.00152
Br3 -0.00128 0.00075 0.00041
Br4 0.00133 -0.00078 -0.00011
Br5 -0.00054 -0.00021 0.00048
Br6 0.00035 -0.00018 -0.00006
Br7 0.00001 -0.00025 0.00099
Br8 -0.00020 0.00052 -0.00070
Br9 0.00038 0.00024 0.00180
Br10 -0.00015 0.00001 -0.00070
Br11 0.00049 -0.00040 -0.00083
Br12 -0.00004 0.00014 0.00038
Br13 0.00068 -0.00036 0.01231
Br14 0.00153 0.00145 -0.00141
Br15 -0.00035 0.00063 0.00043
Br16 0.00005 0.00047 -0.00010
Br17 -0.01060 0.00747 0.00205
Br18 -0.00496 -0.00817 0.00139
Br19 0.00077 0.00027 -0.00023
Br20 0.00141 0.00068 0.00053
Br21 -0.00031 -0.00088 0.00047
Br22 -0.00345 -0.00081 -0.00501
Sm1 -0.00726 -0.00703 -0.00555
Sm2 -0.01370 -0.00142 0.00824
Sm3 -0.00213 -0.00074 -0.00253
Sm4 -0.01089 0.00740 -0.00789
Sm5 -0.00010 -0.00056 -0.00106
Sm6 -0.00064 0.00029 0.00110
Sm7 0.00056 -0.00059 -0.00183
Sm8 -0.00034 0.00075 -0.00142
Au1 -0.00001 -0.00022 0.00019
Au2 0.00036 -0.00063 -0.00042
Au3 0.00065 -0.00036 -0.00008
Au4 0.00003 0.00022 -0.00008
Au5 -0.00036 0.00069 0.00053
Au6 -0.00054 0.00045 -0.00011

Br2 moved by -0.00238 0.01481 0.00007; energy -197947.888331
Br1 -0.00160 0.00723 0.00008
Br2 0.00826 -0.04992 0.00038
Br3 -0.00123 0.00080 0.00023
Br4 0.00124 -0.00084 -0.00024
Br5 -0.00046 0.00010 0.00032
Br6 0.00047 -0.00012 -0.00018
Br7 -0.00004 -0.00030 0.00080
Br8 0.00000 0.00022 -0.00096
Br9 0.00022 0.00020 0.00068
Br10 -0.00050 -0.00058 0.00065
Br11 0.00068 -0.00038 -0.00193
Br12 -0.00024 0.00040 0.00031
Br13 0.00071 -0.00345 -0.00013
Br14 -0.00005 0.00460 -0.00596
Br15 0.00002 -0.00019 0.00028
Br16 -0.00077 0.00522 -0.00029
Br17 -0.00872 0.00467 0.00236
Br18 0.00728 0.00695 -0.00217
Br19 -0.00014 0.00170 -0.00008
Br20 -0.00168 0.00428 0.00613
Br21 -0.00039 -0.00047 0.00011
Br22 0.00065 -0.00258 -0.00025
Sm1 0.00153 0.01031 0.00909
Sm2 -0.00106 0.00616 -0.00071
Sm3 0.00087 -0.00384 -0.00109
Sm4 -0.00502 0.00980 -0.00747
Sm5 0.00027 -0.00019 0.00098
Sm6 -0.00050 0.00000 0.00126
Sm7 0.00052 -0.00042 -0.00143
Sm8 -0.00033 0.00052 -0.00074
Au1 0.00003 -0.00022 0.00013
Au2 0.00036 -0.00067 -0.00045
Au3 0.00059 -0.00039 0.00005
Au4 0.00006 0.00028 -0.00016
Au5 -0.00043 0.00070 0.00048
Au6 -0.00058 0.00041 -0.00007

Br2 moved by 0.00238 -0.01481 -0.00007; energy -197947.888327
Br1 0.00079 -0.00729 0.00003
Br2 -0.00805 0.05023 0.00049
Br3 -0.00122 0.00077 0.00019
Br4 0.00122 -0.00072 -0.00019
Br5 -0.00039 0.00014 0.00012
Br6 0.00038 -0.00011 -0.00028
Br7 0.00006 -0.00019 0.00093
Br8 -0.00002 0.00027 -0.00078
Br9 0.00024 0.00029 0.00067
Br10 0.00005 0.00010 -0.00207
Br11 -0.00027 0.00021 0.00122
Br12 -0.00017 -0.00024 0.00035
Br13 -0.00025 0.00371 -0.00041
Br14 -0.00033 -0.00500 0.00658
Br15 -0.00046 0.00034 0.00001
Br16 0.00087 -0.00583 -0.00034
Br17 0.00934 -0.00459 -0.00242
Br18 -0.00666 -0.00714 0.00239
Br19 0.00060 -0.00187 -0.00021
Br20 0.00156 -0.00366 -0.00537
Br21 -0.00008 0.00023 0.00047
Br22 -0.00025 0.00296 -0.00020
Sm1 -0.00136 -0.01087 -0.00835
Sm2 0.00064 -0.00625 -0.00071
Sm3 -0.00020 0.00400 -0.00104
Sm4 0.00396 -0.00942 0.00888
Sm5 0.00042 -0.00089 0.00087
Sm6 -0.00058 0.00077 0.00125
Sm7 0.00054 -0.00035 -0.00103
Sm8 -0.00037 0.00056 -0.00106
Au1 -0.00002 -0.00023 0.00012
Au2 0.00039 -0.00067 -0.00046
Au3 0.00056 -0.00043 0.00007
Au4 -0.00006 0.00017 -0.00009
Au5 -0.00032 0.00063 0.00043
Au6 -0.00057 0.00040 -0.00004

Br2 moved by -0.00235 -0.00247 0.01461; energy -197947.888079
Br1 -0.00038 -0.00097 -0.00296
Br2 0.00782 0.00871 -0.08337
Br3 -0.00125 0.00066 0.00107
Br4 0.00139 -0.00083 0.00057
Br5 -0.00074 -0.00060 0.00113
Br6 0.00015 -0.00040 0.00058
Br7 0.00025 -0.00012 0.00166
Br8 0.00012 0.00090 0.00027
Br9 0.00009 0.00023 0.00315
Br10 -0.00041 -0.00007 0.00038
Br11 -0.00012 -0.00024 0.00112
Br12 -0.00090 -0.00015 0.00220
Br13 -0.00489 -0.00034 0.02663
Br14 0.00043 -0.00895 0.00855
Br15 -0.00125 0.00145 0.00083
Br16 0.00346 -0.00043 -0.00105
Br17 -0.00209 0.00258 -0.00267
Br18 -0.00300 -0.00513 -0.00198
Br19 -0.00036 -0.00042 0.00028
Br20 -0.00176 0.00689 0.00649
Br21 -0.00076 -0.00193 0.00095
Br22 0.00397 0.00117 0.00247
Sm1 0.00133 0.00491 0.01848
Sm2 -0.00623 -0.00153 0.00678
Sm3 0.00125 0.00077 0.00066
Sm4 0.00332 -0.00683 0.02071
Sm5 -0.00017 -0.00047 -0.00388
Sm6 -0.00056 0.00026 -0.00127
Sm7 0.00078 -0.00046 -0.00430
Sm8 -0.00001 0.00079 -0.00367
Au1 -0.00005 -0.00031 0.00039
Au2 0.00042 -0.00055 -0.00015
Au3 0.00083 -0.00016 -0.00051
Au4 0.00000 0.00010 0.00019
Au5 -0.00030 0.00076 0.00079
Au6 -0.00038 0.00067 -0.00052

Br2 moved by 0.00235 0.00247 -0.01461; energy -197947.888078
Br1 -0.00038 0.00091 0.00306
Br2 -0.00738 -0.00858 0.08392
Br3 -0.00120 0.00090 -0.00064
Br4 0.00107 -0.00074 -0.00099
Br5 -0.00011 0.00083 -0.00068
Br6 0.00070 0.00017 -0.00102
Br7 -0.00023 -0.00038 0.00008
Br8 -0.00013 -0.00042 -0.00201
Br9 0.00036 0.00026 -0.00176
Br10 -0.00004 -0.00042 -0.00171
Br11 0.00053 0.00007 -0.00175
Br12 0.00049 0.00031 -0.00152
Br13 0.00558 0.00061 -0.02815
Br14 -0.00079 0.00830 -0.00779
Br15 0.00078 -0.00125 -0.00054
Br16 -0.00338 -0.00015 0.00042
Br17 0.00292 -0.00254 0.00252
Br18 0.00377 0.00500 0.00210
Br19 0.00080 0.00026 -0.00055
Br20 0.00160 -0.00611 -0.00570
Br21 0.00029 0.00162 -0.00036
Br22 -0.00360 -0.00081 -0.00296
Sm1 -0.00112 -0.00536 -0.01743
Sm2 0.00508 0.00133 -0.00737
Sm3 -0.00056 -0.00060 -0.00268
Sm4 -0.00451 0.00740 -0.01937
Sm5 0.00089 -0.00061 0.00571
Sm6 -0.00050 0.00051 0.00373
Sm7 0.00030 -0.00031 0.00180
Sm8 -0.00068 0.00029 0.00184
Au1 0.00005 -0.00014 -0.00014
Au2 0.00033 -0.00079 -0.00077
Au3 0.00032 -0.00065 0.00062
Au4 0.00000 0.00034 -0.00044
Au5 -0.00045 0.00058 0.00012
Au6 -0.00077 0.00015 0.00040

Br3 moved by 0.01500 0.00013 -0.00021; energy -197947.888160
Br1 -0.00040 -0.00003 0.00010
Br2 -0.00033 0.00007 -0.00012
Br3 -0.07182 -0.00236 -0.00541
Br4 0.01450 -0.00350 0.00242
Br5 -0.00165 0.00167 0.00153
Br6 0.00062 0.00135 0.00041
Br7 0.00340 -0.00096 0.00044
Br8 -0.00104 -0.00181 0.00113
Br9 -0.00039 -0.00044 0.00192
Br10 -0.00017 0.00072 -0.00094
Br11 0.00017 -0.00025 -0.00083
Br12 -0.00144 -0.00008 0.00088
Br13 0.00016 0.00016 -0.00086
Br14 -0.00019 -0.00017 0.00025
Br15 -0.00043 0.00005 0.00006
Br16 0.00010 -0.00027 -0.00032
Br17 0.00038 0.00002 -0.00001
Br18 0.00029 -0.00007 0.00022
Br19 -0.00007 -0.00014 -0.00005
Br20 -0.00004 0.00031 0.00033
Br21 -0.00044 -0.00018 0.00105
Br22 0.00026 0.00020 -0.00028
Sm1 0.00026 -0.00014 0.00074
Sm2 -0.00008 0.00017 -0.00054
Sm3 0.00049 -0.00011 -0.00079
Sm4 -0.00034 0.00009 0.00111
Sm5 0.01676 0.00262 -0.01435
Sm6 0.00207 0.00062 0.00080
Sm7 0.00281 -0.00003 -0.00114
Sm8 0.03187 0.00338 0.01558
Au1 -0.00095 0.01634 -0.00165
Au2 0.00313 -0.01564 -0.00078
Au3 0.00187 -0.00054 -0.00081
Au4 0.00249 -0.00136 0.00008
Au5 -0.00083 0.00037 0.00023
Au6 -0.00102 -0.00008 -0.00040

Br3 moved by -0.01500 -0.00013 0.00021; energy -197947.888190
Br1 -0.00038 -0.00004 0.00000
Br2 -0.00043 0.00007 -0.00006
Br3 0.07071 0.00409 0.00633
Br4 -0.01155 0.00183 -0.00271
Br5 0.00078 -0.00147 -0.00112
Br6 0.00022 -0.00161 -0.00086
Br7 -0.00333 0.00053 0.00126
Br8 0.00102 0.00231 -0.00289
Br9 0.00087 0.00091 -0.00054
Br10 -0.00028 -0.00120 -0.00043
Br11 0.00024 0.00008 0.00016
Br12 0.00105 0.00027 -0.00018
Br13 0.00031 0.00011 0.00028
Br14 -0.00019 -0.00020 0.00024
Br15 -0.00002 0.00012 0.00023
Br16 0.00001 -0.00033 -0.00032
Br17 0.00040 0.00005 -0.00009
Br18 0.00048 -0.00007 -0.00005
Br19 0.00052 -0.00003 -0.00024
Br20 -0.00008 0.00030 0.00031
Br21 -0.00002 -0.00009 -0.00049
Br22 0.00012 0.00017 -0.00020
Sm1 0.00013 0.00023 0.00072
Sm2 -0.00031 -0.00026 -0.00092
Sm3 0.00017 0.00028 -0.00131
Sm4 -0.00033 -0.00026 0.00100
Sm5 -0.01644 -0.00390 0.01684
Sm6 -0.00314 0.00016 0.00172
Sm7 -0.00177 -0.00075 -0.00139
Sm8 -0.03420 -0.00249 -0.01861
Au1 0.00110 -0.01667 0.00189
Au2 -0.00231 0.01444 -0.00015
Au3 -0.00074 -0.00029 0.00088
Au4 -0.00253 0.00186 -0.00032
Au5 0.00005 0.00097 0.00071
Au6 -0.00014 0.00090 0.00029

Br3 moved by -0.00238 0.01481 0.00007; energy -197947.888206
Br1 -0.00038 -0.00005 -0.00004
Br2 -0.00036 0.00009 -0.00019
Br3 0.00801 -0.06751 0.00256
Br4 -0.00348 0.00304 -0.00092
Br5 -0.00098 0.00174 0.00419
Br6 0.00013 -0.00043 -0.00011
Br7 -0.00022 0.00022 0.00030
Br8 0.00023 0.00330 -0.00477
Br9 -0.00196 0.00257 -0.00422
Br10 0.00023 0.00012 -0.00041
Br11 0.00011 -0.00003 -0.00037
Br12 0.00130 0.00226 0.00596
Br13 0.00029 0.00011 -0.00028
Br14 -0.00020 -0.00030 0.00020
Br15 -0.00027 0.00036 0.00010
Br16 0.00010 -0.00030 -0.00036
Br17 0.00040 0.00008 -0.00014
Br18 0.00039 -0.00013 0.00001
Br19 0.00028 0.00001 -0.00032
Br20 -0.00008 0.00048 0.00022
Br21 -0.00019 -0.00033 0.00025
Br22 0.00016 0.00018 -0.00029
Sm1 0.00018 0.00011 0.00087
Sm2 -0.00027 0.00006 0.00012
Sm3 0.00035 0.00016 -0.00151
Sm4 -0.00040 -0.00009 0.00126
Sm5 0.00170 0.00083 -0.00083
Sm6 -0.00166 0.00221 0.00182
Sm7 0.00031 0.00165 -0.00195
Sm8 -0.00134 0.00171 0.00003
Au1 0.00345 0.02022 -0.00280
Au2 -0.00446 0.01648 -0.00114
Au3 0.00409 0.00633 0.00184
Au4 -0.00114 0.00132 -0.00117
Au5 -0.00280 0.00160 0.00196
Au6 -0.00150 0.00193 0.00013

Br3 moved by 0.00238 -0.01481 -0.00007; energy -197947.888175
Br1 -0.00040 -0.00002 0.00015
Br2 -0.00040 0.00005 0.00002
Br3 -0.00949 0.06975 -0.00254
Br4 0.00598 -0.00458 0.00049
Br5 0.00012 -0.00153 -0.00362
Br6 0.00072 0.00021 -0.00033
Br7 0.00024 -0.00074 0.00142
Br8 -0.00024 -0.00283 0.00315
Br9 0.00238 -0.00207 0.00547
Br10 -0.00067 -0.00059 -0.00094
Br11 0.00030 -0.00014 -0.00030
Br12 -0.00172 -0.00209 -0.00539
Br13 0.00018 0.00016 -0.00031
Br14 -0.00018 -0.00007 0.00029
Br15 -0.00017 -0.00019 0.00018
Br16 0.00001 -0.00031 -0.00028
Br17 0.00038 -0.00001 0.00004
Br18 0.00037 -0.00001 0.00017
Br19 0.00017 -0.00017 0.00005
Br20 -0.00003 0.00013 0.00042
Br21 -0.00028 0.00006 0.00035
Br22 0.00022 0.00019 -0.00019
Sm1 0.00020 -0.00003 0.00058
Sm2 -0.00011 -0.00014 -0.00158
Sm3 0.00032 0.00000 -0.00061
Sm4 -0.00027 -0.00007 0.00084
Sm5 -0.00099 -0.00192 0.00267
Sm6 0.00048 -0.00148 0.00076
Sm7 0.00065 -0.00242 -0.00055
Sm8 0.00068 -0.00063 -0.00183
Au1 -0.00386 -0.02240 0.00325
Au2 0.00473 -0.01677 0.00026
Au3 -0.00285 -0.00704 -0.00168
Au4 0.00106 -0.00089 0.00093
Au5 0.00199 -0.00032 -0.00102
Au6 0.00047 -0.00111 -0.00027

Br3 moved by -0.00235 -0.00247 0.01461; energy -197947.888326
Br1 -0.00050 -0.00007 0.00082
Br2 -0.00057 0.00005 0.00076
Br3 0.00460 0.01467 -0.04972
Br4 0.00207 -0.00120 -0.00220
Br5 -0.00104 0.00469 0.00627
Br6 0.00112 0.00184 -0.00079
Br7 -0.00118 -0.00347 0.00132
Br8 0.00087 -0.00479 0.00404
Br9 0.00322 -0.00428 0.00734
Br10 -0.00064 -0.00299 -0.00016
Br11 -0.00040 0.00135 0.00013
Br12 0.00147 0.00527 0.00744
Br13 0.00008 0.00017 0.00087
Br14 -0.00019 -0.00021 0.00039
Br15 0.00013 0.00014 0.00058
Br16 0.00014 -0.00032 0.00009
Br17 0.00035 0.00004 0.00062
Br18 0.00031 -0.00010 0.00083
Br19 -0.00014 -0.00013 0.00034
Br20 -0.00018 0.00027 0.00078
Br21 -0.00031 -0.00007 0.00072
Br22 0.00021 0.00021 0.00002
Sm1 0.00048 0.00013 -0.00100
Sm2 0.00007 -0.00034 -0.00313
Sm3 0.00047 0.00050 -0.00338
Sm4 -0.00004 -0.00007 -0.00053
Sm5 -0.01220 -0.00357 0.02069
Sm6 -0.00072 0.00015 0.00428
Sm7 -0.00001 -0.00048 0.00219
Sm8 0.00458 0.00131 0.00752
Au1 -0.00054 -0.01157 -0.00296
Au2 -0.00109 0.00233 -0.00274
Au3 0.00072 -0.00051 0.00020
Au4 -0.00067 0.00073 -0.00169
Au5 -0.00013 0.00027 -0.00048
Au6 -0.00030 0.00008 0.00055

Br3 moved by 0.00235 0.00247 -0.01461; energy -197947.888325
Br1 -0.00028 0.00000 -0.00072
Br2 -0.00019 0.00009 -0.00094
Br3 -0.00570 -0.01262 0.04899
Br4 0.00032 -0.00034 0.00173
Br5 0.00019 -0.00432 -0.00565
Br6 -0.00027 -0.00207 0.00035
Br7 0.00128 0.00302 0.00038
Br8 -0.00084 0.00513 -0.00560
Br9 -0.00286 0.00491 -0.00615
Br10 0.00018 0.00245 -0.00121
Br11 0.00080 -0.00147 -0.00080
Br12 -0.00192 -0.00525 -0.00691
Br13 0.00039 0.00009 -0.00146
Br14 -0.00018 -0.00016 0.00010
Br15 -0.00059 0.00003 -0.00029
Br16 -0.00003 -0.00028 -0.00073
Br17 0.00043 0.00003 -0.00073
Br18 0.00045 -0.00004 -0.00066
Br19 0.00059 -0.00004 -0.00064
Br20 0.00007 0.00033 -0.00015
Br21 -0.00016 -0.00020 -0.00012
Br22 0.00017 0.00016 -0.00051
Sm1 -0.00009 -0.00004 0.00246
Sm2 -0.00046 0.00027 0.00167
Sm3 0.00020 -0.00035 0.00128
Sm4 -0.00063 -0.00009 0.00264
Sm5 0.01185 0.00218 -0.01750
Sm6 -0.00033 0.00063 -0.00173
Sm7 0.00110 -0.00030 -0.00474
Sm8 -0.00548 -0.00027 -0.00941
Au1 0.00053 0.01116 0.00312
Au2 0.00188 -0.00381 0.00184
Au3 0.00042 -0.00033 -0.00009
Au4 0.00067 -0.00029 0.00144
Au5 -0.00063 0.00105 0.00138
Au6 -0.00087 0.00073 -0.00066

Br5 moved by 0.01500 0.00013 -0.00021; energy -197947.888194
Br1 -0.00020 0.00004 -0.00019
Br2 -0.00027 0.00005 -0.00042
Br3 -0.00246 0.00001 -0.00077
Br4 0.00145 -0.00106 0.00052
Br5 -0.06797 -0.01216 0.00462
Br6 0.00218 0.00183 -0.00196
Br7 0.00049 -0.00050 0.00110
Br8 -0.00117 -0.00114 -0.00084
Br9 0.00019 0.00031 0.00130
Br10 0.00068 -0.00102 -0.00203
Br11 0.01202 0.00105 -0.00136
Br12 -0.00022 0.00000 0.00029
Br13 0.00180 0.00352 -0.00385
Br14 -0.00019 -0.00014 0.00019
Br15 -0.00016 0.00005 0.00001
Br16 0.00193 0.00077 0.00174
Br17 0.00044 0.00001 -0.00027
Br18 0.00046 -0.00001 -0.00018
Br19 0.00265 -0.00276 -0.00363
Br20 -0.00007 0.00029 0.00024
Br21 0.00000 0.00010 -0.00006
Br22 0.00025 0.00025 -0.00059
Sm1 -0.00059 -0.00046 0.00137
Sm2 -0.00042 -0.00012 -0.00037
Sm3 0.00019 0.00008 -0.00051
Sm4 -0.00071 0.00025 0.00197
Sm5 0.01737 0.01449 0.00485
Sm6 0.02141 -0.00977 0.00321
Sm7 -0.00057 0.00034 0.00011
Sm8 -0.00027 -0.00060 -0.00139
Au1 0.00079 0.00053 0.00158
Au2 0.00115 -0.00251 0.00321
Au3 0.00795 0.00943 -0.00784
Au4 0.00254 0.00147 -0.00073
Au5 -0.00145 -0.00191 -0.00017
Au6 0.00079 -0.00069 0.00085

Br5 moved by -0.01500 -0.00013 0.00021; energy -197947.888201
Br1 -0.00057 -0.00011 0.00029
Br2 -0.00049 0.00009 0.00024
Br3 0.00000 0.00159 0.00125
Br4 0.00102 -0.00051 -0.00093
Br5 0.06815 0.01164 -0.00302
Br6 -0.00133 -0.00204 0.00150
Br7 -0.00048 0.00000 0.00064
Br8 0.00116 0.00164 -0.00089
Br9 0.00026 0.00017 0.00008
Br10 -0.00114 0.00055 0.00067
Br11 -0.01176 -0.00129 0.00077
Br12 -0.00019 0.00017 0.00038
Br13 -0.00129 -0.00327 0.00328
Br14 -0.00019 -0.00023 0.00029
Br15 -0.00029 0.00012 0.00028
Br16 -0.00178 -0.00135 -0.00232
Br17 0.00034 0.00006 0.00017
Br18 0.00031 -0.00013 0.00036
Br19 -0.00220 0.00264 0.00339
Br20 -0.00004 0.00032 0.00040
Br21 -0.00046 -0.00036 0.00065
Br22 0.00013 0.00012 0.00011
Sm1 0.00096 0.00053 0.00008
Sm2 0.00003 0.00004 -0.00109
Sm3 0.00048 0.00008 -0.00160
Sm4 0.00001 -0.00041 0.00012
Sm5 -0.01706 -0.01629 -0.00329
Sm6 -0.02352 0.01151 -0.00103
Sm7 0.00162 -0.00110 -0.00259
Sm8 -0.00044 0.00167 -0.00045
Au1 -0.00078 -0.00098 -0.00134
Au2 -0.00034 0.00116 -0.00410
Au3 -0.00642 -0.00976 0.00718
Au4 -0.00250 -0.00104 0.00043
Au5 0.00070 0.00331 0.00102
Au6 -0.00189 0.00147 -0.00093

Br5 moved by -0.00238 0.01481 0.00007; energy -197947.888294
Br1 -0.00054 -0.00008 0.00017
Br2 -0.00009 0.00011 -0.00070
Br3 0.00057 0.00278 0.00551
Br4 0.00267 -0.00082 0.00186
Br5 0.00014 -0.05627 0.00870
Br6 0.00202 0.00130 -0.00129
Br7 0.00024 -0.00077 0.00071
Br8 -0.00062 0.00750 -0.00079
Br9 0.00019 -0.00016 -0.00030
Br10 -0.00114 0.00272 -0.00048
Br11 -0.00013 -0.00163 -0.00067
Br12 -0.00010 0.00032 0.00059
Br13 0.00395 0.00480 -0.00594
Br14 -0.00017 -0.00019 0.00014
Br15 -0.00015 0.00008 0.00002
Br16 0.00086 -0.00002 0.00072
Br17 0.00042 0.00004 -0.00027
Br18 0.00042 -0.00007 -0.00014
Br19 -0.00360 0.00248 0.00431
Br20 -0.00008 0.00029 0.00026
Br21 -0.00011 -0.00004 0.00005
Br22 0.00022 0.00029 -0.00010
Sm1 0.00019 -0.00150 0.00098
Sm2 -0.00035 -0.00019 0.00001
Sm3 0.00032 0.00015 -0.00078
Sm4 -0.00077 0.00108 0.00175
Sm5 0.00896 0.01546 0.00556
Sm6 -0.01732 0.01414 -0.00301
Sm7 0.00082 -0.00079 -0.00049
Sm8 -0.00132 0.00050 -0.00197
Au1 0.00066 -0.00047 0.00051
Au2 -0.00256 0.00048 -0.00463
Au3 0.00989 0.00562 -0.00665
Au4 -0.00106 0.00116 -0.00021
Au5 -0.00029 0.00071 -0.00226
Au6 -0.00213 0.00100 -0.00116

Br5 moved by 0.00238 -0.01481 -0.00007; energy -197947.888288
Br1 -0.00024 0.00001 -0.00006
Br2 -0.00067 0.00003 0.00053
Br3 -0.00305 -0.00124 -0.00515
Br4 -0.00025 -0.00073 -0.00233
Br5 0.00075 0.05687 -0.00753
Br6 -0.00117 -0.00154 0.00086
Br7 -0.00022 0.00028 0.00102
Br8 0.00056 -0.00710 -0.00098
Br9 0.00025 0.00064 0.00168
Br10 0.00068 -0.00320 -0.00087
Br11 0.00057 0.00149 -0.00001
Br12 -0.00031 -0.00015 0.00007
Br13 -0.00356 -0.00460 0.00547
Br14 -0.00021 -0.00018 0.00035
Br15 -0.00030 0.00009 0.00027
Br16 -0.00075 -0.00061 -0.00136
Br17 0.00036 0.00003 0.00017
Br18 0.00034 -0.00007 0.00032
Br19 0.00400 -0.00264 -0.00453
Br20 -0.00003 0.00032 0.00038
Br21 -0.00036 -0.00022 0.00054
Br22 0.00016 0.00008 -0.00039
Sm1 0.00020 0.00160 0.00047
Sm2 -0.00003 0.00011 -0.00148
Sm3 0.00036 0.00001 -0.00132
Sm4 0.00010 -0.00125 0.00037
Sm5 -0.00895 -0.01738 -0.00406
Sm6 0.01523 -0.01270 0.00528
Sm7 0.00025 0.00002 -0.00201
Sm8 0.00062 0.00058 0.00014
Au1 -0.00065 0.00002 -0.00029
Au2 0.00335 -0.00185 0.00372
Au3 -0.00856 -0.00653 0.00655
Au4 0.00102 -0.00073 -0.00003
Au5 -0.00043 0.00069 0.00316
Au6 0.00095 -0.00018 0.00102

Br5 moved by -0.00235 -0.00247 0.01461; energy -197947.888185
Br1 -0.00048 -0.00016 0.00097
Br2 -0.00069 0.00012 0.00095
Br3 0.00003 0.00454 0.00628
Br4 0.00156 -0.00051 -0.00113
Br5 0.01410 0.01986 -0.06614
Br6 -0.00180 -0.00203 0.00171
Br7 0.00005 -0.00024 0.00074
Br8 -0.00073 -0.00058 -0.00177
Br9 0.00024 0.00054 0.00264
Br10 0.00049 -0.00037 -0.00267
Br11 -0.00403 -0.00048 -0.00147
Br12 -0.00038 0.00044 0.00057
Br13 -0.00500 -0.00770 0.00677
Br14 -0.00020 -0.00009 0.00058
Br15 -0.00040 0.00011 0.00078
Br16 0.00174 0.00078 0.00170
Br17 0.00026 -0.00003 0.00065
Br18 0.00021 -0.00006 0.00096
Br19 -0.00463 0.00418 0.00403
Br20 -0.00001 0.00026 0.00065
Br21 -0.00053 -0.00026 0.00111
Br22 -0.00017 0.00028 -0.00040
Sm1 0.00184 0.00019 0.00073
Sm2 0.00012 0.00011 -0.00286
Sm3 0.00065 0.00013 -0.00286
Sm4 0.00029 0.00012 -0.00025
Sm5 0.00537 0.00679 0.00973
Sm6 0.00835 -0.00696 0.01024
Sm7 -0.00033 0.00026 -0.00278
Sm8 -0.00097 0.00095 -0.00156
Au1 -0.00070 -0.00059 -0.00082
Au2 0.00783 -0.00399 0.00798
Au3 -0.02049 -0.01681 0.02175
Au4 -0.00230 -0.00089 0.00088
Au5 0.00075 0.00337 0.00082
Au6 -0.00006 -0.00128 0.00147

Br5 moved by 0.00235 0.00247 -0.01461; energy -197947.888168
Br1 -0.00029 0.00009 -0.00086
Br2 -0.00008 0.00002 -0.00112
Br3 -0.00252 -0.00314 -0.00602
Br4 0.00090 -0.00105 0.00070
Br5 -0.01630 -0.02068 0.06796
Br6 0.00268 0.00181 -0.00217
Br7 -0.00003 -0.00025 0.00101
Br8 0.00070 0.00108 0.00002
Br9 0.00020 -0.00006 -0.00128
Br10 -0.00093 -0.00012 0.00127
Br11 0.00442 0.00032 0.00077
Br12 -0.00003 -0.00028 0.00010
Br13 0.00531 0.00770 -0.00714
Br14 -0.00018 -0.00028 -0.00009
Br15 -0.00005 0.00005 -0.00048
Br16 -0.00157 -0.00136 -0.00230
Br17 0.00051 0.00010 -0.00075
Br18 0.00055 -0.00008 -0.00077
Br19 0.00498 -0.00423 -0.00423
Br20 -0.00011 0.00035 -0.00001
Br21 0.00006 0.00000 -0.00052
Br22 0.00054 0.00010 -0.00009
Sm1 -0.00144 -0.00010 0.00075
Sm2 -0.00050 -0.00020 0.00139
Sm3 0.00003 0.00003 0.00074
Sm4 -0.00097 -0.00028 0.00237
Sm5 -0.00454 -0.00774 -0.00775
Sm6 -0.00934 0.00770 -0.00762
Sm7 0.00141 -0.00103 0.00026
Sm8 0.00028 0.00011 -0.00030
Au1 0.00072 0.00016 0.00107
Au2 -0.00727 0.00277 -0.00914
Au3 0.02315 0.01702 -0.02307
Au4 0.00235 0.00133 -0.00114
Au5 -0.00150 -0.00201 0.00010
Au6 -0.00113 0.00216 -0.00164

Br7 moved by 0.01500 0.00013 -0.00021; energy -197947.888127
Br1 -0.00041 0.00002 0.00031
Br2 -0.00037 0.00002 0.00014
Br3 0.00209 0.00108 -0.00046
Br4 0.00015 -0.00062 0.00038
Br5 0.00005 0.00042 0.00040
Br6 -0.00076 -0.00082 -0.00127
Br7 -0.07819 -0.00592 -0.01839
Br8 0.00039 0.00044 -0.00052
Br9 0.01125 0.00164 -0.00082
Br10 -0.00053 -0.00031 -0.00078
Br11 0.00006 -0.00024 0.00078
Br12 0.00046 -0.00003 -0.00199
Br13 0.00020 0.00008 -0.00016
Br14 0.00127 0.00048 0.00131
Br15 -0.00046 0.00089 -0.00116
Br16 0.00007 -0.00026 -0.00022
Br17 0.00033 0.00002 0.00024
Br18 0.00057 -0.00003 0.00024
Br19 0.00018 -0.00007 0.00013
Br20 -0.00004 0.00032 0.00005
Br21 0.00163 -0.00210 -0.00302
Br22 0.00023 0.00013 -0.00011
Sm1 0.00021 0.00003 0.00028
Sm2 -0.00030 0.00013 -0.00053
Sm3 0.00014 -0.00010 -0.00077
Sm4 -0.00035 -0.00009 0.00026
Sm5 0.00031 0.00015 0.00050
Sm6 -0.00082 -0.00032 0.00098
Sm7 0.02320 0.02276 0.00412
Sm8 0.03505 -0.01934 0.00792
Au1 0.00007 -0.00031 0.00148
Au2 0.00006 -0.00065 0.00034
Au3 0.00026 -0.00135 -0.00062
Au4 0.00464 0.00287 0.01045
Au5 0.00013 0.00058 0.00015
Au6 -0.00076 0.00051 0.00034

Br7 moved by -0.01500 -0.00013 0.00021; energy -197947.888136
Br1 -0.00036 -0.00009 -0.00021
Br2 -0.00039 0.00012 -0.00032
Br3 -0.00461 0.00043 0.00095
Br4 0.00229 -0.00091 -0.00084
Br5 -0.00090 -0.00019 0.00005
Br6 0.00161 0.00061 0.00082
Br7 0.07630 0.00579 0.01940
Br8 -0.00041 0.00005 -0.00122
Br9 -0.01074 -0.00108 0.00212
Br10 0.00007 -0.00018 -0.00060
Br11 0.00035 0.00008 -0.00146
Br12 -0.00086 0.00018 0.00264
Br13 0.00027 0.00018 -0.00043
Br14 -0.00168 -0.00087 -0.00086
Br15 -0.00003 -0.00074 0.00147
Br16 0.00004 -0.00034 -0.00042
Br17 0.00045 0.00005 -0.00034
Br18 0.00019 -0.00011 -0.00006
Br19 0.00027 -0.00009 -0.00042
Br20 -0.00008 0.00029 0.00058
Br21 -0.00211 0.00181 0.00358
Br22 0.00015 0.00024 -0.00037
Sm1 0.00018 0.00006 0.00118
Sm2 -0.00005 -0.00022 -0.00092
Sm3 0.00057 0.00027 -0.00133
Sm4 -0.00032 -0.00007 0.00185
Sm5 0.00041 -0.00123 0.00132
Sm6 -0.00024 0.00112 0.00151
Sm7 -0.02172 -0.02257 -0.00641
Sm8 -0.03420 0.01911 -0.00919
Au1 -0.00006 -0.00015 -0.00123
Au2 0.00070 -0.00069 -0.00125
Au3 0.00088 0.00053 0.00072
Au4 -0.00470 -0.00242 -0.01059
Au5 -0.00087 0.00075 0.00076
Au6 -0.00039 0.00029 -0.00046

Br7 moved by -0.00238 0.01481 0.00007; energy -197947.888291
Br1 -0.00041 0.00002 0.00016
Br2 -0.00038 0.00002 0.00000
Br3 -0.00253 0.00111 -0.00301
Br4 -0.00072 0.00192 -0.00517
Br5 -0.00075 -0.00050 0.00007
Br6 -0.00080 0.00704 0.00006
Br7 0.00574 -0.05532 0.00102
Br8 0.00013 0.00067 -0.00041
Br9 -0.00111 -0.00187 0.00087
Br10 -0.00020 0.00017 -0.00068
Br11 0.00027 -0.00040 0.00059
Br12 -0.00046 0.00396 0.00048
Br13 0.00025 0.00006 -0.00026
Br14 0.00026 0.00006 0.00078
Br15 0.00246 0.00336 -0.00392
Br16 0.00004 -0.00019 -0.00030
Br17 0.00063 0.00007 -0.00034
Br18 0.00009 -0.00015 0.00068
Br19 0.00020 -0.00004 -0.00012
Br20 -0.00001 0.00039 0.00052
Br21 -0.00416 0.00236 0.00505
Br22 0.00020 0.00006 -0.00017
Sm1 0.00031 0.00015 0.00044
Sm2 -0.00042 0.00160 -0.00086
Sm3 0.00062 -0.00185 -0.00119
Sm4 -0.00043 -0.00020 0.00079
Sm5 0.00086 -0.00013 0.00214
Sm6 -0.00070 -0.00009 0.00114
Sm7 0.01520 0.01986 0.00009
Sm8 -0.01633 0.01651 -0.00523
Au1 -0.00034 0.00075 0.00153
Au2 0.00088 -0.00060 -0.00029
Au3 0.00116 0.00093 0.00134
Au4 0.00198 -0.00055 0.00203
Au5 -0.00041 0.00043 0.00177
Au6 -0.00112 0.00037 0.00040

Br7 moved by 0.00238 -0.01481 -0.00007; energy -197947.888297
Br1 -0.00037 -0.00009 -0.00005
Br2 -0.00038 0.00012 -0.00018
Br3 0.00011 0.00048 0.00348
Br4 0.00320 -0.00351 0.00482
Br5 -0.00011 0.00073 0.00039
Br6 0.00170 -0.00734 -0.00051
Br7 -0.00802 0.05456 0.00022
Br8 -0.00015 -0.00018 -0.00132
Br9 0.00150 0.00234 0.00051
Br10 -0.00025 -0.00066 -0.00068
Br11 0.00014 0.00024 -0.00128
Br12 0.00007 -0.00379 0.00016
Br13 0.00022 0.00020 -0.00033
Br14 -0.00063 -0.00042 -0.00029
Br15 -0.00287 -0.00317 0.00414
Br16 0.00007 -0.00042 -0.00034
Br17 0.00015 0.00000 0.00024
Br18 0.00068 0.00001 -0.00051
Br19 0.00025 -0.00013 -0.00017
Br20 -0.00010 0.00022 0.00012
Br21 0.00374 -0.00263 -0.00454
Br22 0.00018 0.00032 -0.00032
Sm1 0.00007 -0.00007 0.00102
Sm2 0.00003 -0.00168 -0.00061
Sm3 0.00006 0.00200 -0.00091
Sm4 -0.00024 0.00004 0.00132
Sm5 -0.00015 -0.00097 -0.00032
Sm6 -0.00036 0.00089 0.00135
Sm7 -0.01318 -0.01955 -0.00241
Sm8 0.01680 -0.01619 0.00375
Au1 0.00033 -0.00119 -0.00126
Au2 -0.00012 -0.00074 -0.00062
Au3 0.00000 -0.00174 -0.00123
Au4 -0.00201 0.00094 -0.00230
Au5 -0.00033 0.00093 -0.00083
Au6 -0.00003 0.00047 -0.00051

Br7 moved by -0.00235 -0.00247 0.01461; energy -197947.888448
Br1 -0.00055 0.00000 0.00090
Br2 -0.00049 0.00000 0.00061
Br3 -0.00205 0.00004 0.00120
Br4 0.00383 -0.00494 0.00511
Br5 -0.00024 0.00005 0.00010
Br6 0.00086 -0.00107 -0.00096
Br7 -0.00605 0.00747 -0.03644
Br8 0.00023 0.00064 -0.00135
Br9 -0.00321 -0.00009 -0.00042
Br10 -0.00020 -0.00037 -0.00014
Br11 0.00010 -0.00029 0.00233
Br12 0.00019 -0.00044 -0.00128
Br13 0.00015 0.00002 0.00028
Br14 0.00082 0.00040 0.00171
Br15 -0.00378 -0.00530 0.00478
Br16 0.00007 -0.00022 0.00002
Br17 0.00007 0.00007 0.00098
Br18 0.00025 -0.00018 0.00106
Br19 0.00012 -0.00013 0.00069
Br20 -0.00043 0.00037 0.00021
Br21 -0.00468 0.00349 0.00443
Br22 0.00021 0.00004 0.00015
Sm1 0.00048 0.00006 -0.00107
Sm2 0.00069 0.00006 -0.00218
Sm3 0.00191 0.00047 -0.00130
Sm4 -0.00014 -0.00009 -0.00128
Sm5 -0.00125 0.00091 -0.00003
Sm6 -0.00175 -0.00213 0.00122
Sm7 0.00183 0.00189 0.00499
Sm8 0.00780 -0.00690 0.00640
Au1 -0.00031 -0.00031 -0.00122
Au2 0.00041 -0.00065 0.00017
Au3 -0.00004 0.00098 0.00217
Au4 0.00696 0.00452 0.00720
Au5 -0.00096 0.00100 0.00036
Au6 -0.00084 0.00064 0.00060

Br7 moved by 0.00235 0.00247 -0.01461; energy -197947.888422
Br1 -0.00022 -0.00007 -0.00079
Br2 -0.00027 0.00014 -0.00079
Br3 -0.00048 0.00150 -0.00074
Br4 -0.00130 0.00320 -0.00538
Br5 -0.00061 0.00018 0.00034
Br6 -0.00001 0.00085 0.00051
Br7 0.00587 -0.00791 0.03798
Br8 -0.00024 -0.00014 -0.00040
Br9 0.00367 0.00057 0.00182
Br10 -0.00024 -0.00012 -0.00124
Br11 0.00030 0.00013 -0.00299
Br12 -0.00061 0.00059 0.00197
Br13 0.00032 0.00024 -0.00087
Br14 -0.00123 -0.00079 -0.00127
Br15 0.00343 0.00565 -0.00463
Br16 0.00004 -0.00039 -0.00066
Br17 0.00071 0.00000 -0.00109
Br18 0.00051 0.00004 -0.00088
Br19 0.00034 -0.00004 -0.00098
Br20 0.00032 0.00023 0.00043
Br21 0.00431 -0.00385 -0.00393
Br22 0.00017 0.00033 -0.00064
Sm1 -0.00010 0.00002 0.00253
Sm2 -0.00107 -0.00014 0.00071
Sm3 -0.00125 -0.00032 -0.00083
Sm4 -0.00053 -0.00007 0.00339
Sm5 0.00194 -0.00198 0.00187
Sm6 0.00069 0.00290 0.00131
Sm7 -0.00088 -0.00277 -0.00754
Sm8 -0.00856 0.00802 -0.00832
Au1 0.00031 -0.00014 0.00145
Au2 0.00036 -0.00068 -0.00107
Au3 0.00117 -0.00176 -0.00200
Au4 -0.00674 -0.00394 -0.00715
Au5 0.00019 0.00036 0.00057
Au6 -0.00030 0.00018 -0.00072

Br9 moved by 0.01500 0.00013 -0.00021; energy -197947.888228
Br1 -0.00055 -0.00009 -0.00066
Br2 -0.00052 0.00004 -0.00028
Br3 -0.00184 -0.00144 0.00273
Br4 0.00129 -0.00031 -0.00059
Br5 -0.00047 0.00009 0.00021
Br6 0.00136 -0.00086 0.00056
Br7 0.01097 0.00015 -0.00076
Br8 -0.00031 0.00023 -0.00091
Br9 -0.06403 0.00469 0.01585
Br10 -0.00023 -0.00022 -0.00129
Br11 0.00029 -0.00008 -0.00070
Br12 -0.00107 -0.00141 0.00122
Br13 0.00028 0.00014 -0.00055
Br14 0.00229 -0.00484 -0.00519
Br15 0.00363 -0.00446 0.00526
Br16 0.00000 -0.00031 -0.00047
Br17 0.00014 0.00033 -0.00026
Br18 0.00030 -0.00038 -0.00018
Br19 0.00027 -0.00009 -0.00044
Br20 0.00017 0.00437 -0.00345
Br21 0.00198 0.00520 0.00522
Br22 0.00014 0.00017 -0.00037
Sm1 0.00029 -0.00012 0.00156
Sm2 0.00422 -0.00004 0.00672
Sm3 0.00333 0.00088 -0.00138
Sm4 -0.00026 0.00009 0.00181
Sm5 0.00091 -0.00045 0.00131
Sm6 0.00001 0.00023 0.00150
Sm7 0.02437 -0.01528 -0.01143
Sm8 0.01386 0.01351 -0.00995
Au1 0.00036 -0.00021 -0.00061
Au2 -0.00061 -0.00108 -0.00333
Au3 0.00044 -0.00044 0.00004
Au4 -0.00004 0.00034 -0.00066
Au5 -0.00050 0.00050 -0.00116
Au6 -0.00047 0.00117 0.00065

Br9 moved by -0.01500 -0.00013 0.00021; energy -197947.888216
Br1 -0.00023 0.00002 0.00076
Br2 -0.00024 0.00010 0.00012
Br3 -0.00064 0.00300 -0.00229
Br4 0.00118 -0.00125 0.00015
Br5 -0.00039 0.00014 0.00024
Br6 -0.00052 0.00064 -0.00101
Br7 -0.01103 -0.00072 0.00260
Br8 0.00029 0.00027 -0.00083
Br9 0.06546 -0.00462 -0.01513
Br10 -0.00022 -0.00027 -0.00007
Br11 0.00012 -0.00009 0.00004
Br12 0.00066 0.00158 -0.00057
Br13 0.00019 0.00012 -0.00003
Br14 -0.00266 0.00440 0.00558
Br15 -0.00415 0.00472 -0.00505
Br16 0.00011 -0.00030 -0.00016
Br17 0.00064 -0.00027 0.00017
Br18 0.00046 0.00025 0.00037
Br19 0.00018 -0.00008 0.00016
Br20 -0.00032 -0.00373 0.00405
Br21 -0.00245 -0.00551 -0.00467
Br22 0.00024 0.00020 -0.00012
Sm1 0.00010 0.00020 -0.00012
Sm2 -0.00449 -0.00003 -0.00820
Sm3 -0.00261 -0.00072 -0.00073
Sm4 -0.00041 -0.00025 0.00028
Sm5 -0.00020 -0.00064 0.00051
Sm6 -0.00108 0.00055 0.00097
Sm7 -0.02412 0.01548 0.00957
Sm8 -0.01468 -0.01289 0.00847
Au1 -0.00035 -0.00023 0.00086
Au2 0.00138 -0.00028 0.00232
Au3 0.00071 -0.00037 0.00006
Au4 0.00003 0.00011 0.00040
Au5 -0.00025 0.00084 0.00209
Au6 -0.00069 -0.00037 -0.00076

Br9 moved by -0.00238 0.01481 0.00007; energy -197947.888246
Br1 -0.00045 0.00025 0.00015
Br2 -0.00037 0.00003 -0.00006
Br3 -0.00187 0.00333 -0.00454
Br4 0.00211 -0.00034 -0.00266
Br5 -0.00034 -0.00027 0.00048
Br6 -0.00053 0.00284 -0.00014
Br7 -0.00038 -0.00220 0.00069
Br8 -0.00003 0.00065 -0.00093
Br9 0.01647 -0.06009 -0.00464
Br10 -0.00020 -0.00004 -0.00033
Br11 0.00021 -0.00028 -0.00034
Br12 -0.00054 0.00553 0.00054
Br13 0.00021 0.00012 -0.00026
Br14 -0.00306 0.00299 0.00514
Br15 -0.00524 0.00404 -0.00489
Br16 0.00007 -0.00029 -0.00030
Br17 0.00063 -0.00007 0.00000
Br18 0.00014 -0.00039 0.00021
Br19 0.00022 -0.00008 -0.00009
Br20 0.00149 0.00469 -0.00453
Br21 0.00438 0.00650 0.00716
Br22 0.00018 0.00018 -0.00020
Sm1 0.00029 0.00012 0.00039
Sm2 -0.00088 0.00435 -0.00155
Sm3 0.00108 -0.00313 -0.00147
Sm4 -0.00038 -0.00017 0.00101
Sm5 0.00014 -0.00070 0.00172
Sm6 -0.00049 0.00036 0.00082
Sm7 -0.01914 0.01607 0.00604
Sm8 0.00519 0.01421 -0.00551
Au1 0.00014 -0.00019 0.00046
Au2 0.00038 -0.00038 0.00370
Au3 0.00068 -0.00026 -0.00018
Au4 -0.00015 -0.00021 0.00002
Au5 -0.00050 0.00066 0.00223
Au6 0.00051 0.00214 0.00187

Br9 moved by 0.00238 -0.01481 -0.00007; energy -197947.888241
Br1 -0.00033 -0.00032 -0.00003
Br2 -0.00041 0.00011 -0.00010
Br3 -0.00057 -0.00180 0.00504
Br4 0.00032 -0.00122 0.00228
Br5 -0.00051 0.00050 -0.00003
Br6 0.00137 -0.00307 -0.00032
Br7 0.00043 0.00172 0.00103
Br8 0.00002 -0.00016 -0.00080
Br9 -0.01436 0.06070 0.00521
Br10 -0.00025 -0.00045 -0.00103
Br11 0.00019 0.00011 -0.00032
Br12 0.00012 -0.00547 0.00010
Br13 0.00025 0.00014 -0.00032
Br14 0.00274 -0.00336 -0.00474
Br15 0.00471 -0.00387 0.00509
Br16 0.00005 -0.00031 -0.00033
Br17 0.00016 0.00012 -0.00009
Br18 0.00062 0.00027 -0.00002
Br19 0.00022 -0.00009 -0.00019
Br20 -0.00155 -0.00405 0.00508
Br21 -0.00494 -0.00681 -0.00668
Br22 0.00020 0.00019 -0.00028
Sm1 0.00010 -0.00004 0.00104
Sm2 0.00049 -0.00443 0.00003
Sm3 -0.00042 0.00328 -0.00063
Sm4 -0.00029 0.00001 0.00106
Sm5 0.00056 -0.00038 0.00009
Sm6 -0.00059 0.00041 0.00164
Sm7 0.01915 -0.01615 -0.00794
Sm8 -0.00641 -0.01380 0.00419
Au1 -0.00015 -0.00025 -0.00020
Au2 0.00037 -0.00101 -0.00465
Au3 0.00048 -0.00055 0.00029
Au4 0.00015 0.00065 -0.00026
Au5 -0.00025 0.00069 -0.00129
Au6 -0.00164 -0.00131 -0.00195

Br9 moved by -0.00235 -0.00247 0.01461; energy -197947.888191
Br1 -0.00039 -0.00009 0.00207
Br2 -0.00139 -0.00009 0.00219
Br3 0.00035 -0.00390 0.00680
Br4 0.00082 -0.00073 0.00078
Br5 0.00020 -0.00070 0.00210
Br6 -0.00094 -0.00050 -0.00258
Br7 -0.00338 -0.00004 -0.00017
Br8 -0.00003 0.00016 -0.00032
Br9 0.02407 0.00733 -0.06644
Br10 -0.00080 -0.00003 0.00084
Br11 -0.00027 -0.00011 0.00120
Br12 0.00099 -0.00054 -0.00273
Br13 -0.00020 -0.00004 0.00138
Br14 -0.00463 0.00592 0.00554
Br15 0.00557 -0.00502 0.00191
Br16 0.00023 -0.00029 0.00051
Br17 0.00079 -0.00128 0.00129
Br18 0.00046 0.00136 0.00139
Br19 -0.00012 -0.00016 0.00158
Br20 -0.00229 -0.00775 0.00629
Br21 0.00329 0.00584 0.00124
Br22 0.00034 0.00022 0.00048
Sm1 0.00062 0.00006 -0.00361
Sm2 0.00164 -0.00072 0.00261
Sm3 -0.00049 0.00061 -0.00044
Sm4 0.00005 0.00007 -0.00337
Sm5 0.00089 0.00021 -0.00221
Sm6 0.00155 -0.00050 -0.00212
Sm7 -0.01248 0.00772 0.01365
Sm8 -0.01156 -0.01299 0.01580
Au1 0.00028 -0.00022 -0.00004
Au2 -0.00269 0.00399 0.01095
Au3 0.00018 -0.00036 -0.00007
Au4 -0.00030 -0.00031 0.00132
Au5 -0.00078 0.00081 0.00060
Au6 0.00043 0.00206 0.00158

Br9 moved by 0.00235 0.00247 -0.01461; energy -197947.888172
Br1 -0.00039 0.00002 -0.00197
Br2 0.00064 0.00023 -0.00238
Br3 -0.00274 0.00530 -0.00621
Br4 0.00162 -0.00085 -0.00121
Br5 -0.00104 0.00093 -0.00163
Br6 0.00178 0.00024 0.00211
Br7 0.00339 -0.00043 0.00188
Br8 0.00001 0.00033 -0.00142
Br9 -0.02277 -0.00642 0.06826
Br10 0.00035 -0.00045 -0.00223
Br11 0.00068 -0.00006 -0.00188
Br12 -0.00140 0.00072 0.00341
Br13 0.00067 0.00031 -0.00198
Br14 0.00436 -0.00643 -0.00517
Br15 -0.00609 0.00521 -0.00161
Br16 -0.00011 -0.00032 -0.00116
Br17 -0.00002 0.00139 -0.00141
Br18 0.00030 -0.00154 -0.00122
Br19 0.00057 -0.00001 -0.00188
Br20 0.00225 0.00859 -0.00582
Br21 -0.00378 -0.00610 -0.00058
Br22 0.00003 0.00015 -0.00097
Sm1 -0.00024 0.00003 0.00510
Sm2 -0.00220 0.00064 -0.00526
Sm3 0.00121 -0.00046 -0.00172
Sm4 -0.00073 -0.00023 0.00550
Sm5 -0.00018 -0.00127 0.00405
Sm6 -0.00259 0.00126 0.00466
Sm7 0.01325 -0.00819 -0.01611
Sm8 0.01032 0.01322 -0.01721
Au1 -0.00028 -0.00022 0.00028
Au2 0.00339 -0.00518 -0.01147
Au3 0.00095 -0.00045 0.00020
Au4 0.00028 0.00074 -0.00153
Au5 0.00003 0.00053 0.00029
Au6 -0.00154 -0.00122 -0.00170

Br11 moved by 0.01500 0.00013 -0.00021; energy -197947.888250
Br1 -0.00045 -0.00047 -0.00024
Br2 -0.00069 0.00053 -0.00042
Br3 -0.00127 0.00068 -0.00042
Br4 -0.00001 0.00048 0.00149
Br5 0.01149 0.00172 -0.00198
Br6 0.00040 -0.00002 -0.00039
Br7 -0.00015 -0.00022 0.00071
Br8 0.00069 0.00011 -0.00035
Br9 0.00031 0.00027 0.00019
Br10 -0.00110 -0.00067 0.00037
Br11 -0.06144 -0.00278 0.01050
Br12 0.00002 -0.00001 0.00001
Br13 0.00645 -0.00676 0.00755
Br14 -0.00024 -0.00020 0.00005
Br15 -0.00016 0.00011 -0.00018
Br16 0.00266 -0.00524 -0.00562
Br17 0.00024 0.00004 -0.00028
Br18 0.00021 -0.00012 -0.00069
Br19 0.00138 0.00410 0.00373
Br20 -0.00013 0.00030 0.00018
Br21 -0.00014 -0.00012 -0.00008
Br22 0.00065 0.00470 -0.00447
Sm1 0.00349 0.00122 0.00022
Sm2 -0.00015 0.00011 0.00018
Sm3 0.00040 -0.00007 -0.00014
Sm4 0.00434 0.00003 0.00915
Sm5 0.02016 -0.01115 -0.01019
Sm6 0.01197 0.01492 -0.00732
Sm7 0.00060 -0.00047 -0.00056
Sm8 0.00005 0.00068 -0.00018
Au1 -0.00040 -0.00053 -0.00167
Au2 0.00044 -0.00099 -0.00042
Au3 0.00152 -0.00163 0.00264
Au4 -0.00075 0.00080 -0.00127
Au5 -0.00002 0.00025 0.00016
Au6 -0.00039 0.00041 -0.00023

Br11 moved by -0.01500 -0.00013 0.00021; energy -197947.888247
Br1 -0.00032 0.00039 0.00034
Br2 -0.00008 -0.00037 0.00023
Br3 -0.00119 0.00088 0.00085
Br4 0.00248 -0.00204 -0.00191
Br5 -0.01225 -0.00140 0.00233
Br6 0.00045 -0.00021 -0.00006
Br7 0.00017 -0.00027 0.00104
Br8 -0.00071 0.00037 -0.00139
Br9 0.00014 0.00022 0.00118
Br10 0.00064 0.00020 -0.00173
Br11 0.06111 0.00281 -0.01059
Br12 -0.00043 0.00018 0.00065
Br13 -0.00586 0.00688 -0.00798
Br14 -0.00014 -0.00017 0.00043
Br15 -0.00029 0.00006 0.00047
Br16 -0.00257 0.00472 0.00509
Br17 0.00055 0.00003 0.00017
Br18 0.00056 -0.00001 0.00087
Br19 -0.00094 -0.00425 -0.00400
Br20 0.00001 0.00030 0.00045
Br21 -0.00033 -0.00014 0.00067
Br22 -0.00024 -0.00436 0.00403
Sm1 -0.00315 -0.00115 0.00125
Sm2 -0.00023 -0.00020 -0.00162
Sm3 0.00027 0.00023 -0.00194
Sm4 -0.00515 -0.00020 -0.00705
Sm5 -0.01887 0.00941 0.01140
Sm6 -0.01298 -0.01367 0.00953
Sm7 0.00047 -0.00030 -0.00191
Sm8 -0.00075 0.00039 -0.00164
Au1 0.00040 0.00008 0.00190
Au2 0.00031 -0.00035 -0.00048
Au3 -0.00036 0.00083 -0.00253
Au4 0.00075 -0.00037 0.00107
Au5 -0.00073 0.00110 0.00074
Au6 -0.00075 0.00039 0.00013

Br11 moved by -0.00238 0.01481 0.00007; energy -197947.888247
Br1 -0.00059 -0.00026 -0.00002
Br2 -0.00002 -0.00024 -0.00019
Br3 -0.00136 0.00083 0.00172
Br4 0.00131 0.00115 0.00519
Br5 -0.00117 -0.00152 0.00013
Br6 0.00035 0.00009 0.00019
Br7 -0.00012 -0.00059 0.00060
Br8 -0.00025 0.00413 -0.00084
Br9 0.00022 0.00005 0.00070
Br10 -0.00159 0.00504 -0.00085
Br11 0.00707 -0.06126 0.00402
Br12 -0.00034 0.00033 0.00009
Br13 -0.00700 0.00571 -0.00796
Br14 -0.00020 -0.00015 0.00022
Br15 -0.00023 0.00007 0.00012
Br16 -0.00311 0.00345 0.00477
Br17 0.00034 -0.00003 -0.00005
Br18 0.00035 0.00025 0.00002
Br19 0.00392 0.00600 0.00540
Br20 -0.00005 0.00026 0.00030
Br21 -0.00025 -0.00010 0.00026
Br22 0.00192 0.00444 -0.00541
Sm1 0.00056 -0.00361 0.00110
Sm2 -0.00030 -0.00012 -0.00051
Sm3 0.00041 0.00014 -0.00095
Sm4 -0.00096 0.00494 0.00181
Sm5 -0.00882 0.00868 0.00565
Sm6 0.01142 0.01990 -0.00607
Sm7 0.00071 -0.00011 -0.00099
Sm8 -0.00002 0.00057 -0.00169
Au1 -0.00022 0.00105 -0.00056
Au2 0.00037 -0.00042 -0.00117
Au3 -0.00122 0.00041 -0.00231
Au4 0.00055 0.00015 -0.00285
Au5 -0.00067 0.00063 0.00016
Au6 -0.00100 0.00015 -0.00004

Br11 moved by 0.00238 -0.01481 -0.00007; energy -197947.888251
Br1 -0.00018 0.00017 0.00011
Br2 -0.00075 0.00039 0.00000
Br3 -0.00109 0.00075 -0.00132
Br4 0.00114 -0.00274 -0.00568
Br5 0.00027 0.00172 0.00035
Br6 0.00050 -0.00032 -0.00064
Br7 0.00013 0.00010 0.00113
Br8 0.00026 -0.00363 -0.00088
Br9 0.00023 0.00044 0.00066
Br10 0.00118 -0.00562 -0.00051
Br11 -0.00816 0.06070 -0.00391
Br12 -0.00007 -0.00017 0.00056
Br13 0.00759 -0.00546 0.00750
Br14 -0.00018 -0.00022 0.00026
Br15 -0.00022 0.00010 0.00016
Br16 0.00316 -0.00404 -0.00531
Br17 0.00045 0.00010 -0.00008
Br18 0.00042 -0.00039 0.00014
Br19 -0.00338 -0.00612 -0.00559
Br20 -0.00007 0.00034 0.00033
Br21 -0.00021 -0.00016 0.00032
Br22 -0.00159 -0.00409 0.00502
Sm1 -0.00016 0.00369 0.00035
Sm2 -0.00009 0.00004 -0.00092
Sm3 0.00026 0.00003 -0.00112
Sm4 0.00029 -0.00509 0.00034
Sm5 0.01018 -0.01024 -0.00435
Sm6 -0.01176 -0.01818 0.00799
Sm7 0.00036 -0.00065 -0.00148
Sm8 -0.00068 0.00051 -0.00012
Au1 0.00021 -0.00149 0.00079
Au2 0.00038 -0.00092 0.00024
Au3 0.00235 -0.00122 0.00238
Au4 -0.00054 0.00027 0.00262
Au5 -0.00008 0.00072 0.00074
Au6 -0.00016 0.00066 -0.00007

Br11 moved by -0.00235 -0.00247 0.01461; energy -197947.888132
Br1 -0.00036 0.00170 0.00153
Br2 0.00014 -0.00145 0.00126
Br3 -0.00167 0.00069 0.00046
Br4 0.00201 0.00422 0.00672
Br5 -0.00353 -0.00039 -0.00072
Br6 0.00040 0.00008 0.00001
Br7 0.00117 0.00088 0.00395
Br8 -0.00236 -0.00056 -0.00298
Br9 -0.00013 0.00020 0.00225
Br10 0.00098 -0.00068 -0.00373
Br11 0.01891 0.01606 -0.07307
Br12 -0.00050 -0.00022 0.00209
Br13 0.00750 -0.00581 0.00236
Br14 -0.00001 -0.00015 0.00114
Br15 -0.00058 0.00005 0.00193
Br16 -0.00419 0.00582 0.00436
Br17 -0.00073 -0.00014 0.00240
Br18 0.00040 -0.00014 0.00210
Br19 0.00302 0.00487 -0.00004
Br20 0.00013 0.00034 0.00106
Br21 -0.00066 -0.00021 0.00190
Br22 -0.00269 -0.00875 0.00655
Sm1 -0.00065 0.00027 0.00154
Sm2 0.00020 0.00023 -0.00525
Sm3 0.00076 -0.00003 -0.00562
Sm4 0.00224 -0.00012 0.01208
Sm5 -0.01037 0.00445 0.01425
Sm6 -0.01186 -0.01485 0.01717
Sm7 0.00116 0.00119 -0.00482
Sm8 0.00074 0.00002 -0.00388
Au1 -0.00007 -0.00038 0.00164
Au2 0.00087 -0.00077 -0.00013
Au3 0.00314 -0.00235 0.00240
Au4 -0.00289 -0.00513 0.00880
Au5 -0.00017 0.00043 0.00070
Au6 -0.00035 0.00063 -0.00039

Br11 moved by 0.00235 0.00247 -0.01461; energy -197947.888146
Br1 -0.00042 -0.00173 -0.00141
Br2 -0.00089 0.00155 -0.00143
Br3 -0.00077 0.00088 -0.00001
Br4 0.00041 -0.00597 -0.00728
Br5 0.00268 0.00061 0.00120
Br6 0.00045 -0.00031 -0.00045
Br7 -0.00118 -0.00140 -0.00225
Br8 0.00236 0.00107 0.00126
Br9 0.00058 0.00029 -0.00086
Br10 -0.00144 0.00020 0.00234
Br11 -0.01936 -0.01656 0.07141
Br12 0.00010 0.00039 -0.00140
Br13 -0.00694 0.00604 -0.00297
Br14 -0.00037 -0.00022 -0.00065
Br15 0.00013 0.00011 -0.00164
Br16 0.00421 -0.00629 -0.00491
Br17 0.00149 0.00020 -0.00249
Br18 0.00036 0.00000 -0.00191
Br19 -0.00255 -0.00504 -0.00030
Br20 -0.00024 0.00027 -0.00042
Br21 0.00019 -0.00005 -0.00131
Br22 0.00297 0.00887 -0.00684
Sm1 0.00099 -0.00019 -0.00002
Sm2 -0.00058 -0.00031 0.00377
Sm3 -0.00008 0.00019 0.00349
Sm4 -0.00272 0.00001 -0.00844
Sm5 0.01148 -0.00592 -0.01261
Sm6 0.01122 0.01641 -0.01488
Sm7 -0.00011 -0.00199 0.00231
Sm8 -0.00146 0.00108 0.00202
Au1 0.00007 -0.00006 -0.00137
Au2 -0.00012 -0.00056 -0.00080
Au3 -0.00207 0.00159 -0.00232
Au4 0.00297 0.00572 -0.00933
Au5 -0.00058 0.00093 0.00023
Au6 -0.00080 0.00019 0.00027

Br13 moved by 0.01500 0.00013 -0.00021; energy -197947.888234
Br1 -0.00102 -0.00039 -0.00080
Br2 -0.00075 0.00049 -0.00587
Br3 -0.00130 0.00082 0.00004
Br4 0.00101 -0.00077 -0.00033
Br5 0.00108 0.00433 -0.00430
Br6 0.00066 0.00005 -0.00047
Br7 -0.00003 -0.00024 0.00077
Br8 0.00185 -0.00350 -0.00589
Br9 0.00026 0.00023 0.00022
Br10 0.00199 0.00474 0.00417
Br11 0.00629 -0.00629 0.00684
Br12 -0.00011 0.00008 -0.00011
Br13 -0.06321 -0.00210 0.01737
Br14 -0.00018 -0.00016 0.00001
Br15 -0.00014 0.00010 -0.00031
Br16 0.00166 -0.00092 0.00129
Br17 0.00051 0.00026 -0.00103
Br18 0.00046 -0.00021 -0.00049
Br19 -0.00107 -0.00160 0.00072
Br20 -0.00006 0.00029 0.00014
Br21 -0.00014 -0.00010 -0.00011
Br22 0.01253 0.00139 -0.00133
Sm1 0.01508 0.01241 -0.00862
Sm2 -0.00031 -0.00007 0.00012
Sm3 0.00020 0.00007 0.00002
Sm4 0.01901 -0.00911 -0.00921
Sm5 0.00461 -0.00089 0.00630
Sm6 0.00161 0.00134 0.00095
Sm7 0.00068 -0.00033 -0.00058
Sm8 -0.00030 0.00044 -0.00030
Au1 0.00013 -0.00023 0.00047
Au2 0.00035 -0.00070 -0.00045
Au3 -0.00008 -0.00062 0.00098
Au4 -0.00012 0.00028 -0.00026
Au5 -0.00042 0.00055 0.00019
Au6 -0.00073 0.00036 -0.00012

Br13 moved by -0.01500 -0.00013 0.00021; energy -197947.888221
Br1 0.00025 0.00033 0.00092
Br2 0.00003 -0.00035 0.00567
Br3 -0.00116 0.00074 0.00039
Br4 0.00146 -0.00079 -0.00009
Br5 -0.00196 -0.00407 0.00471
Br6 0.00019 -0.00028 0.00003
Br7 0.00004 -0.00025 0.00097
Br8 -0.00187 0.00394 0.00406
Br9 0.00018 0.00025 0.00116
Br10 -0.00244 -0.00528 -0.00558
Br11 -0.00600 0.00626 -0.00765
Br12 -0.00030 0.00009 0.00078
Br13 0.06470 0.00214 -0.01850
Br14 -0.00020 -0.00021 0.00047
Br15 -0.00031 0.00007 0.00061
Br16 -0.00155 0.00033 -0.00193
Br17 0.00026 -0.00019 0.00093
Br18 0.00031 0.00007 0.00066
Br19 0.00152 0.00143 -0.00102
Br20 -0.00005 0.00032 0.00050
Br21 -0.00033 -0.00016 0.00070
Br22 -0.01223 -0.00110 0.00094
Sm1 -0.01487 -0.01285 0.01039
Sm2 -0.00008 -0.00001 -0.00159
Sm3 0.00048 0.00009 -0.00214
Sm4 -0.02045 0.00970 0.01188
Sm5 -0.00384 -0.00018 -0.00456
Sm6 -0.00265 -0.00057 0.00153
Sm7 0.00040 -0.00044 -0.00192
Sm8 -0.00040 0.00064 -0.00153
Au1 -0.00012 -0.00022 -0.00021
Au2 0.00040 -0.00064 -0.00047
Au3 0.00122 -0.00019 -0.00086
Au4 0.00012 0.00016 0.00001
Au5 -0.00033 0.00079 0.00072
Au6 -0.00043 0.00045 0.00001

Br13 moved by -0.00238 0.01481 0.00007; energy -197947.888329
Br1 -0.00073 0.00196 0.00002
Br2 0.00016 -0.00350 -0.00013
Br3 -0.00120 0.00075 0.00029
Br4 0.00123 -0.00099 -0.00017
Br5 0.00258 0.00470 -0.00551
Br6 0.00061 -0.00002 -0.00026
Br7 -0.00003 -0.00033 0.00076
Br8 -0.00219 0.00303 0.00369
Br9 0.00023 0.00024 0.00060
Br10 0.00473 0.00645 0.00667
Br11 -0.00770 0.00542 -0.00790
Br12 -0.00021 0.00011 0.00034
Br13 0.00960 -0.04986 0.00154
Br14 -0.00024 -0.00024 0.00033
Br15 -0.00020 0.00009 0.00042
Br16 -0.00085 0.00539 -0.00031
Br17 -0.00013 -0.00034 0.00137
Br18 0.00108 -0.00027 -0.00153
Br19 -0.00092 0.00761 -0.00003
Br20 0.00000 0.00028 0.00020
Br21 -0.00023 -0.00011 -0.00008
Br22 -0.00042 -0.00284 -0.00039
Sm1 0.00543 0.01124 -0.00496
Sm2 -0.00028 0.00049 -0.00059
Sm3 0.00041 -0.00053 -0.00094
Sm4 -0.00916 0.00960 0.00689
Sm5 -0.00055 0.00395 0.00024
Sm6 -0.00028 -0.00235 0.00094
Sm7 0.00060 -0.00054 -0.00123
Sm8 -0.00041 0.00056 -0.00082
Au1 -0.00001 -0.00025 -0.00022
Au2 0.00020 -0.00064 -0.00026
Au3 -0.00009 -0.00055 0.00092
Au4 0.00022 0.00040 0.00001
Au5 -0.00060 0.00059 0.00008
Au6 -0.00066 0.00049 0.00000

Br13 moved by 0.00238 -0.01481 -0.00007; energy -197947.888326
Br1 -0.00005 -0.00203 0.00009
Br2 -0.00090 0.00364 -0.00011
Br3 -0.00127 0.00081 0.00015
Br4 0.00124 -0.00058 -0.00025
Br5 -0.00336 -0.00444 0.00585
Br6 0.00024 -0.00021 -0.00019
Br7 0.00005 -0.00017 0.00099
Br8 0.00221 -0.00253 -0.00550
Br9 0.00022 0.00025 0.00079
Br10 -0.00529 -0.00697 -0.00817
Br11 0.00797 -0.00557 0.00710
Br12 -0.00020 0.00005 0.00034
Br13 -0.00764 0.05036 -0.00241
Br14 -0.00014 -0.00013 0.00016
Br15 -0.00025 0.00008 -0.00011
Br16 0.00095 -0.00599 -0.00034
Br17 0.00089 0.00040 -0.00144
Br18 -0.00034 0.00014 0.00174
Br19 0.00135 -0.00782 -0.00028
Br20 -0.00011 0.00032 0.00044
Br21 -0.00024 -0.00015 0.00069
Br22 0.00084 0.00323 -0.00013
Sm1 -0.00561 -0.01191 0.00687
Sm2 -0.00011 -0.00057 -0.00089
Sm3 0.00026 0.00069 -0.00120
Sm4 0.00773 -0.00920 -0.00435
Sm5 0.00123 -0.00503 0.00142
Sm6 -0.00080 0.00311 0.00156
Sm7 0.00046 -0.00023 -0.00128
Sm8 -0.00029 0.00052 -0.00103
Au1 0.00001 -0.00020 0.00047
Au2 0.00055 -0.00070 -0.00065
Au3 0.00123 -0.00026 -0.00081
Au4 -0.00022 0.00005 -0.00026
Au5 -0.00016 0.00075 0.00084
Au6 -0.00049 0.00032 -0.00011

Br13 moved by -0.00235 -0.00247 0.01461; energy -197947.888206
Br1 -0.00013 -0.00028 0.00057
Br2 -0.01249 -0.00133 0.02652
Br3 -0.00175 0.00070 0.00129
Br4 0.00201 -0.00068 0.00035
Br5 -0.00447 -0.00747 0.00724
Br6 0.00002 -0.00046 0.00053
Br7 0.00017 -0.00018 0.00151
Br8 -0.00313 0.00460 0.00360
Br9 -0.00001 0.00023 0.00242
Br10 0.00332 0.00530 0.00018
Br11 0.00797 -0.00622 0.00240
Br12 -0.00056 -0.00001 0.00194
Br13 0.02760 0.01384 -0.06188
Br14 -0.00009 -0.00089 0.00099
Br15 -0.00065 0.00032 0.00139
Br16 -0.00247 -0.00157 -0.00274
Br17 0.00018 0.00018 0.00046
Br18 0.00009 -0.00021 0.00104
Br19 0.00147 -0.00089 -0.00236
Br20 -0.00018 0.00098 0.00111
Br21 -0.00062 -0.00059 0.00162
Br22 -0.00371 0.00010 -0.00084
Sm1 -0.00898 -0.00869 0.01608
Sm2 0.00257 0.00053 -0.00561
Sm3 0.00098 0.00021 -0.00375
Sm4 -0.00841 0.00218 0.01449
Sm5 0.00043 -0.00099 -0.00279
Sm6 -0.00053 0.00048 0.00238
Sm7 0.00056 -0.00052 -0.00402
Sm8 -0.00024 0.00081 -0.00347
Au1 -0.00028 -0.00024 0.00035
Au2 0.00044 -0.00052 -0.00037
Au3 0.00132 -0.00020 -0.00089
Au4 0.00014 0.00014 -0.00006
Au5 -0.00020 0.00077 0.00073
Au6 -0.00039 0.00060 -0.00044

Br13 moved by 0.00235 0.00247 -0.01461; energy -197947.888219
Br1 -0.00065 0.00021 -0.00048
Br2 0.01135 0.00144 -0.02580
Br3 -0.00069 0.00087 -0.00088
Br4 0.00042 -0.00088 -0.00079
Br5 0.00374 0.00793 -0.00701
Br6 0.00083 0.00023 -0.00099
Br7 -0.00015 -0.00031 0.00023
Br8 0.00319 -0.00422 -0.00544
Br9 0.00046 0.00026 -0.00106
Br10 -0.00378 -0.00579 -0.00150
Br11 -0.00766 0.00610 -0.00304
Br12 0.00016 0.00018 -0.00129
Br13 -0.02604 -0.01328 0.06093
Br14 -0.00029 0.00051 -0.00051
Br15 0.00020 -0.00015 -0.00112
Br16 0.00258 0.00093 0.00209
Br17 0.00061 -0.00011 -0.00060
Br18 0.00068 0.00008 -0.00089
Br19 -0.00101 0.00073 0.00209
Br20 0.00007 -0.00037 -0.00047
Br21 0.00016 0.00032 -0.00105
Br22 0.00410 0.00029 0.00033
Sm1 0.00888 0.00807 -0.01435
Sm2 -0.00293 -0.00061 0.00418
Sm3 -0.00031 -0.00005 0.00169
Sm4 0.00740 -0.00206 -0.01230
Sm5 0.00019 -0.00009 0.00406
Sm6 -0.00052 0.00030 0.00005
Sm7 0.00051 -0.00025 0.00155
Sm8 -0.00046 0.00027 0.00167
Au1 0.00029 -0.00021 -0.00010
Au2 0.00031 -0.00082 -0.00054
Au3 -0.00018 -0.00062 0.00102
Au4 -0.00015 0.00031 -0.00019
Au5 -0.00056 0.00057 0.00018
Au6 -0.00076 0.00021 0.00033

Br14 moved by 0.01500 0.00013 -0.00021; energy -197947.888091
Br1 -0.00196 -0.00197 -0.00228
Br2 -0.00214 0.00003 0.00008
Br3 -0.00123 0.00077 0.00020
Br4 0.00130 -0.00080 -0.00019
Br5 -0.00043 0.00013 0.00021
Br6 0.00049 -0.00008 -0.00057
Br7 0.00150 0.00044 0.00228
Br8 0.00003 0.00026 -0.00085
Br9 0.00270 -0.00230 -0.00396
Br10 -0.00027 -0.00026 -0.00055
Br11 0.00016 -0.00010 -0.00018
Br12 0.00032 0.00208 -0.00235
Br13 0.00025 0.00008 -0.00022
Br14 -0.08204 -0.00233 -0.01283
Br15 0.00133 -0.00052 -0.00239
Br16 -0.00040 -0.00032 -0.00013
Br17 0.00039 -0.00084 0.00324
Br18 0.00395 0.00091 0.00465
Br19 0.00022 -0.00002 -0.00027
Br20 -0.00236 -0.00157 -0.00051
Br21 0.01209 0.00116 -0.00147
Br22 -0.00022 0.00000 -0.00007
Sm1 0.00159 0.00000 0.00057
Sm2 0.03818 -0.01949 0.00901
Sm3 0.02612 0.02428 0.00689
Sm4 0.00105 0.00050 0.00088
Sm5 0.00033 -0.00046 0.00073
Sm6 -0.00059 0.00030 0.00119
Sm7 0.00024 -0.00053 -0.00054
Sm8 -0.00065 0.00062 -0.00034
Au1 0.00002 -0.00019 0.00012
Au2 0.00043 -0.00071 -0.00039
Au3 0.00059 -0.00038 0.00005
Au4 0.00004 0.00025 -0.00044
Au5 -0.00037 0.00066 0.00045
Au6 -0.00064 0.00038 -0.00002

Br14 moved by -0.01500 -0.00013 0.00021; energy -197947.888086
Br1 0.00117 0.00194 0.00244
Br2 0.00140 0.00006 -0.00020
Br3 -0.00123 0.00079 0.00022
Br4 0.00116 -0.00076 -0.00024
Br5 -0.00042 0.00010 0.00023
Br6 0.00037 -0.00016 0.00012
Br7 -0.00145 -0.00091 -0.00050
Br8 -0.00004 0.00023 -0.00089
Br9 -0.00224 0.00282 0.00538
Br10 -0.00017 -0.00022 -0.00082
Br11 0.00025 -0.00007 -0.00049
Br12 -0.00067 -0.00189 0.00299
Br13 0.00022 0.00018 -0.00037
Br14 0.08379 0.00152 0.01395
Br15 -0.00179 0.00072 0.00268
Br16 0.00052 -0.00028 -0.00051
Br17 0.00037 0.00094 -0.00338
Br18 -0.00325 -0.00107 -0.00455
Br19 0.00023 -0.00015 -0.00001
Br20 0.00223 0.00217 0.00115
Br21 -0.01264 -0.00151 0.00212
Br22 0.00060 0.00037 -0.00042
Sm1 -0.00121 0.00008 0.00089
Sm2 -0.04015 0.02092 -0.01097
Sm3 -0.02584 -0.02520 -0.00925
Sm4 -0.00174 -0.00066 0.00123
Sm5 0.00036 -0.00062 0.00110
Sm6 -0.00048 0.00047 0.00130
Sm7 0.00081 -0.00025 -0.00195
Sm8 -0.00009 0.00046 -0.00149
Au1 -0.00001 -0.00026 0.00013
Au2 0.00032 -0.00063 -0.00053
Au3 0.00056 -0.00043 0.00006
Au4 -0.00004 0.00020 0.00018
Au5 -0.00038 0.00068 0.00047
Au6 -0.00050 0.00043 -0.00010

Br14 moved by -0.00238 0.01481 0.00007; energy -197947.888212
Br1 -0.00045 0.00470 0.00832
Br2 -0.00187 0.00464 -0.00842
Br3 -0.00121 0.00067 0.00018
Br4 0.00123 -0.00078 -0.00019
Br5 -0.00038 0.00011 0.00033
Br6 0.00048 0.00000 -0.00005
Br7 0.00045 -0.00001 0.00142
Br8 -0.00007 0.00011 -0.00105
Br9 -0.00471 0.00310 0.00745
Br10 -0.00023 -0.00025 -0.00068
Br11 0.00019 -0.00005 -0.00032
Br12 0.00401 0.00474 -0.00658
Br13 0.00025 0.00009 -0.00103
Br14 0.01290 -0.06488 0.00066
Br15 -0.00130 0.00557 0.00038
Br16 0.00010 -0.00009 -0.00038
Br17 -0.00048 0.00531 -0.00002
Br18 0.00085 -0.00284 0.00011
Br19 0.00022 -0.00013 0.00058
Br20 -0.00169 0.01011 0.00034
Br21 -0.00093 -0.00318 0.00020
Br22 0.00008 0.00034 -0.00016
Sm1 -0.00011 0.00216 0.00071
Sm2 -0.02249 0.01496 -0.00728
Sm3 0.01528 0.01832 0.00427
Sm4 0.00009 -0.00270 0.00105
Sm5 0.00032 -0.00038 0.00112
Sm6 -0.00052 0.00012 0.00099
Sm7 0.00074 -0.00245 -0.00123
Sm8 -0.00067 0.00241 -0.00063
Au1 0.00026 -0.00007 0.00007
Au2 0.00014 -0.00059 -0.00052
Au3 0.00054 -0.00039 0.00008
Au4 0.00007 0.00024 -0.00018
Au5 -0.00050 0.00067 0.00050
Au6 -0.00060 0.00040 -0.00002

Br14 moved by 0.00238 -0.01481 -0.00007; energy -197947.888217
Br1 -0.00033 -0.00481 -0.00834
Br2 0.00110 -0.00446 0.00812
Br3 -0.00125 0.00089 0.00025
Br4 0.00123 -0.00078 -0.00024
Br5 -0.00047 0.00012 0.00012
Br6 0.00037 -0.00023 -0.00040
Br7 -0.00044 -0.00050 0.00032
Br8 0.00005 0.00039 -0.00069
Br9 0.00510 -0.00260 -0.00598
Br10 -0.00022 -0.00024 -0.00070
Br11 0.00021 -0.00012 -0.00035
Br12 -0.00448 -0.00461 0.00735
Br13 0.00022 0.00017 0.00043
Br14 -0.01064 0.06490 0.00065
Br15 0.00084 -0.00540 -0.00005
Br16 0.00001 -0.00051 -0.00026
Br17 0.00127 -0.00524 -0.00013
Br18 -0.00004 0.00271 0.00010
Br19 0.00023 -0.00003 -0.00088
Br20 0.00154 -0.00951 0.00029
Br21 0.00051 0.00293 0.00039
Br22 0.00031 0.00002 -0.00033
Sm1 0.00049 -0.00208 0.00073
Sm2 0.02064 -0.01415 0.00542
Sm3 -0.01570 -0.01945 -0.00675
Sm4 -0.00077 0.00253 0.00106
Sm5 0.00038 -0.00070 0.00071
Sm6 -0.00055 0.00065 0.00150
Sm7 0.00032 0.00169 -0.00126
Sm8 -0.00003 -0.00134 -0.00118
Au1 -0.00026 -0.00038 0.00018
Au2 0.00061 -0.00075 -0.00039
Au3 0.00061 -0.00042 0.00003
Au4 -0.00007 0.00020 -0.00006
Au5 -0.00025 0.00067 0.00042
Au6 -0.00055 0.00041 -0.00009

Br14 moved by -0.00235 -0.00247 0.01461; energy -197947.888423
Br1 -0.00026 0.00557 0.00651
Br2 0.00190 -0.00649 0.00855
Br3 -0.00122 0.00076 0.00036
Br4 0.00118 -0.00083 0.00003
Br5 -0.00048 0.00000 0.00052
Br6 0.00006 -0.00005 -0.00039
Br7 0.00076 0.00029 0.00232
Br8 0.00013 0.00036 -0.00041
Br9 -0.00467 0.00430 0.00567
Br10 -0.00033 -0.00023 -0.00001
Br11 0.00004 -0.00014 0.00049
Br12 -0.00507 -0.00697 0.00713
Br13 0.00002 0.00019 0.00053
Br14 -0.00058 0.00886 -0.03805
Br15 0.00112 -0.00046 -0.00144
Br16 0.00034 -0.00039 -0.00015
Br17 0.00029 -0.00066 -0.00142
Br18 0.00425 0.00090 0.00280
Br19 0.00008 -0.00020 0.00051
Br20 -0.00017 -0.00108 0.00009
Br21 -0.00349 -0.00017 -0.00019
Br22 0.00045 0.00030 -0.00010
Sm1 0.00031 -0.00019 -0.00090
Sm2 0.00526 -0.00448 0.00633
Sm3 -0.00015 0.00031 0.00432
Sm4 -0.00161 0.00003 -0.00032
Sm5 0.00044 -0.00051 -0.00024
Sm6 -0.00046 0.00040 -0.00006
Sm7 0.00157 0.00009 -0.00095
Sm8 0.00032 0.00049 -0.00174
Au1 -0.00014 -0.00036 0.00019
Au2 0.00030 -0.00062 -0.00040
Au3 0.00064 -0.00032 -0.00015
Au4 0.00002 0.00016 0.00007
Au5 -0.00033 0.00072 0.00063
Au6 -0.00055 0.00044 -0.00013

Br14 moved by 0.00235 0.00247 -0.01461; energy -197947.888415
Br1 -0.00051 -0.00579 -0.00655
Br2 -0.00273 0.00687 -0.00899
Br3 -0.00123 0.00080 0.00007
Br4 0.00128 -0.00073 -0.00045
Br5 -0.00038 0.00023 -0.00007
Br6 0.00079 -0.00018 -0.00006
Br7 -0.00071 -0.00076 -0.00054
Br8 -0.00014 0.00014 -0.00133
Br9 0.00500 -0.00370 -0.00419
Br10 -0.00012 -0.00026 -0.00136
Br11 0.00037 -0.00003 -0.00116
Br12 0.00453 0.00691 -0.00627
Br13 0.00045 0.00007 -0.00112
Br14 0.00018 -0.00933 0.03846
Br15 -0.00156 0.00064 0.00170
Br16 -0.00023 -0.00021 -0.00048
Br17 0.00049 0.00072 0.00134
Br18 -0.00354 -0.00105 -0.00265
Br19 0.00036 0.00004 -0.00079
Br20 0.00004 0.00168 0.00054
Br21 0.00302 -0.00009 0.00076
Br22 -0.00007 0.00007 -0.00038
Sm1 0.00007 0.00028 0.00233
Sm2 -0.00550 0.00433 -0.00767
Sm3 0.00102 0.00004 -0.00633
Sm4 0.00096 -0.00019 0.00241
Sm5 0.00026 -0.00057 0.00206
Sm6 -0.00061 0.00037 0.00254
Sm7 -0.00050 -0.00086 -0.00152
Sm8 -0.00103 0.00059 -0.00007
Au1 0.00014 -0.00009 0.00006
Au2 0.00045 -0.00072 -0.00051
Au3 0.00051 -0.00049 0.00026
Au4 -0.00002 0.00029 -0.00032
Au5 -0.00043 0.00062 0.00028
Au6 -0.00060 0.00037 0.00002

Br15 moved by 0.01500 0.00013 -0.00021; energy -197947.888250
Br1 -0.00038 -0.00018 -0.00040
Br2 -0.00027 0.00034 -0.00107
Br3 -0.00142 0.00070 0.00053
Br4 0.00093 -0.00077 -0.00064
Br5 -0.00036 0.00021 0.00006
Br6 0.00282 -0.00356 -0.00533
Br7 -0.00024 0.00250 -0.00251
Br8 -0.00006 0.00021 -0.00101
Br9 0.00417 -0.00413 0.00655
Br10 -0.00018 -0.00024 -0.00106
Br11 0.00027 -0.00007 -0.00071
Br12 0.00095 0.00394 0.00408
Br13 0.00032 0.00017 -0.00073
Br14 0.00143 -0.00098 0.00176
Br15 -0.06093 0.00095 0.01558
Br16 0.00006 -0.00028 -0.00052
Br17 -0.00002 0.00063 -0.00613
Br18 -0.00019 -0.00052 -0.00069
Br19 0.00030 -0.00009 -0.00049
Br20 0.01255 0.00182 -0.00109
Br21 -0.00154 -0.00142 0.00118
Br22 0.00018 0.00017 -0.00040
Sm1 0.00007 0.00003 0.00169
Sm2 0.02069 -0.01048 -0.01185
Sm3 0.01356 0.01088 -0.00873
Sm4 -0.00040 -0.00010 0.00178
Sm5 0.00055 -0.00059 0.00147
Sm6 -0.00045 0.00045 0.00189
Sm7 0.00610 -0.00027 0.00804
Sm8 0.00237 0.00124 -0.00132
Au1 -0.00003 -0.00034 -0.00023
Au2 0.00007 -0.00067 -0.00099
Au3 0.00054 -0.00048 0.00016
Au4 0.00001 0.00029 0.00010
Au5 -0.00053 0.00066 0.00064
Au6 -0.00091 -0.00002 0.00039

Br15 moved by -0.01500 -0.00013 0.00021; energy -197947.888262
Br1 -0.00040 0.00011 0.00051
Br2 -0.00049 -0.00019 0.00089
Br3 -0.00103 0.00086 -0.00010
Br4 0.00154 -0.00079 0.00022
Br5 -0.00049 0.00002 0.00038
Br6 -0.00199 0.00339 0.00498
Br7 0.00028 -0.00301 0.00429
Br8 0.00005 0.00028 -0.00073
Br9 -0.00363 0.00453 -0.00507
Br10 -0.00027 -0.00025 -0.00032
Br11 0.00014 -0.00009 0.00004
Br12 -0.00137 -0.00374 -0.00340
Br13 0.00015 0.00010 0.00013
Br14 -0.00181 0.00059 -0.00127
Br15 0.05955 -0.00051 -0.01461
Br16 0.00006 -0.00032 -0.00012
Br17 0.00074 -0.00056 0.00605
Br18 0.00094 0.00037 0.00085
Br19 0.00016 -0.00008 0.00019
Br20 -0.01255 -0.00113 0.00165
Br21 0.00107 0.00117 -0.00057
Br22 0.00019 0.00020 -0.00009
Sm1 0.00031 0.00005 -0.00021
Sm2 -0.02028 0.00962 0.00980
Sm3 -0.01274 -0.01026 0.00637
Sm4 -0.00027 -0.00006 0.00033
Sm5 0.00015 -0.00049 0.00036
Sm6 -0.00062 0.00032 0.00061
Sm7 -0.00514 -0.00051 -0.01055
Sm8 -0.00310 -0.00016 -0.00051
Au1 0.00003 -0.00012 0.00048
Au2 0.00068 -0.00067 0.00007
Au3 0.00061 -0.00033 -0.00004
Au4 -0.00002 0.00016 -0.00036
Au5 -0.00022 0.00067 0.00027
Au6 -0.00023 0.00084 -0.00051

Br15 moved by -0.00238 0.01481 0.00007; energy -197947.888363
Br1 0.00015 -0.00021 -0.00117
Br2 -0.00091 -0.00032 0.00128
Br3 -0.00123 0.00106 0.00027
Br4 0.00123 -0.00070 -0.00018
Br5 -0.00047 0.00009 0.00027
Br6 -0.00263 0.00258 0.00487
Br7 0.00073 0.00270 -0.00341
Br8 0.00001 0.00030 -0.00089
Br9 -0.00498 0.00416 -0.00557
Br10 -0.00023 -0.00024 -0.00071
Br11 0.00022 -0.00010 -0.00030
Br12 0.00384 0.00622 0.00663
Br13 0.00024 0.00013 0.00001
Br14 -0.00110 0.00533 0.00025
Br15 0.00983 -0.04523 -0.00174
Br16 0.00002 -0.00034 -0.00022
Br17 0.00103 -0.00332 -0.00032
Br18 0.00010 0.00173 0.00010
Br19 0.00021 -0.00006 -0.00039
Br20 -0.00065 -0.00248 0.00012
Br21 -0.00157 0.00753 0.00035
Br22 0.00026 0.00015 -0.00034
Sm1 0.00026 -0.00048 0.00066
Sm2 -0.00880 0.00898 0.00510
Sm3 0.00483 0.00917 -0.00573
Sm4 -0.00045 0.00036 0.00100
Sm5 0.00033 -0.00046 0.00082
Sm6 -0.00055 0.00043 0.00123
Sm7 -0.00034 0.00526 -0.00102
Sm8 0.00019 -0.00238 -0.00087
Au1 -0.00026 -0.00041 -0.00021
Au2 0.00067 -0.00066 0.00002
Au3 0.00057 -0.00037 0.00002
Au4 0.00013 0.00014 0.00038
Au5 -0.00027 0.00064 0.00015
Au6 -0.00036 0.00079 -0.00044

Br15 moved by 0.00238 -0.01481 -0.00007; energy -197947.888360
Br1 -0.00091 0.00014 0.00124
Br2 0.00016 0.00047 -0.00149
Br3 -0.00123 0.00050 0.00017
Br4 0.00123 -0.00086 -0.00024
Br5 -0.00038 0.00014 0.00017
Br6 0.00341 -0.00279 -0.00521
Br7 -0.00076 -0.00321 0.00522
Br8 -0.00003 0.00019 -0.00086
Br9 0.00552 -0.00368 0.00705
Br10 -0.00021 -0.00025 -0.00068
Br11 0.00019 -0.00007 -0.00038
Br12 -0.00415 -0.00600 -0.00585
Br13 0.00023 0.00013 -0.00062
Br14 0.00074 -0.00569 0.00025
Br15 -0.01163 0.04521 0.00244
Br16 0.00009 -0.00027 -0.00042
Br17 -0.00028 0.00338 0.00029
Br18 0.00066 -0.00187 0.00007
Br19 0.00025 -0.00011 0.00009
Br20 0.00049 0.00306 0.00055
Br21 0.00114 -0.00783 0.00026
Br22 0.00012 0.00022 -0.00015
Sm1 0.00013 0.00056 0.00084
Sm2 0.00917 -0.00958 -0.00700
Sm3 -0.00366 -0.00832 0.00324
Sm4 -0.00022 -0.00052 0.00114
Sm5 0.00038 -0.00062 0.00103
Sm6 -0.00051 0.00034 0.00128
Sm7 0.00142 -0.00602 -0.00145
Sm8 -0.00088 0.00346 -0.00098
Au1 0.00026 -0.00005 0.00045
Au2 0.00008 -0.00067 -0.00095
Au3 0.00057 -0.00044 0.00010
Au4 -0.00013 0.00031 -0.00064
Au5 -0.00047 0.00069 0.00076
Au6 -0.00079 0.00003 0.00033

Br15 moved by -0.00235 -0.00247 0.01461; energy -197947.888102
Br1 -0.00065 -0.00018 0.00099
Br2 -0.00060 0.00017 0.00054
Br3 -0.00127 0.00069 0.00055
Br4 0.00139 -0.00097 0.00034
Br5 -0.00056 -0.00005 0.00083
Br6 -0.00294 0.00392 0.00415
Br7 -0.00128 -0.00550 0.00609
Br8 0.00028 0.00031 0.00005
Br9 0.00549 -0.00373 0.00253
Br10 -0.00050 -0.00025 0.00107
Br11 -0.00010 -0.00016 0.00146
Br12 0.00266 0.00438 0.00034
Br13 -0.00021 0.00031 0.00095
Br14 -0.00282 -0.00112 -0.00203
Br15 0.02197 0.00774 -0.07854
Br16 0.00016 -0.00096 0.00044
Br17 -0.01140 -0.00186 0.02628
Br18 0.00062 -0.00021 0.00068
Br19 -0.00009 -0.00037 0.00121
Br20 -0.00408 0.00002 -0.00027
Br21 0.00103 -0.00089 -0.00193
Br22 0.00006 0.00088 0.00055
Sm1 0.00084 0.00022 -0.00205
Sm2 -0.00772 0.00168 0.01178
Sm3 -0.00612 -0.00496 0.01167
Sm4 0.00227 0.00019 -0.00390
Sm5 0.00049 -0.00054 -0.00169
Sm6 -0.00056 0.00040 -0.00149
Sm7 0.00371 -0.00118 0.01607
Sm8 -0.00100 0.00106 0.00016
Au1 0.00030 0.00067 0.00122
Au2 0.00096 -0.00111 0.00033
Au3 0.00090 -0.00022 -0.00039
Au4 0.00005 -0.00022 0.00055
Au5 -0.00069 0.00114 0.00164
Au6 -0.00059 0.00071 -0.00020

Br15 moved by 0.00235 0.00247 -0.01461; energy -197947.888099
Br1 -0.00014 0.00011 -0.00086
Br2 -0.00018 -0.00003 -0.00068
Br3 -0.00119 0.00087 -0.00014
Br4 0.00107 -0.00060 -0.00076
Br5 -0.00030 0.00028 -0.00038
Br6 0.00371 -0.00404 -0.00450
Br7 0.00125 0.00484 -0.00418
Br8 -0.00029 0.00018 -0.00178
Br9 -0.00497 0.00419 -0.00118
Br10 0.00005 -0.00024 -0.00243
Br11 0.00051 -0.00001 -0.00211
Br12 -0.00305 -0.00421 0.00028
Br13 0.00068 -0.00005 -0.00153
Br14 0.00245 0.00078 0.00252
Br15 -0.02366 -0.00794 0.07813
Br16 -0.00005 0.00037 -0.00108
Br17 0.01257 0.00198 -0.02733
Br18 0.00014 0.00007 -0.00048
Br19 0.00054 0.00021 -0.00149
Br20 0.00394 0.00056 0.00093
Br21 -0.00151 0.00064 0.00250
Br22 0.00032 -0.00052 -0.00103
Sm1 -0.00046 -0.00014 0.00346
Sm2 0.00766 -0.00203 -0.01332
Sm3 0.00718 0.00571 -0.01400
Sm4 -0.00297 -0.00035 0.00598
Sm5 0.00021 -0.00054 0.00349
Sm6 -0.00051 0.00037 0.00396
Sm7 -0.00235 0.00046 -0.01698
Sm8 0.00026 0.00001 -0.00193
Au1 -0.00029 -0.00109 -0.00095
Au2 -0.00020 -0.00024 -0.00122
Au3 0.00025 -0.00059 0.00050
Au4 -0.00005 0.00066 -0.00079
Au5 -0.00007 0.00021 -0.00070
Au6 -0.00056 0.00010 0.00009

Br16 moved by 0.01500 0.00013 -0.00021; energy -197947.888103
Br1 0.00318 0.00094 0.00478
Br2 -0.00029 -0.00073 0.00333
Br3 -0.00118 0.00083 0.00031
Br4 0.00125 -0.00080 -0.00035
Br5 0.00141 0.00119 0.00236
Br6 0.00041 -0.00014 -0.00018
Br7 0.00002 -0.00026 0.00088
Br8 0.00000 0.00030 -0.00124
Br9 0.00017 0.00025 0.00084
Br10 0.00004 0.00145 -0.00283
Br11 0.00281 -0.00287 -0.00473
Br12 -0.00027 0.00008 0.00050
Br13 0.00178 -0.00048 -0.00271
Br14 -0.00065 -0.00022 0.00045
Br15 -0.00022 0.00005 0.00023
Br16 -0.08144 -0.00282 -0.01609
Br17 -0.00127 0.00019 -0.00008
Br18 -0.00110 -0.00201 -0.00225
Br19 0.01282 0.00139 -0.00204
Br20 -0.00046 0.00012 0.00049
Br21 -0.00024 -0.00007 0.00017
Br22 -0.00210 -0.00172 -0.00105
Sm1 0.02512 0.02535 0.00942
Sm2 0.00127 0.00054 -0.00098
Sm3 0.00171 0.00001 -0.00128
Sm4 0.03757 -0.02062 0.01119
Sm5 -0.00020 -0.00076 0.00160
Sm6 -0.00049 0.00053 0.00215
Sm7 0.00052 -0.00037 -0.00147
Sm8 -0.00038 0.00053 -0.00104
Au1 -0.00001 -0.00024 0.00013
Au2 0.00042 -0.00067 -0.00055
Au3 0.00067 -0.00033 -0.00025
Au4 0.00006 0.00021 -0.00008
Au5 -0.00036 0.00073 0.00050
Au6 -0.00058 0.00043 -0.00011

Br16 moved by -0.01500 -0.00013 0.00021; energy -197947.888111
Br1 -0.00390 -0.00098 -0.00459
Br2 -0.00045 0.00084 -0.00347
Br3 -0.00128 0.00073 0.00012
Br4 0.00121 -0.00076 -0.00008
Br5 -0.00230 -0.00098 -0.00196
Br6 0.00044 -0.00009 -0.00026
Br7 -0.00001 -0.00023 0.00086
Br8 -0.00003 0.00020 -0.00051
Br9 0.00027 0.00024 0.00053
Br10 -0.00054 -0.00196 0.00148
Br11 -0.00241 0.00267 0.00403
Br12 -0.00014 0.00009 0.00017
Br13 -0.00131 0.00072 0.00212
Br14 0.00027 -0.00016 0.00003
Br15 -0.00023 0.00012 0.00006
Br16 0.07959 0.00266 0.01482
Br17 0.00203 -0.00008 -0.00008
Br18 0.00188 0.00183 0.00238
Br19 -0.01226 -0.00147 0.00168
Br20 0.00034 0.00048 0.00014
Br21 -0.00023 -0.00019 0.00042
Br22 0.00249 0.00210 0.00057
Sm1 -0.02442 -0.02424 -0.00770
Sm2 -0.00164 -0.00063 -0.00048
Sm3 -0.00103 0.00015 -0.00083
Sm4 -0.03678 0.01899 -0.00859
Sm5 0.00094 -0.00030 0.00022
Sm6 -0.00054 0.00024 0.00035
Sm7 0.00055 -0.00040 -0.00102
Sm8 -0.00032 0.00055 -0.00079
Au1 0.00001 -0.00021 0.00012
Au2 0.00033 -0.00067 -0.00037
Au3 0.00047 -0.00049 0.00036
Au4 -0.00006 0.00024 -0.00017
Au5 -0.00039 0.00061 0.00042
Au6 -0.00057 0.00038 -0.00001

Br16 moved by -0.00238 0.01481 0.00007; energy -197947.888208
Br1 -0.00002 -0.00278 -0.00004
Br2 -0.00121 0.00559 0.00003
Br3 -0.00121 0.00078 0.00019
Br4 0.00123 -0.00060 -0.00019
Br5 0.00035 0.00042 0.00122
Br6 0.00041 -0.00013 -0.00028
Br7 0.00005 -0.00012 0.00098
Br8 0.00001 0.00032 -0.00072
Br9 0.00022 0.00025 0.00068
Br10 0.00361 0.00452 -0.00721
Br11 -0.00505 0.00329 0.00619
Br12 -0.00019 0.00004 0.00034
Br13 -0.00067 0.00582 -0.00037
Br14 -0.00014 0.00002 0.00015
Br15 -0.00022 0.00006 -0.00054
Br16 0.00931 -0.06581 -0.00249
Br17 -0.00088 0.00410 -0.00750
Br18 0.00030 0.00416 0.00774
Br19 -0.00033 -0.00285 -0.00032
Br20 -0.00017 0.00048 0.00040
Br21 -0.00024 -0.00016 0.00100
Br22 -0.00136 0.01000 -0.00022
Sm1 0.01637 0.02015 0.00731
Sm2 0.00019 -0.00252 -0.00073
Sm3 0.00001 0.00206 -0.00106
Sm4 -0.02036 0.01319 -0.00473
Sm5 0.00058 -0.00275 0.00081
Sm6 -0.00085 0.00230 0.00143
Sm7 0.00053 -0.00022 -0.00101
Sm8 -0.00035 0.00044 -0.00111
Au1 -0.00002 -0.00019 0.00016
Au2 0.00045 -0.00065 -0.00051
Au3 0.00060 -0.00037 0.00005
Au4 -0.00016 0.00012 -0.00007
Au5 -0.00025 0.00065 0.00051
Au6 -0.00055 0.00041 -0.00007

Br16 moved by 0.00238 -0.01481 -0.00007; energy -197947.888218
Br1 -0.00080 0.00271 0.00011
Br2 0.00043 -0.00545 -0.00017
Br3 -0.00125 0.00078 0.00024
Br4 0.00123 -0.00096 -0.00024
Br5 -0.00120 -0.00017 -0.00077
Br6 0.00044 -0.00010 -0.00017
Br7 -0.00003 -0.00037 0.00076
Br8 -0.00002 0.00017 -0.00102
Br9 0.00022 0.00023 0.00070
Br10 -0.00400 -0.00497 0.00573
Br11 0.00553 -0.00348 -0.00695
Br12 -0.00022 0.00012 0.00033
Br13 0.00115 -0.00556 -0.00027
Br14 -0.00024 -0.00040 0.00034
Br15 -0.00024 0.00011 0.00084
Br16 -0.01180 0.06477 0.00101
Br17 0.00166 -0.00406 0.00750
Br18 0.00046 -0.00427 -0.00745
Br19 0.00072 0.00267 0.00003
Br20 0.00005 0.00013 0.00024
Br21 -0.00023 -0.00010 -0.00041
Br22 0.00177 -0.00962 -0.00026
Sm1 -0.01489 -0.01873 -0.00541
Sm2 -0.00056 0.00245 -0.00073
Sm3 0.00066 -0.00190 -0.00103
Sm4 0.02113 -0.01426 0.00725
Sm5 0.00012 0.00166 0.00102
Sm6 -0.00022 -0.00152 0.00103
Sm7 0.00053 -0.00055 -0.00148
Sm8 -0.00036 0.00064 -0.00072
Au1 0.00002 -0.00026 0.00009
Au2 0.00030 -0.00069 -0.00040
Au3 0.00055 -0.00044 0.00005
Au4 0.00016 0.00033 -0.00018
Au5 -0.00050 0.00069 0.00041
Au6 -0.00060 0.00040 -0.00004

Br16 moved by -0.00235 -0.00247 0.01461; energy -197947.888432
Br1 0.00360 0.00090 0.00293
Br2 -0.00049 -0.00070 -0.00151
Br3 -0.00124 0.00073 0.00060
Br4 0.00124 -0.00090 0.00026
Br5 0.00108 0.00118 0.00218
Br6 0.00036 -0.00018 0.00008
Br7 0.00010 -0.00023 0.00121
Br8 -0.00027 0.00038 -0.00095
Br9 0.00010 0.00023 0.00147
Br10 -0.00438 -0.00655 0.00527
Br11 -0.00453 0.00392 0.00383
Br12 -0.00031 0.00005 0.00101
Br13 0.00163 -0.00043 -0.00195
Br14 0.00007 -0.00024 0.00041
Br15 -0.00042 0.00016 0.00098
Br16 -0.00251 0.00702 -0.03690
Br17 0.00249 -0.00610 0.00809
Br18 0.00048 0.00525 0.00633
Br19 -0.00332 -0.00031 -0.00065
Br20 0.00021 0.00042 0.00047
Br21 -0.00040 -0.00028 0.00093
Br22 0.00006 -0.00119 -0.00047
Sm1 0.00014 0.00103 0.00642
Sm2 -0.00146 0.00011 -0.00200
Sm3 0.00045 -0.00016 -0.00271
Sm4 0.00536 -0.00448 0.00845
Sm5 0.00162 -0.00016 0.00060
Sm6 0.00002 0.00024 0.00024
Sm7 0.00057 -0.00042 -0.00255
Sm8 -0.00027 0.00062 -0.00211
Au1 0.00002 -0.00022 0.00041
Au2 0.00040 -0.00062 -0.00031
Au3 0.00050 -0.00041 -0.00023
Au4 0.00004 0.00023 -0.00005
Au5 -0.00039 0.00063 0.00047
Au6 -0.00055 0.00048 -0.00027

Br16 moved by 0.00235 0.00247 -0.01461; energy -197947.888440
Br1 -0.00432 -0.00096 -0.00280
Br2 -0.00028 0.00085 0.00131
Br3 -0.00122 0.00083 -0.00018
Br4 0.00121 -0.00066 -0.00069
Br5 -0.00199 -0.00099 -0.00178
Br6 0.00050 -0.00005 -0.00053
Br7 -0.00009 -0.00027 0.00053
Br8 0.00026 0.00011 -0.00078
Br9 0.00035 0.00026 -0.00010
Br10 0.00405 0.00628 -0.00681
Br11 0.00504 -0.00420 -0.00458
Br12 -0.00009 0.00011 -0.00035
Br13 -0.00117 0.00068 0.00138
Br14 -0.00045 -0.00013 0.00008
Br15 -0.00003 0.00001 -0.00069
Br16 0.00267 -0.00749 0.03634
Br17 -0.00165 0.00596 -0.00795
Br18 0.00027 -0.00525 -0.00601
Br19 0.00377 0.00014 0.00039
Br20 -0.00032 0.00020 0.00017
Br21 -0.00007 0.00002 -0.00035
Br22 0.00033 0.00157 -0.00001
Sm1 0.00006 -0.00114 -0.00507
Sm2 0.00105 -0.00019 0.00055
Sm3 0.00023 0.00032 0.00064
Sm4 -0.00616 0.00438 -0.00647
Sm5 -0.00093 -0.00092 0.00122
Sm6 -0.00108 0.00053 0.00223
Sm7 0.00050 -0.00035 0.00007
Sm8 -0.00043 0.00045 0.00029
Au1 -0.00002 -0.00023 -0.00016
Au2 0.00035 -0.00072 -0.00060
Au3 0.00065 -0.00040 0.00034
Au4 -0.00004 0.00021 -0.00020
Au5 -0.00036 0.00071 0.00045
Au6 -0.00060 0.00033 0.00016

Sm1 moved by 0.01500 0.00013 -0.00021; energy -197947.887959
Br1 0.00991 -0.00243 0.00436
Br2 0.00711 0.00271 0.00261
Br3 -0.00116 0.00078 0.00054
Br4 0.00135 -0.00085 0.00010
Br5 -0.00119 -0.00004 0.00176
Br6 0.00020 -0.00033 0.00006
Br7 0.00003 -0.00011 0.00122
Br8 -0.00012 0.00001 0.00001
Br9 0.00032 0.00036 0.00122
Br10 0.00408 -0.00021 0.00190
Br11 0.00352 0.00078 -0.00048
Br12 -0.00017 -0.00002 0.00080
Br13 0.01543 0.00861 -0.00608
Br14 0.00121 -0.00025 0.00060
Br15 -0.00035 0.00012 0.00084
Br16 0.02471 0.01913 0.00688
Br17 0.00282 0.00101 0.00144
Br18 0.01352 0.00125 -0.00318
Br19 0.02119 -0.00623 -0.00615
Br20 0.00137 0.00090 -0.00061
Br21 -0.00032 -0.00024 0.00317
Br22 0.03853 -0.01449 0.00859
Sm1 -0.10007 0.00423 0.00129
Sm2 -0.00473 -0.00563 -0.00345
Sm3 -0.00706 0.00384 -0.00220
Sm4 -0.02683 -0.01288 -0.00167
Sm5 -0.00105 -0.00142 -0.00305
Sm6 -0.00293 0.00073 -0.00631
Sm7 0.00034 -0.00042 -0.00217
Sm8 -0.00057 0.00053 -0.00237
Au1 -0.00008 -0.00030 0.00026
Au2 0.00038 -0.00054 -0.00020
Au3 0.00090 -0.00011 -0.00034
Au4 0.00010 0.00041 0.00014
Au5 0.00002 0.00064 0.00073
Au6 -0.00042 0.00047 -0.00024

Sm1 moved by -0.01500 -0.00013 0.00021; energy -197947.887949
Br1 -0.01056 0.00210 -0.00404
Br2 -0.00789 -0.00253 -0.00277
Br3 -0.00130 0.00078 -0.00011
Br4 0.00111 -0.00071 -0.00053
Br5 0.00034 0.00027 -0.00132
Br6 0.00065 0.00010 -0.00051
Br7 -0.00002 -0.00038 0.00052
Br8 0.00011 0.00048 -0.00173
Br9 0.00013 0.00013 0.00015
Br10 -0.00449 -0.00028 -0.00330
Br11 -0.00313 -0.00095 -0.00014
Br12 -0.00024 0.00019 -0.00013
Br13 -0.01471 -0.00785 0.00523
Br14 -0.00161 -0.00013 -0.00012
Br15 -0.00010 0.00004 -0.00056
Br16 -0.02488 -0.02058 -0.00774
Br17 -0.00205 -0.00095 -0.00157
Br18 -0.01324 -0.00147 0.00389
Br19 -0.01986 0.00532 0.00535
Br20 -0.00151 -0.00029 0.00126
Br21 -0.00014 -0.00002 -0.00257
Br22 -0.03969 0.01625 -0.00955
Sm1 0.10141 -0.00418 0.00079
Sm2 0.00439 0.00557 0.00199
Sm3 0.00778 -0.00369 0.00011
Sm4 0.02623 0.01275 0.00390
Sm5 0.00174 0.00032 0.00486
Sm6 0.00184 0.00007 0.00875
Sm7 0.00072 -0.00035 -0.00032
Sm8 -0.00013 0.00054 0.00053
Au1 0.00009 -0.00015 -0.00002
Au2 0.00037 -0.00080 -0.00071
Au3 0.00025 -0.00070 0.00046
Au4 -0.00010 0.00004 -0.00038
Au5 -0.00077 0.00070 0.00019
Au6 -0.00073 0.00035 0.00013

Sm1 moved by -0.00238 0.01481 0.00007; energy -197947.887689
Br1 -0.00861 0.00743 -0.00634
Br2 0.00554 0.01174 0.00819
Br3 -0.00142 0.00082 0.00022
Br4 0.00142 -0.00063 -0.00053
Br5 -0.00078 -0.00149 -0.00023
Br6 0.00039 -0.00024 -0.00016
Br7 -0.00001 -0.00016 0.00085
Br8 0.00018 0.00196 -0.00059
Br9 0.00006 0.00028 0.00059
Br10 -0.00090 0.00415 -0.00108
Br11 0.00086 -0.00368 -0.00044
Br12 -0.00005 0.00004 0.00054
Br13 0.01039 0.01283 -0.00381
Br14 -0.00047 0.00194 0.00029
Br15 -0.00021 -0.00045 0.00012
Br16 0.02011 0.01927 0.00733
Br17 0.00089 -0.00396 -0.00026
Br18 -0.00050 0.00613 0.00054
Br19 -0.01267 0.00823 0.00219
Br20 0.00031 -0.00218 0.00031
Br21 -0.00024 0.00041 0.00051
Br22 -0.02682 0.01442 -0.00763
Sm1 0.02170 -0.13427 -0.00142
Sm2 -0.00493 -0.00198 0.00474
Sm3 0.00499 0.00114 -0.00680
Sm4 -0.00951 0.05857 0.00136
Sm5 -0.00082 -0.00026 -0.00526
Sm6 0.00104 -0.00007 0.00977
Sm7 0.00063 -0.00055 -0.00127
Sm8 -0.00038 0.00065 -0.00100
Au1 -0.00007 -0.00012 -0.00023
Au2 0.00040 -0.00077 -0.00068
Au3 0.00069 -0.00051 0.00019
Au4 -0.00001 -0.00004 -0.00037
Au5 -0.00064 0.00092 0.00036
Au6 -0.00059 0.00042 -0.00001

Sm1 moved by 0.00238 -0.01481 -0.00007; energy -197947.887689
Br1 0.00823 -0.00813 0.00706
Br2 -0.00611 -0.01086 -0.00770
Br3 -0.00104 0.00074 0.00021
Br4 0.00104 -0.00093 0.00010
Br5 -0.00007 0.00172 0.00067
Br6 0.00046 0.00001 -0.00029
Br7 0.00003 -0.00033 0.00089
Br8 -0.00019 -0.00146 -0.00112
Br9 0.00039 0.00021 0.00078
Br10 0.00050 -0.00462 -0.00038
Br11 -0.00047 0.00352 -0.00018
Br12 -0.00036 0.00012 0.00012
Br13 -0.00939 -0.01171 0.00280
Br14 0.00010 -0.00231 0.00018
Br15 -0.00024 0.00061 0.00016
Br16 -0.02095 -0.02117 -0.00835
Br17 -0.00011 0.00403 0.00011
Br18 0.00127 -0.00627 -0.00029
Br19 0.01386 -0.00899 -0.00287
Br20 -0.00043 0.00279 0.00034
Br21 -0.00023 -0.00067 0.00012
Br22 0.02588 -0.01316 0.00679
Sm1 -0.02091 0.13433 0.00313
Sm2 0.00452 0.00183 -0.00618
Sm3 -0.00437 -0.00093 0.00471
Sm4 0.00889 -0.05868 0.00077
Sm5 0.00150 -0.00087 0.00705
Sm6 -0.00214 0.00087 -0.00732
Sm7 0.00043 -0.00021 -0.00121
Sm8 -0.00032 0.00043 -0.00084
Au1 0.00007 -0.00033 0.00047
Au2 0.00035 -0.00057 -0.00024
Au3 0.00045 -0.00030 -0.00007
Au4 0.00000 0.00048 0.00012
Au5 -0.00010 0.00041 0.00056
Au6 -0.00056 0.00039 -0.00010

Sm1 moved by -0.00235 -0.00247 0.01461; energy -197947.888027
Br1 0.00751 -0.00733 0.01993
Br2 0.00369 0.00748 0.01885
Br3 -0.00123 0.00092 -0.00155
Br4 0.00132 0.00008 -0.00245
Br5 0.00040 0.00077 0.00015
Br6 0.00079 0.00074 -0.00222
Br7 -0.00046 -0.00064 -0.00112
Br8 0.00015 -0.00008 -0.00251
Br9 0.00099 0.00004 -0.00365
Br10 0.00634 -0.00059 0.00346
Br11 -0.00101 0.00064 0.00045
Br12 0.00057 0.00046 -0.00410
Br13 -0.01292 -0.01039 0.01364
Br14 -0.00058 -0.00056 -0.00148
Br15 0.00068 0.00023 -0.00257
Br16 0.00056 0.00032 0.00543
Br17 0.00128 0.00073 0.00161
Br18 -0.01066 -0.00279 0.00661
Br19 -0.01158 0.00364 0.01200
Br20 -0.00065 0.00057 -0.00082
Br21 0.00055 0.00009 -0.00496
Br22 0.00727 -0.00397 0.00711
Sm1 0.01386 0.01942 -0.08862
Sm2 -0.00109 0.00625 0.01038
Sm3 0.00022 -0.00626 0.01163
Sm4 0.00302 -0.00755 -0.02288
Sm5 -0.00261 -0.00712 0.00802
Sm6 -0.00504 0.00581 0.00744
Sm7 -0.00021 0.00023 0.00618
Sm8 -0.00084 -0.00014 0.00644
Au1 0.00001 0.00008 -0.00077
Au2 0.00052 -0.00090 -0.00142
Au3 0.00045 -0.00080 0.00036
Au4 -0.00035 0.00023 -0.00061
Au5 -0.00004 0.00053 0.00095
Au6 -0.00091 -0.00015 0.00107

Sm1 moved by 0.00235 0.00247 -0.01461; energy -197947.888009
Br1 -0.00783 0.00656 -0.01912
Br2 -0.00433 -0.00683 -0.01864
Br3 -0.00123 0.00064 0.00198
Br4 0.00114 -0.00164 0.00202
Br5 -0.00125 -0.00053 0.00026
Br6 0.00006 -0.00097 0.00177
Br7 0.00047 0.00014 0.00286
Br8 -0.00018 0.00057 0.00076
Br9 -0.00054 0.00045 0.00502
Br10 -0.00698 0.00012 -0.00604
Br11 0.00142 -0.00081 -0.00115
Br12 -0.00098 -0.00030 0.00476
Br13 0.01385 0.01135 -0.01452
Br14 0.00020 0.00018 0.00197
Br15 -0.00113 -0.00006 0.00287
Br16 -0.00034 -0.00087 -0.00602
Br17 -0.00050 -0.00066 -0.00170
Br18 0.01060 0.00249 -0.00553
Br19 0.01232 -0.00407 -0.01241
Br20 0.00052 0.00004 0.00148
Br21 -0.00102 -0.00036 0.00557
Br22 -0.00688 0.00438 -0.00750
Sm1 -0.01386 -0.01949 0.08956
Sm2 0.00072 -0.00625 -0.01182
Sm3 0.00047 0.00636 -0.01369
Sm4 -0.00383 0.00736 0.02491
Sm5 0.00334 0.00612 -0.00621
Sm6 0.00404 -0.00511 -0.00494
Sm7 0.00128 -0.00101 -0.00867
Sm8 0.00014 0.00122 -0.00827
Au1 -0.00001 -0.00052 0.00101
Au2 0.00023 -0.00044 0.00050
Au3 0.00069 -0.00002 -0.00023
Au4 0.00035 0.00022 0.00035
Au5 -0.00072 0.00081 -0.00003
Au6 -0.00024 0.00096 -0.00118

Sm3 moved by 0.01500 0.00013 -0.00021; energy -197947.887982
Br1 0.01260 0.00120 -0.00317
Br2 0.00209 0.00097 0.00139
Br3 -0.00107 0.00083 0.00042
Br4 0.00122 -0.00086 0.00010
Br5 -0.00057 0.00007 0.00054
Br6 0.00007 -0.00061 0.00030
Br7 -0.00019 -0.00002 0.00251
Br8 0.00000 0.00015 -0.00065
Br9 0.00320 0.00146 0.00047
Br10 -0.00015 -0.00029 -0.00022
Br11 0.00027 0.00000 0.00018
Br12 0.00444 0.00022 0.00350
Br13 0.00009 0.00018 0.00040
Br14 0.02599 0.02019 0.00722
Br15 0.01291 0.00646 -0.00358
Br16 0.00144 -0.00039 0.00002
Br17 0.00789 0.00234 0.00229
Br18 0.01078 -0.00263 0.00487
Br19 0.00019 -0.00021 0.00259
Br20 0.03778 -0.01524 0.00976
Br21 0.01911 -0.00511 -0.00549
Br22 0.00159 0.00083 -0.00122
Sm1 -0.00724 0.00369 -0.00022
Sm2 -0.02675 -0.01311 -0.00346
Sm3 -0.09762 0.00564 -0.00457
Sm4 -0.00470 -0.00550 -0.00162
Sm5 0.00020 -0.00041 0.00015
Sm6 -0.00088 0.00017 -0.00034
Sm7 -0.00107 -0.00178 -0.00609
Sm8 -0.00227 0.00131 -0.00640
Au1 0.00019 -0.00004 0.00032
Au2 0.00057 -0.00066 -0.00021
Au3 0.00069 -0.00029 -0.00006
Au4 -0.00008 0.00019 -0.00010
Au5 -0.00042 0.00070 0.00070
Au6 -0.00028 0.00054 -0.00031

Sm3 moved by -0.01500 -0.00013 0.00021; energy -197947.887976
Br1 -0.01290 -0.00120 0.00276
Br2 -0.00284 -0.00082 -0.00153
Br3 -0.00139 0.00074 0.00001
Br4 0.00123 -0.00071 -0.00053
Br5 -0.00028 0.00017 -0.00009
Br6 0.00078 0.00039 -0.00075
Br7 0.00020 -0.00048 -0.00076
Br8 -0.00001 0.00034 -0.00109
Br9 -0.00274 -0.00098 0.00085
Br10 -0.00029 -0.00020 -0.00116
Br11 0.00014 -0.00016 -0.00086
Br12 -0.00490 -0.00005 -0.00283
Br13 0.00038 0.00009 -0.00098
Br14 -0.02603 -0.01966 -0.00652
Br15 -0.01357 -0.00672 0.00407
Br16 -0.00131 -0.00021 -0.00065
Br17 -0.00709 -0.00231 -0.00241
Br18 -0.01012 0.00274 -0.00490
Br19 0.00026 0.00005 -0.00289
Br20 -0.03647 0.01451 -0.00866
Br21 -0.02041 0.00558 0.00657
Br22 -0.00118 -0.00046 0.00072
Sm1 0.00758 -0.00360 0.00167
Sm2 0.02630 0.01299 0.00188
Sm3 0.09731 -0.00559 0.00195
Sm4 0.00398 0.00531 0.00373
Sm5 0.00050 -0.00067 0.00168
Sm6 -0.00019 0.00060 0.00283
Sm7 0.00214 0.00104 0.00360
Sm8 0.00160 -0.00026 0.00462
Au1 -0.00020 -0.00041 -0.00007
Au2 0.00018 -0.00068 -0.00070
Au3 0.00045 -0.00053 0.00017
Au4 0.00008 0.00026 -0.00015
Au5 -0.00033 0.00064 0.00021
Au6 -0.00087 0.00027 0.00021

Sm3 moved by -0.00238 0.01481 0.00007; energy -197947.887715
Br1 -0.00112 0.00610 -0.00029
Br2 0.00008 -0.00386 -0.00010
Br3 -0.00144 0.00082 0.00059
Br4 0.00140 -0.00075 -0.00023
Br5 -0.00040 0.00019 0.00024
Br6 0.00081 0.00118 0.00013
Br7 -0.00013 -0.00224 0.00065
Br8 -0.00002 0.00014 -0.00094
Br9 0.00058 -0.00303 0.00085
Br10 -0.00006 -0.00030 -0.00061
Br11 0.00004 -0.00006 -0.00056
Br12 -0.00088 0.00510 0.00069
Br13 0.00025 -0.00048 -0.00038
Br14 0.02055 0.02009 0.00725
Br15 0.00776 0.00906 -0.00105
Br16 -0.00025 0.00168 -0.00030
Br17 0.00600 0.01022 0.00668
Br18 -0.00891 0.00912 -0.00795
Br19 0.00021 0.00037 -0.00027
Br20 -0.02504 0.01280 -0.00682
Br21 -0.01311 0.00895 0.00348
Br22 0.00057 -0.00244 -0.00032
Sm1 0.00501 0.00107 -0.00464
Sm2 -0.00919 0.05864 -0.00050
Sm3 0.02229 -0.13064 -0.00087
Sm4 -0.00489 -0.00135 0.00677
Sm5 0.00039 -0.00062 0.00098
Sm6 -0.00057 0.00047 0.00134
Sm7 -0.00098 -0.00038 -0.00965
Sm8 0.00089 -0.00011 0.00518
Au1 0.00012 0.00009 0.00028
Au2 0.00053 -0.00085 -0.00033
Au3 0.00058 -0.00046 0.00000
Au4 0.00008 0.00012 0.00023
Au5 -0.00042 0.00079 0.00064
Au6 -0.00073 0.00057 -0.00019

Sm3 moved by 0.00238 -0.01481 -0.00007; energy -197947.887715
Br1 0.00034 -0.00618 0.00033
Br2 -0.00084 0.00400 -0.00003
Br3 -0.00102 0.00075 -0.00015
Br4 0.00106 -0.00082 -0.00020
Br5 -0.00046 0.00004 0.00021
Br6 0.00004 -0.00141 -0.00061
Br7 0.00014 0.00174 0.00109
Br8 0.00001 0.00036 -0.00079
Br9 -0.00012 0.00352 0.00048
Br10 -0.00039 -0.00019 -0.00077
Br11 0.00036 -0.00010 -0.00011
Br12 0.00040 -0.00494 0.00004
Br13 0.00021 0.00075 -0.00020
Br14 -0.01998 -0.01920 -0.00643
Br15 -0.00866 -0.00968 0.00167
Br16 0.00035 -0.00229 -0.00033
Br17 -0.00540 -0.01087 -0.00742
Br18 0.00926 -0.00861 0.00747
Br19 0.00024 -0.00054 -0.00006
Br20 0.02622 -0.01309 0.00782
Br21 0.01190 -0.00858 -0.00248
Br22 -0.00018 0.00281 -0.00018
Sm1 -0.00459 -0.00103 0.00609
Sm2 0.00874 -0.05869 -0.00099
Sm3 -0.02203 0.13063 -0.00135
Sm4 0.00424 0.00124 -0.00468
Sm5 0.00032 -0.00046 0.00085
Sm6 -0.00049 0.00031 0.00116
Sm7 0.00206 -0.00034 0.00719
Sm8 -0.00155 0.00115 -0.00698
Au1 -0.00013 -0.00055 -0.00003
Au2 0.00022 -0.00049 -0.00059
Au3 0.00057 -0.00035 0.00011
Au4 -0.00009 0.00033 -0.00048
Au5 -0.00033 0.00055 0.00028
Au6 -0.00042 0.00024 0.00008

Sm3 moved by -0.00235 -0.00247 0.01461; energy -197947.887981
Br1 -0.00954 -0.00247 0.00459
Br2 0.00056 0.00076 0.00158
Br3 -0.00100 0.00038 -0.00224
Br4 0.00123 -0.00056 -0.00181
Br5 0.00010 0.00047 -0.00149
Br6 0.00131 0.00059 -0.00141
Br7 0.00035 -0.00005 0.00042
Br8 -0.00082 -0.00010 -0.00343
Br9 -0.00068 0.00010 0.00122
Br10 0.00042 -0.00012 -0.00508
Br11 0.00103 0.00014 -0.00477
Br12 0.00718 0.00122 0.01233
Br13 0.00127 0.00053 -0.00291
Br14 -0.00044 -0.00044 0.00554
Br15 -0.01131 -0.00857 0.01190
Br16 -0.00039 -0.00065 -0.00210
Br17 0.00404 0.00575 0.01754
Br18 0.00869 -0.00738 0.02040
Br19 0.00087 -0.00008 -0.00545
Br20 0.00717 -0.00351 0.00808
Br21 -0.01203 0.00338 0.01336
Br22 -0.00031 0.00047 -0.00147
Sm1 -0.00016 -0.00663 0.01327
Sm2 0.00314 -0.00742 -0.02460
Sm3 0.01014 0.02059 -0.09342
Sm4 -0.00128 0.00627 0.01220
Sm5 -0.00052 -0.00077 0.00739
Sm6 -0.00064 0.00011 0.00965
Sm7 -0.00198 -0.00677 0.00709
Sm8 -0.00554 0.00541 0.00487
Au1 0.00061 0.00025 -0.00017
Au2 -0.00011 -0.00069 -0.00131
Au3 0.00014 -0.00098 0.00133
Au4 0.00008 0.00044 -0.00162
Au5 -0.00072 0.00050 -0.00037
Au6 -0.00087 -0.00014 0.00090

Sm3 moved by 0.00235 0.00247 -0.01461; energy -197947.888013
Br1 0.00954 0.00254 -0.00536
Br2 -0.00132 -0.00062 -0.00177
Br3 -0.00145 0.00119 0.00267
Br4 0.00123 -0.00101 0.00138
Br5 -0.00095 -0.00024 0.00194
Br6 -0.00045 -0.00082 0.00096
Br7 -0.00032 -0.00044 0.00136
Br8 0.00080 0.00059 0.00169
Br9 0.00113 0.00039 0.00019
Br10 -0.00087 -0.00037 0.00371
Br11 -0.00062 -0.00030 0.00411
Br12 -0.00738 -0.00099 -0.01013
Br13 -0.00080 -0.00026 0.00232
Br14 -0.00004 0.00001 -0.00511
Br15 0.01050 0.00817 -0.01137
Br16 0.00050 0.00005 0.00147
Br17 -0.00337 -0.00617 -0.01803
Br18 -0.00843 0.00798 -0.02098
Br19 -0.00042 -0.00009 0.00514
Br20 -0.00727 0.00406 -0.00753
Br21 0.01128 -0.00337 -0.01266
Br22 0.00070 -0.00010 0.00095
Sm1 0.00053 0.00678 -0.01185
Sm2 -0.00340 0.00736 0.02322
Sm3 -0.00914 -0.02046 0.09155
Sm4 0.00059 -0.00650 -0.01011
Sm5 0.00122 -0.00031 -0.00556
Sm6 -0.00043 0.00066 -0.00716
Sm7 0.00301 0.00591 -0.00957
Sm8 0.00478 -0.00427 -0.00670
Au1 -0.00061 -0.00070 0.00042
Au2 0.00086 -0.00065 0.00040
Au3 0.00101 0.00017 -0.00121
Au4 -0.00008 0.00001 0.00136
Au5 -0.00004 0.00084 0.00129
Au6 -0.00028 0.00095 -0.00102

Sm5 moved by 0.01500 0.00013 -0.00021; energy -197947.887863
Br1 -0.00024 0.00007 0.00006
Br2 0.00003 0.00006 -0.00048
Br3 0.01562 0.00499 -0.00934
Br4 0.03339 0.00335 0.01031
Br5 0.01710 0.01236 0.01018
Br6 0.00050 -0.00106 -0.00100
Br7 -0.00005 0.00024 -0.00066
Br8 0.03535 -0.01140 0.01131
Br9 0.00079 0.00010 0.00136
Br10 0.01401 0.00797 -0.00842
Br11 0.01938 -0.00619 -0.00938
Br12 0.00021 0.00049 0.00164
Br13 0.00438 -0.00006 0.00059
Br14 -0.00020 -0.00022 0.00034
Br15 -0.00003 0.00009 0.00036
Br16 -0.00051 -0.00019 0.00093
Br17 0.00031 0.00000 0.00035
Br18 0.00037 -0.00006 0.00047
Br19 0.00296 0.00087 -0.00022
Br20 -0.00008 0.00031 0.00042
Br21 -0.00019 -0.00019 0.00044
Br22 -0.00009 -0.00017 0.00036
Sm1 -0.00119 -0.00122 -0.00293
Sm2 -0.00039 -0.00010 -0.00140
Sm3 0.00019 0.00009 -0.00206
Sm4 -0.00226 0.00076 -0.00443
Sm5 -0.11309 -0.00004 0.00162
Sm6 -0.01858 -0.00976 0.00312
Sm7 -0.00197 -0.00270 -0.00118
Sm8 -0.00956 0.00013 0.00315
Au1 0.00224 -0.00375 -0.00249
Au2 -0.00066 0.00062 -0.00051
Au3 0.00282 0.00159 -0.00265
Au4 0.00097 -0.00067 -0.00093
Au5 -0.00137 0.00289 0.00074
Au6 -0.00014 0.00082 0.00032

Sm5 moved by -0.01500 -0.00013 0.00021; energy -197947.887852
Br1 -0.00053 -0.00014 0.00004
Br2 -0.00081 0.00008 0.00033
Br3 -0.01774 -0.00327 0.00920
Br4 -0.03249 -0.00509 -0.01180
Br5 -0.01756 -0.01141 -0.00947
Br6 0.00035 0.00085 0.00055
Br7 0.00007 -0.00075 0.00240
Br8 -0.03385 0.01072 -0.01251
Br9 -0.00034 0.00038 0.00002
Br10 -0.01465 -0.00886 0.00732
Br11 -0.01962 0.00667 0.00928
Br12 -0.00061 -0.00032 -0.00097
Br13 -0.00393 0.00032 -0.00102
Br14 -0.00018 -0.00015 0.00014
Br15 -0.00042 0.00008 -0.00007
Br16 0.00062 -0.00042 -0.00156
Br17 0.00047 0.00007 -0.00046
Br18 0.00039 -0.00008 -0.00030
Br19 -0.00251 -0.00104 -0.00011
Br20 -0.00003 0.00030 0.00022
Br21 -0.00028 -0.00008 0.00015
Br22 0.00046 0.00055 -0.00085
Sm1 0.00159 0.00135 0.00440
Sm2 0.00002 0.00002 -0.00007
Sm3 0.00049 0.00007 -0.00004
Sm4 0.00161 -0.00095 0.00658
Sm5 0.11393 -0.00075 0.00035
Sm6 0.01745 0.01049 -0.00073
Sm7 0.00303 0.00193 -0.00132
Sm8 0.00889 0.00096 -0.00499
Au1 -0.00221 0.00322 0.00261
Au2 0.00140 -0.00194 -0.00044
Au3 -0.00166 -0.00238 0.00276
Au4 -0.00102 0.00119 0.00064
Au5 0.00065 -0.00158 0.00015
Au6 -0.00098 -0.00001 -0.00042

Sm5 moved by -0.00238 0.01481 0.00007; energy -197947.887927
Br1 -0.00043 -0.00044 0.00020
Br2 -0.00043 0.00043 0.00011
Br3 -0.00080 0.00200 -0.00038
Br4 -0.00100 0.00020 -0.00044
Br5 0.01243 0.01754 0.01190
Br6 -0.00070 -0.00019 0.00010
Br7 0.00073 0.00022 0.00279
Br8 -0.02412 0.01493 -0.01097
Br9 0.00024 0.00012 0.00132
Br10 0.01000 0.01417 -0.00767
Br11 -0.01341 0.00904 0.00639
Br12 -0.00013 0.00007 -0.00039
Br13 -0.00081 0.00459 -0.00018
Br14 -0.00011 -0.00001 0.00029
Br15 -0.00030 0.00015 0.00011
Br16 -0.00006 -0.00256 -0.00054
Br17 0.00056 0.00007 0.00010
Br18 0.00018 -0.00012 0.00023
Br19 0.00051 -0.00304 0.00003
Br20 -0.00006 0.00020 0.00037
Br21 -0.00034 -0.00012 0.00052
Br22 0.00030 0.00213 -0.00007
Sm1 -0.00055 0.00042 -0.00550
Sm2 -0.00018 0.00008 -0.00128
Sm3 0.00048 0.00002 -0.00109
Sm4 0.00081 -0.00073 0.00692
Sm5 0.01911 -0.10180 -0.00627
Sm6 -0.00520 0.03716 0.00296
Sm7 0.00104 0.00500 -0.00116
Sm8 0.00077 -0.00483 -0.00140
Au1 -0.00647 0.00467 0.00453
Au2 0.00455 -0.00001 0.00100
Au3 0.00281 0.00121 -0.00395
Au4 -0.00259 -0.00237 0.00377
Au5 0.00381 0.00240 -0.00106
Au6 -0.00063 -0.00059 -0.00126

Sm5 moved by 0.00238 -0.01481 -0.00007; energy -197947.887942
Br1 -0.00035 0.00037 -0.00010
Br2 -0.00035 -0.00029 -0.00027
Br3 -0.00178 -0.00046 0.00075
Br4 0.00355 -0.00174 -0.00009
Br5 -0.01257 -0.01637 -0.01106
Br6 0.00157 -0.00005 -0.00056
Br7 -0.00069 -0.00069 -0.00103
Br8 0.02533 -0.01520 0.00959
Br9 0.00021 0.00038 0.00006
Br10 -0.01098 -0.01538 0.00680
Br11 0.01316 -0.00865 -0.00655
Br12 -0.00028 0.00009 0.00106
Br13 0.00125 -0.00434 -0.00038
Br14 -0.00027 -0.00036 0.00019
Br15 -0.00015 0.00001 0.00018
Br16 0.00017 0.00195 -0.00008
Br17 0.00022 -0.00001 -0.00021
Br18 0.00058 -0.00002 -0.00006
Br19 -0.00006 0.00288 -0.00034
Br20 -0.00005 0.00041 0.00027
Br21 -0.00013 -0.00014 0.00007
Br22 0.00007 -0.00177 -0.00044
Sm1 0.00095 -0.00032 0.00699
Sm2 -0.00020 -0.00016 -0.00018
Sm3 0.00019 0.00014 -0.00100
Sm4 -0.00147 0.00056 -0.00479
Sm5 -0.01926 0.10110 0.00682
Sm6 0.00415 -0.03650 -0.00042
Sm7 0.00002 -0.00578 -0.00140
Sm8 -0.00147 0.00589 -0.00037
Au1 0.00667 -0.00537 -0.00460
Au2 -0.00375 -0.00132 -0.00192
Au3 -0.00166 -0.00202 0.00405
Au4 0.00249 0.00286 -0.00405
Au5 -0.00462 -0.00111 0.00192
Au6 -0.00050 0.00141 0.00115

Sm5 moved by -0.00235 -0.00247 0.01461; energy -197947.888169
Br1 -0.00031 0.00000 -0.00210
Br2 0.00140 0.00039 -0.00446
Br3 -0.01873 -0.00422 0.01728
Br4 0.01223 0.00181 0.00952
Br5 -0.00162 0.00047 0.00679
Br6 0.00014 -0.00103 -0.00103
Br7 -0.00052 0.00073 0.00000
Br8 0.00620 -0.00332 0.00680
Br9 0.00046 0.00116 -0.00246
Br10 -0.01354 -0.01088 0.01617
Br11 -0.01168 0.00300 0.01268
Br12 0.00039 -0.00064 -0.00273
Br13 0.00493 -0.00030 -0.00269
Br14 -0.00040 -0.00003 -0.00093
Br15 0.00025 0.00006 -0.00240
Br16 0.00085 0.00005 -0.00069
Br17 0.00084 -0.00004 -0.00281
Br18 0.00087 0.00018 -0.00264
Br19 -0.00070 0.00022 0.00082
Br20 -0.00019 0.00011 -0.00096
Br21 0.00034 0.00008 -0.00220
Br22 0.00077 0.00029 -0.00106
Sm1 -0.00316 -0.00651 0.00782
Sm2 -0.00146 -0.00037 0.00656
Sm3 -0.00031 0.00002 0.00548
Sm4 -0.00552 0.00500 0.00687
Sm5 0.01762 0.01023 -0.07023
Sm6 0.00441 -0.00377 -0.01797
Sm7 0.00132 -0.00117 0.00291
Sm8 0.00530 0.00159 0.01617
Au1 -0.00228 0.00491 0.00315
Au2 0.00006 -0.00290 -0.00020
Au3 0.00025 -0.00008 -0.00366
Au4 0.00040 0.00037 -0.00057
Au5 0.00071 0.00284 0.00155
Au6 0.00069 0.00176 0.00123

Sm5 moved by 0.00235 0.00247 -0.01461; energy -197947.888139
Br1 -0.00047 -0.00007 0.00221
Br2 -0.00217 -0.00025 0.00429
Br3 0.01733 0.00609 -0.01820
Br4 -0.00999 -0.00343 -0.00997
Br5 0.00072 -0.00027 -0.00639
Br6 0.00071 0.00080 0.00058
Br7 0.00053 -0.00124 0.00172
Br8 -0.00624 0.00381 -0.00860
Br9 -0.00001 -0.00067 0.00384
Br10 0.01256 0.00957 -0.01714
Br11 0.01175 -0.00281 -0.01315
Br12 -0.00079 0.00081 0.00340
Br13 -0.00437 0.00055 0.00271
Br14 0.00002 -0.00034 0.00142
Br15 -0.00070 0.00011 0.00268
Br16 -0.00073 -0.00066 0.00009
Br17 -0.00006 0.00010 0.00270
Br18 -0.00010 -0.00032 0.00282
Br19 0.00115 -0.00038 -0.00110
Br20 0.00007 0.00049 0.00160
Br21 -0.00081 -0.00035 0.00280
Br22 -0.00038 0.00008 0.00058
Sm1 0.00351 0.00651 -0.00634
Sm2 0.00108 0.00029 -0.00802
Sm3 0.00098 0.00014 -0.00759
Sm4 0.00479 -0.00510 -0.00478
Sm5 -0.01681 -0.01088 0.07270
Sm6 -0.00541 0.00452 0.02053
Sm7 -0.00026 0.00040 -0.00541
Sm8 -0.00612 -0.00051 -0.01833
Au1 0.00235 -0.00551 -0.00303
Au2 0.00070 0.00156 -0.00072
Au3 0.00090 -0.00074 0.00385
Au4 -0.00043 0.00011 0.00026
Au5 -0.00147 -0.00150 -0.00066
Au6 -0.00183 -0.00095 -0.00134

Sm6 moved by 0.01500 0.00013 -0.00021; energy -197947.888008
Br1 0.00016 0.00006 -0.00070
Br2 -0.00028 0.00012 -0.00006
Br3 0.00140 0.00014 0.00030
Br4 0.00351 -0.00054 -0.00042
Br5 0.02267 -0.01310 0.01076
Br6 -0.00071 -0.00003 -0.00125
Br7 -0.00031 -0.00047 -0.00050
Br8 0.02271 0.01876 0.00719
Br9 0.00079 0.00038 0.00296
Br10 0.02356 -0.01515 -0.01250
Br11 0.01264 0.01375 -0.00809
Br12 -0.00014 0.00027 0.00109
Br13 0.00238 0.00072 0.00011
Br14 -0.00025 -0.00018 0.00033
Br15 -0.00015 0.00008 0.00017
Br16 0.00007 -0.00061 0.00021
Br17 0.00041 0.00004 0.00025
Br18 0.00035 -0.00009 0.00037
Br19 0.00574 -0.00006 0.00362
Br20 -0.00007 0.00030 0.00037
Br21 -0.00010 -0.00004 0.00040
Br22 -0.00010 0.00032 0.00080
Sm1 -0.00214 0.00116 -0.00414
Sm2 -0.00039 0.00003 -0.00161
Sm3 0.00001 -0.00001 -0.00135
Sm4 -0.00191 -0.00172 -0.00222
Sm5 -0.01772 -0.00788 0.00203
Sm6 -0.09303 0.00423 -0.00089
Sm7 -0.00456 -0.00012 0.00073
Sm8 -0.00286 0.00069 -0.00055
Au1 0.00009 0.00412 -0.00477
Au2 0.00693 -0.00634 -0.01155
Au3 0.00101 -0.00002 -0.00475
Au4 0.00595 0.01018 0.01053
Au5 0.01245 -0.00990 0.01226
Au6 0.00187 0.00092 0.00089

Sm6 moved by -0.01500 -0.00013 0.00021; energy -197947.888024
Br1 -0.00095 -0.00013 0.00082
Br2 -0.00048 0.00002 -0.00012
Br3 -0.00384 0.00145 0.00017
Br4 -0.00106 -0.00098 0.00001
Br5 -0.02253 0.01233 -0.00997
Br6 0.00154 -0.00022 0.00082
Br7 0.00031 -0.00003 0.00221
Br8 -0.02237 -0.01746 -0.00881
Br9 -0.00035 0.00010 -0.00160
Br10 -0.02489 0.01563 0.01164
Br11 -0.01233 -0.01437 0.00759
Br12 -0.00027 -0.00009 -0.00043
Br13 -0.00191 -0.00046 -0.00074
Br14 -0.00013 -0.00019 0.00015
Br15 -0.00030 0.00009 0.00012
Br16 0.00003 0.00001 -0.00085
Br17 0.00037 0.00003 -0.00036
Br18 0.00041 -0.00005 -0.00020
Br19 -0.00534 -0.00011 -0.00388
Br20 -0.00004 0.00031 0.00027
Br21 -0.00037 -0.00022 0.00019
Br22 0.00047 0.00004 -0.00128
Sm1 0.00256 -0.00110 0.00564
Sm2 0.00000 -0.00012 0.00016
Sm3 0.00067 0.00018 -0.00075
Sm4 0.00126 0.00159 0.00433
Sm5 0.01838 0.00680 -0.00027
Sm6 0.09198 -0.00389 0.00334
Sm7 0.00565 -0.00066 -0.00325
Sm8 0.00217 0.00039 -0.00129
Au1 -0.00017 -0.00461 0.00497
Au2 -0.00620 0.00491 0.01035
Au3 0.00019 -0.00073 0.00487
Au4 -0.00594 -0.00990 -0.01100
Au5 -0.01350 0.01156 -0.01186
Au6 -0.00302 -0.00011 -0.00100

Sm6 moved by -0.00238 0.01481 0.00007; energy -197947.887731
Br1 -0.00033 0.00027 -0.00010
Br2 -0.00030 -0.00030 -0.00028
Br3 -0.00142 0.00279 0.00033
Br4 0.00120 0.00128 0.00016
Br5 -0.01427 0.01355 -0.00846
Br6 0.00134 -0.00042 0.00066
Br7 -0.00069 -0.00081 -0.00171
Br8 0.01922 0.02120 0.00787
Br9 -0.00004 0.00017 -0.00063
Br10 -0.01982 0.01622 0.00947
Br11 0.01168 0.01851 -0.00885
Br12 -0.00028 0.00031 0.00185
Br13 0.00086 -0.00254 -0.00057
Br14 -0.00026 -0.00046 0.00018
Br15 -0.00017 0.00014 0.00017
Br16 0.00018 0.00167 -0.00022
Br17 0.00022 0.00003 -0.00018
Br18 0.00059 -0.00007 -0.00002
Br19 -0.00058 0.00558 -0.00054
Br20 -0.00004 0.00047 0.00030
Br21 -0.00020 -0.00029 0.00012
Br22 0.00012 -0.00193 -0.00029
Sm1 0.00098 -0.00058 0.00709
Sm2 -0.00019 -0.00023 0.00004
Sm3 0.00017 0.00015 -0.00128
Sm4 -0.00158 -0.00004 -0.00509
Sm5 -0.00710 0.03588 0.00069
Sm6 0.01932 -0.12949 -0.00176
Sm7 0.00169 -0.00736 -0.00117
Sm8 -0.00229 0.00554 -0.00128
Au1 0.00743 0.00701 -0.01213
Au2 -0.00951 0.00164 0.01012
Au3 -0.00170 -0.00126 0.00457
Au4 0.01159 0.00839 0.00724
Au5 -0.01411 0.00365 -0.00698
Au6 -0.00170 0.00131 0.00069

Sm6 moved by 0.00238 -0.01481 -0.00007; energy -197947.887719
Br1 -0.00047 -0.00034 0.00023
Br2 -0.00046 0.00044 0.00009
Br3 -0.00101 -0.00118 0.00013
Br4 0.00124 -0.00283 -0.00055
Br5 0.01435 -0.01398 0.00913
Br6 -0.00049 0.00019 -0.00111
Br7 0.00070 0.00032 0.00342
Br8 -0.01834 -0.01962 -0.00941
Br9 0.00048 0.00031 0.00197
Br10 0.01836 -0.01599 -0.01034
Br11 -0.01193 -0.01966 0.00867
Br12 -0.00013 -0.00014 -0.00118
Br13 -0.00039 0.00281 -0.00005
Br14 -0.00012 0.00009 0.00030
Br15 -0.00028 0.00002 0.00012
Br16 -0.00007 -0.00229 -0.00045
Br17 0.00056 0.00004 0.00006
Br18 0.00018 -0.00007 0.00018
Br19 0.00099 -0.00574 0.00029
Br20 -0.00007 0.00014 0.00034
Br21 -0.00027 0.00003 0.00047
Br22 0.00026 0.00230 -0.00019
Sm1 -0.00055 0.00061 -0.00558
Sm2 -0.00019 0.00015 -0.00147
Sm3 0.00051 0.00002 -0.00082
Sm4 0.00093 -0.00006 0.00725
Sm5 0.00779 -0.03689 0.00097
Sm6 -0.02025 0.12992 0.00411
Sm7 -0.00061 0.00658 -0.00137
Sm8 0.00159 -0.00445 -0.00054
Au1 -0.00733 -0.00732 0.01198
Au2 0.01031 -0.00297 -0.01124
Au3 0.00283 0.00044 -0.00452
Au4 -0.01175 -0.00807 -0.00774
Au5 0.01314 -0.00230 0.00766
Au6 0.00051 -0.00048 -0.00080

Sm6 moved by -0.00235 -0.00247 0.01461; energy -197947.887787
Br1 0.00146 0.00025 -0.00450
Br2 -0.00031 0.00016 -0.00255
Br3 -0.00207 0.00105 0.00320
Br4 0.00098 -0.00182 0.00317
Br5 0.00003 -0.00360 0.00839
Br6 0.00176 0.00088 -0.00134
Br7 -0.00010 -0.00026 0.00139
Br8 -0.00204 -0.00440 0.00366
Br9 0.00038 -0.00013 -0.00296
Br10 -0.01167 0.00523 0.01401
Br11 -0.01215 -0.01441 0.01596
Br12 0.00040 0.00037 -0.00347
Br13 -0.00053 0.00011 0.00074
Br14 -0.00024 -0.00040 -0.00112
Br15 0.00034 0.00016 -0.00248
Br16 0.00090 -0.00023 -0.00123
Br17 0.00091 0.00034 -0.00304
Br18 0.00088 -0.00017 -0.00293
Br19 0.00881 0.00062 0.01832
Br20 -0.00030 0.00048 -0.00100
Br21 0.00035 0.00001 -0.00236
Br22 0.00095 0.00063 0.00000
Sm1 -0.00684 0.00719 0.00682
Sm2 -0.00095 -0.00022 0.00658
Sm3 -0.00100 -0.00009 0.00719
Sm4 -0.00441 -0.00888 0.00876
Sm5 0.00651 -0.00320 -0.01786
Sm6 0.00945 0.01831 -0.12276
Sm7 0.00332 0.00109 0.00726
Sm8 0.00055 -0.00019 0.00327
Au1 -0.00726 -0.01721 0.01614
Au2 -0.01380 0.01193 0.02280
Au3 0.00233 0.00176 -0.00434
Au4 0.01044 0.01316 0.01387
Au5 0.01471 -0.00828 0.01170
Au6 -0.00179 -0.00022 0.00072

Sm6 moved by 0.00235 0.00247 -0.01461; energy -197947.887745
Br1 -0.00225 -0.00032 0.00460
Br2 -0.00045 -0.00001 0.00236
Br3 -0.00036 0.00058 -0.00276
Br4 0.00146 0.00029 -0.00355
Br5 -0.00088 0.00384 -0.00799
Br6 -0.00093 -0.00111 0.00087
Br7 0.00008 -0.00024 0.00027
Br8 0.00198 0.00489 -0.00543
Br9 0.00007 0.00060 0.00426
Br10 0.01098 -0.00546 -0.01535
Br11 0.01217 0.01355 -0.01644
Br12 -0.00081 -0.00020 0.00411
Br13 0.00100 0.00016 -0.00132
Br14 -0.00014 0.00003 0.00160
Br15 -0.00079 0.00001 0.00276
Br16 -0.00078 -0.00037 0.00059
Br17 -0.00012 -0.00027 0.00292
Br18 -0.00012 0.00002 0.00309
Br19 -0.00801 -0.00073 -0.01697
Br20 0.00018 0.00013 0.00163
Br21 -0.00082 -0.00028 0.00294
Br22 -0.00056 -0.00026 -0.00046
Sm1 0.00714 -0.00702 -0.00532
Sm2 0.00056 0.00013 -0.00799
Sm3 0.00167 0.00025 -0.00926
Sm4 0.00369 0.00861 -0.00659
Sm5 -0.00572 0.00212 0.01975
Sm6 -0.01016 -0.01728 0.12631
Sm7 -0.00229 -0.00189 -0.00986
Sm8 -0.00126 0.00128 -0.00510
Au1 0.00747 0.01762 -0.01685
Au2 0.01521 -0.01388 -0.02488
Au3 -0.00115 -0.00259 0.00452
Au4 -0.01072 -0.01314 -0.01447
Au5 -0.01598 0.00988 -0.01114
Au6 0.00061 0.00104 -0.00086

Au1 moved by 0.01500 0.00013 -0.00021; energy -197947.887488
Br1 -0.00038 -0.00006 0.00005
Br2 -0.00037 0.00010 -0.00014
Br3 -0.00219 0.00445 0.00013
Br4 0.00368 -0.00136 -0.00058
Br5 0.00030 0.00089 -0.00023
Br6 0.00297 -0.00074 -0.00238
Br7 0.00006 -0.00057 0.00052
Br8 0.00459 0.00294 0.00734
Br9 0.00060 0.00045 0.00107
Br10 -0.00025 -0.00041 -0.00103
Br11 -0.00016 -0.00034 -0.00053
Br12 -0.00099 0.00055 -0.00286
Br13 0.00035 0.00014 -0.00057
Br14 -0.00018 0.00008 0.00015
Br15 -0.00025 -0.00019 0.00040
Br16 0.00005 -0.00033 -0.00031
Br17 0.00039 -0.00003 -0.00006
Br18 0.00035 -0.00002 0.00009
Br19 0.00024 0.00004 -0.00009
Br20 0.00000 0.00015 0.00034
Br21 -0.00035 0.00007 0.00045
Br22 0.00023 0.00027 -0.00020
Sm1 0.00010 -0.00003 0.00073
Sm2 -0.00010 -0.00003 -0.00107
Sm3 0.00053 0.00024 -0.00036
Sm4 -0.00042 -0.00002 0.00116
Sm5 0.00253 -0.00675 -0.00209
Sm6 -0.00046 0.00807 -0.00533
Sm7 0.00645 0.01214 0.01246
Sm8 0.00061 -0.00192 -0.00076
Au1 -0.16167 -0.02662 0.02514
Au2 -0.00381 -0.01447 0.00066
Au3 0.00190 -0.00404 0.00068
Au4 0.00067 0.00351 -0.00046
Au5 0.09381 0.03217 -0.01261
Au6 0.05117 -0.00833 -0.01970

Au1 moved by -0.01500 -0.00013 0.00021; energy -197947.887471
Br1 -0.00040 -0.00001 0.00005
Br2 -0.00039 0.00004 -0.00004
Br3 -0.00041 -0.00312 0.00035
Br4 -0.00130 0.00001 0.00017
Br5 -0.00121 -0.00067 0.00070
Br6 -0.00206 0.00051 0.00185
Br7 -0.00002 0.00011 0.00121
Br8 -0.00469 -0.00243 -0.00899
Br9 -0.00014 0.00005 0.00030
Br10 -0.00019 -0.00008 -0.00031
Br11 0.00060 0.00018 -0.00013
Br12 0.00057 -0.00041 0.00361
Br13 0.00012 0.00012 -0.00001
Br14 -0.00020 -0.00045 0.00034
Br15 -0.00020 0.00035 -0.00010
Br16 0.00007 -0.00028 -0.00033
Br17 0.00039 0.00010 -0.00005
Br18 0.00041 -0.00012 0.00009
Br19 0.00021 -0.00021 -0.00021
Br20 -0.00012 0.00045 0.00030
Br21 -0.00012 -0.00033 0.00013
Br22 0.00015 0.00011 -0.00028
Sm1 0.00028 0.00012 0.00073
Sm2 -0.00028 -0.00005 -0.00039
Sm3 0.00013 -0.00008 -0.00176
Sm4 -0.00025 -0.00015 0.00094
Sm5 -0.00195 0.00585 0.00408
Sm6 -0.00061 -0.00744 0.00794
Sm7 -0.00548 -0.01321 -0.01529
Sm8 -0.00143 0.00307 -0.00111
Au1 0.16517 0.02992 -0.02455
Au2 0.00435 0.01329 -0.00154
Au3 -0.00073 0.00314 -0.00056
Au4 -0.00069 -0.00308 0.00024
Au5 -0.10070 -0.03301 0.01460
Au6 -0.04887 0.00773 0.01801

Au1 moved by -0.00238 0.01481 0.00007; energy -197947.888042
Br1 -0.00032 -0.00002 -0.00011
Br2 -0.00039 0.00007 -0.00016
Br3 0.01527 0.02493 -0.00483
Br4 -0.00078 0.00015 0.00025
Br5 0.00019 -0.00014 0.00002
Br6 0.00122 0.00112 -0.00060
Br7 -0.00009 0.00078 0.00098
Br8 0.00195 -0.00057 0.00252
Br9 0.00017 0.00024 0.00063
Br10 -0.00011 -0.00063 -0.00121
Br11 -0.00006 0.00118 -0.00030
Br12 0.00043 0.00002 -0.00451
Br13 0.00021 0.00010 -0.00027
Br14 -0.00016 -0.00007 0.00016
Br15 -0.00032 -0.00007 0.00095
Br16 0.00005 -0.00026 -0.00031
Br17 0.00033 -0.00003 -0.00005
Br18 0.00039 -0.00002 -0.00002
Br19 0.00028 -0.00017 -0.00060
Br20 -0.00008 0.00022 0.00031
Br21 -0.00016 0.00002 0.00023
Br22 0.00021 0.00020 -0.00031
Sm1 0.00014 0.00014 0.00103
Sm2 -0.00002 -0.00027 -0.00068
Sm3 0.00050 0.00040 -0.00061
Sm4 -0.00035 -0.00020 0.00122
Sm5 -0.00350 0.00502 0.00708
Sm6 0.00339 0.00689 -0.01309
Sm7 0.00951 0.00727 0.01302
Sm8 -0.00146 -0.00180 -0.00145
Au1 -0.00222 -0.08982 -0.00773
Au2 -0.01105 0.04486 0.00114
Au3 -0.00063 0.00103 -0.00145
Au4 0.00309 0.00358 0.00024
Au5 0.01308 -0.00457 -0.00188
Au6 -0.02871 0.00044 0.01041

Au1 moved by 0.00238 -0.01481 -0.00007; energy -197947.888038
Br1 -0.00045 -0.00005 0.00022
Br2 -0.00037 0.00007 -0.00001
Br3 -0.01710 -0.02174 0.00499
Br4 0.00319 -0.00176 -0.00067
Br5 -0.00106 0.00035 0.00044
Br6 -0.00041 -0.00137 0.00019
Br7 0.00010 -0.00124 0.00075
Br8 -0.00200 0.00094 -0.00427
Br9 0.00027 0.00024 0.00073
Br10 -0.00033 0.00014 -0.00017
Br11 0.00046 -0.00134 -0.00035
Br12 -0.00082 0.00009 0.00525
Br13 0.00025 0.00016 -0.00031
Br14 -0.00022 -0.00031 0.00033
Br15 -0.00013 0.00025 -0.00066
Br16 0.00007 -0.00034 -0.00033
Br17 0.00045 0.00010 -0.00005
Br18 0.00037 -0.00012 0.00020
Br19 0.00017 0.00001 0.00032
Br20 -0.00004 0.00039 0.00033
Br21 -0.00031 -0.00029 0.00037
Br22 0.00018 0.00017 -0.00018
Sm1 0.00025 -0.00006 0.00042
Sm2 -0.00036 0.00019 -0.00078
Sm3 0.00018 -0.00025 -0.00153
Sm4 -0.00032 0.00004 0.00087
Sm5 0.00403 -0.00590 -0.00491
Sm6 -0.00461 -0.00638 0.01611
Sm7 -0.00881 -0.00832 -0.01591
Sm8 0.00068 0.00292 -0.00043
Au1 0.00008 0.09119 0.00844
Au2 0.01273 -0.04916 -0.00225
Au3 0.00180 -0.00185 0.00157
Au4 -0.00314 -0.00319 -0.00047
Au5 -0.01323 0.00614 0.00270
Au6 0.02846 0.00026 -0.01094

Au1 moved by -0.00235 -0.00247 0.01461; energy -197947.888262
Br1 -0.00049 -0.00005 0.00042
Br2 -0.00044 0.00006 0.00019
Br3 -0.00552 -0.00698 -0.00278
Br4 0.00130 -0.00180 -0.00193
Br5 0.00075 0.00063 -0.00026
Br6 -0.00071 -0.00037 0.00111
Br7 0.00129 0.00122 0.00006
Br8 0.00930 0.00369 0.00671
Br9 -0.00055 0.00042 0.00038
Br10 -0.00074 -0.00009 0.00083
Br11 -0.00142 -0.00121 0.00077
Br12 -0.00114 -0.00284 0.01000
Br13 0.00056 -0.00015 -0.00002
Br14 -0.00020 -0.00031 0.00033
Br15 -0.00053 -0.00022 0.00093
Br16 0.00007 -0.00028 -0.00003
Br17 0.00026 0.00008 0.00037
Br18 0.00035 -0.00013 0.00041
Br19 0.00045 0.00045 0.00073
Br20 -0.00002 0.00040 0.00041
Br21 -0.00035 -0.00009 0.00034
Br22 -0.00012 0.00006 -0.00011
Sm1 0.00034 -0.00028 -0.00024
Sm2 0.00001 -0.00021 -0.00115
Sm3 0.00045 0.00018 -0.00151
Sm4 -0.00032 0.00029 -0.00043
Sm5 -0.00194 0.00388 0.00395
Sm6 -0.00574 -0.01516 0.01893
Sm7 0.00843 0.00482 0.01105
Sm8 -0.00117 0.00513 -0.00082
Au1 0.05354 0.01640 -0.05005
Au2 0.00282 -0.00205 -0.00619
Au3 0.00025 -0.00033 -0.00031
Au4 -0.00098 -0.00063 -0.00076
Au5 -0.03607 -0.01030 0.00125
Au6 -0.02171 0.00577 0.00740

Au1 moved by 0.00235 0.00247 -0.01461; energy -197947.888260
Br1 -0.00029 -0.00002 -0.00032
Br2 -0.00032 0.00008 -0.00036
Br3 0.00300 0.00858 0.00329
Br4 0.00120 0.00025 0.00149
Br5 -0.00157 -0.00041 0.00072
Br6 0.00157 0.00018 -0.00158
Br7 -0.00130 -0.00174 0.00169
Br8 -0.00902 -0.00307 -0.00810
Br9 0.00100 0.00006 0.00098
Br10 0.00028 -0.00038 -0.00217
Br11 0.00179 0.00101 -0.00142
Br12 0.00077 0.00310 -0.00960
Br13 -0.00009 0.00042 -0.00057
Br14 -0.00018 -0.00007 0.00015
Br15 0.00009 0.00040 -0.00065
Br16 0.00005 -0.00033 -0.00061
Br17 0.00052 -0.00002 -0.00048
Br18 0.00041 -0.00001 -0.00023
Br19 0.00000 -0.00061 -0.00099
Br20 -0.00009 0.00021 0.00023
Br21 -0.00011 -0.00018 0.00025
Br22 0.00050 0.00031 -0.00038
Sm1 0.00004 0.00036 0.00170
Sm2 -0.00039 0.00013 -0.00031
Sm3 0.00021 -0.00003 -0.00064
Sm4 -0.00036 -0.00044 0.00252
Sm5 0.00257 -0.00478 -0.00195
Sm6 0.00447 0.01517 -0.01555
Sm7 -0.00764 -0.00598 -0.01385
Sm8 0.00043 -0.00400 -0.00110
Au1 -0.05348 -0.01592 0.04996
Au2 -0.00210 0.00094 0.00525
Au3 0.00088 -0.00047 0.00042
Au4 0.00101 0.00110 0.00051
Au5 0.03491 0.01158 -0.00079
Au6 0.02123 -0.00541 -0.00751

Au2 moved by 0.01500 0.00013 -0.00021; energy -197947.887377
Br1 -0.00039 -0.00002 0.00009
Br2 -0.00037 0.00006 -0.00004
Br3 0.00131 -0.00334 -0.00150
Br4 0.00079 -0.00337 -0.00043
Br5 0.00028 -0.00274 0.00751
Br6 -0.00064 -0.00018 0.00076
Br7 -0.00035 0.00020 0.00087
Br8 0.00049 0.00026 -0.00138
Br9 -0.00080 0.00006 -0.00272
Br10 -0.00032 -0.00042 -0.00115
Br11 0.00027 -0.00006 0.00018
Br12 0.00016 -0.00015 0.00056
Br13 0.00021 -0.00005 -0.00026
Br14 -0.00013 -0.00041 0.00014
Br15 -0.00052 0.00033 0.00071
Br16 0.00011 -0.00022 -0.00028
Br17 0.00031 0.00008 0.00006
Br18 0.00037 -0.00013 0.00015
Br19 0.00006 0.00000 -0.00049
Br20 -0.00004 0.00043 0.00033
Br21 -0.00027 -0.00036 0.00043
Br22 0.00020 0.00006 -0.00021
Sm1 0.00020 0.00007 0.00090
Sm2 0.00020 -0.00025 -0.00036
Sm3 0.00052 0.00027 -0.00148
Sm4 -0.00039 -0.00013 0.00070
Sm5 -0.00073 0.00347 0.00110
Sm6 0.00593 -0.00857 -0.01412
Sm7 0.01334 -0.01186 0.01407
Sm8 -0.00141 0.00467 0.00073
Au1 -0.00398 -0.01253 -0.00004
Au2 -0.17672 -0.03742 0.02347
Au3 0.02566 0.00045 0.01313
Au4 0.09412 0.02817 -0.01562
Au5 0.00406 -0.00220 0.00042
Au6 0.03844 0.04582 -0.02624

Au2 moved by -0.01500 -0.00013 0.00021; energy -197947.887344
Br1 -0.00038 -0.00005 0.00001
Br2 -0.00040 0.00009 -0.00013
Br3 -0.00390 0.00478 0.00196
Br4 0.00163 0.00164 0.00002
Br5 -0.00132 0.00291 -0.00698
Br6 0.00151 -0.00004 -0.00121
Br7 0.00033 -0.00071 0.00080
Br8 -0.00051 0.00022 -0.00037
Br9 0.00121 0.00045 0.00416
Br10 -0.00011 -0.00009 -0.00022
Br11 0.00013 -0.00009 -0.00085
Br12 -0.00056 0.00032 0.00011
Br13 0.00025 0.00031 -0.00032
Br14 -0.00025 0.00004 0.00035
Br15 0.00007 -0.00016 -0.00043
Br16 0.00001 -0.00039 -0.00036
Br17 0.00047 -0.00001 -0.00017
Br18 0.00039 -0.00002 0.00002
Br19 0.00039 -0.00016 0.00020
Br20 -0.00007 0.00017 0.00031
Br21 -0.00019 0.00009 0.00015
Br22 0.00018 0.00031 -0.00027
Sm1 0.00018 0.00001 0.00057
Sm2 -0.00060 0.00016 -0.00110
Sm3 0.00015 -0.00010 -0.00062
Sm4 -0.00028 -0.00003 0.00141
Sm5 0.00138 -0.00457 0.00079
Sm6 -0.00712 0.00952 0.01707
Sm7 -0.01273 0.01143 -0.01719
Sm8 0.00061 -0.00360 -0.00259
Au1 0.00424 0.01205 0.00025
Au2 0.18179 0.03559 -0.02548
Au3 -0.02276 -0.00105 -0.01207
Au4 -0.10038 -0.02994 0.01648
Au5 -0.00494 0.00363 0.00051
Au6 -0.03841 -0.04274 0.02522

Au2 moved by -0.00238 0.01481 0.00007; energy -197947.887935
Br1 -0.00043 -0.00004 0.00017
Br2 -0.00042 0.00007 0.00002
Br3 -0.01629 0.01518 0.00356
Br4 0.00098 0.00057 -0.00047
Br5 -0.00242 0.00145 -0.00445
Br6 -0.00193 -0.00055 0.00187
Br7 0.00008 -0.00024 0.00090
Br8 -0.00017 -0.00001 -0.00051
Br9 0.00003 0.00055 0.00589
Br10 -0.00037 -0.00027 -0.00050
Br11 -0.00013 0.00013 -0.00055
Br12 -0.00069 0.00001 -0.00005
Br13 0.00021 0.00019 -0.00015
Br14 -0.00024 -0.00008 0.00032
Br15 -0.00019 0.00005 -0.00039
Br16 0.00005 -0.00030 -0.00027
Br17 0.00044 0.00000 -0.00005
Br18 0.00036 -0.00003 0.00017
Br19 0.00025 -0.00013 0.00038
Br20 -0.00001 0.00027 0.00029
Br21 -0.00034 -0.00019 0.00034
Br22 0.00018 0.00021 -0.00020
Sm1 0.00031 -0.00004 0.00048
Sm2 -0.00029 0.00024 -0.00089
Sm3 0.00032 -0.00013 -0.00103
Sm4 -0.00030 0.00006 0.00097
Sm5 0.00174 -0.00031 -0.00101
Sm6 -0.00708 0.00324 0.01642
Sm7 -0.01245 0.00277 -0.01459
Sm8 0.00201 0.00195 0.00170
Au1 -0.01379 0.04800 0.00400
Au2 -0.00658 -0.10546 0.00777
Au3 0.00273 -0.00298 0.00535
Au4 0.01683 -0.00442 -0.00360
Au5 -0.00403 0.00270 0.00103
Au6 0.04160 0.03755 -0.02292

Au2 moved by 0.00238 -0.01481 -0.00007; energy -197947.887975
Br1 -0.00035 -0.00003 -0.00007
Br2 -0.00034 0.00007 -0.00020
Br3 0.01445 -0.01456 -0.00322
Br4 0.00146 -0.00207 0.00005
Br5 0.00156 -0.00118 0.00497
Br6 0.00282 0.00027 -0.00233
Br7 -0.00006 -0.00025 0.00085
Br8 0.00015 0.00051 -0.00120
Br9 0.00039 0.00000 -0.00454
Br10 -0.00006 -0.00024 -0.00086
Br11 0.00053 -0.00027 -0.00014
Br12 0.00027 0.00016 0.00071
Br13 0.00025 0.00008 -0.00044
Br14 -0.00014 -0.00030 0.00016
Br15 -0.00026 0.00011 0.00067
Br16 0.00006 -0.00031 -0.00037
Br17 0.00034 0.00007 -0.00006
Br18 0.00040 -0.00011 0.00000
Br19 0.00020 -0.00004 -0.00067
Br20 -0.00011 0.00034 0.00035
Br21 -0.00013 -0.00007 0.00025
Br22 0.00020 0.00017 -0.00028
Sm1 0.00007 0.00012 0.00099
Sm2 -0.00010 -0.00032 -0.00056
Sm3 0.00036 0.00029 -0.00107
Sm4 -0.00038 -0.00022 0.00115
Sm5 -0.00106 -0.00077 0.00287
Sm6 0.00584 -0.00243 -0.01360
Sm7 0.01317 -0.00351 0.01177
Sm8 -0.00277 -0.00094 -0.00361
Au1 0.01306 -0.04550 -0.00360
Au2 0.00621 0.10031 -0.00799
Au3 -0.00171 0.00217 -0.00526
Au4 -0.01645 0.00516 0.00327
Au5 0.00318 -0.00134 -0.00008
Au6 -0.04106 -0.03538 0.02210

Au2 moved by -0.00235 -0.00247 0.01461; energy -197947.888139
Br1 -0.00052 -0.00007 0.00041
Br2 -0.00041 0.00007 0.00019
Br3 0.00048 -0.00161 -0.00252
Br4 0.00109 0.00087 -0.00087
Br5 0.00352 -0.00319 0.00832
Br6 0.00049 -0.00276 -0.00096
Br7 0.00084 -0.00005 0.00165
Br8 -0.00037 0.00153 -0.00078
Br9 -0.00214 0.00380 0.01165
Br10 -0.00179 0.00128 -0.00049
Br11 0.00028 -0.00081 -0.00017
Br12 -0.00046 -0.00019 0.00048
Br13 0.00025 0.00035 -0.00021
Br14 -0.00013 -0.00021 0.00031
Br15 -0.00068 0.00044 0.00089
Br16 -0.00004 -0.00039 -0.00022
Br17 0.00028 -0.00004 0.00036
Br18 0.00032 -0.00005 0.00039
Br19 0.00045 -0.00037 0.00100
Br20 -0.00003 0.00033 0.00035
Br21 -0.00046 -0.00049 0.00043
Br22 0.00019 0.00024 -0.00008
Sm1 0.00041 -0.00013 -0.00021
Sm2 0.00002 -0.00011 -0.00028
Sm3 0.00053 0.00025 -0.00177
Sm4 -0.00011 0.00012 0.00038
Sm5 0.00028 0.00010 0.00171
Sm6 -0.01132 0.01057 0.02574
Sm7 0.01199 -0.00401 0.01034
Sm8 -0.00027 -0.00191 -0.00077
Au1 0.00397 -0.00394 -0.00572
Au2 0.05716 0.03389 -0.06267
Au3 0.00125 0.00141 -0.00367
Au4 -0.03392 -0.00869 0.00135
Au5 -0.00065 0.00141 -0.00055
Au6 -0.03050 -0.02768 0.01596

Au2 moved by 0.00235 0.00247 -0.01461; energy -197947.888150
Br1 -0.00026 0.00000 -0.00030
Br2 -0.00035 0.00007 -0.00037
Br3 -0.00298 0.00327 0.00289
Br4 0.00137 -0.00247 0.00042
Br5 -0.00426 0.00333 -0.00767
Br6 0.00043 0.00259 0.00048
Br7 -0.00082 -0.00046 0.00010
Br8 0.00037 -0.00101 -0.00096
Br9 0.00266 -0.00345 -0.01065
Br10 0.00130 -0.00173 -0.00089
Br11 0.00012 0.00064 -0.00050
Br12 0.00006 0.00036 0.00017
Br13 0.00022 -0.00008 -0.00039
Br14 -0.00026 -0.00015 0.00018
Br15 0.00024 -0.00027 -0.00060
Br16 0.00015 -0.00022 -0.00042
Br17 0.00050 0.00011 -0.00046
Br18 0.00044 -0.00009 -0.00021
Br19 0.00000 0.00020 -0.00126
Br20 -0.00008 0.00027 0.00029
Br21 0.00000 0.00024 0.00017
Br22 0.00019 0.00013 -0.00041
Sm1 -0.00002 0.00020 0.00166
Sm2 -0.00041 0.00003 -0.00124
Sm3 0.00014 -0.00009 -0.00034
Sm4 -0.00056 -0.00028 0.00173
Sm5 0.00043 -0.00120 0.00014
Sm6 0.00971 -0.00926 -0.02220
Sm7 -0.01137 0.00346 -0.01313
Sm8 -0.00047 0.00291 -0.00111
Au1 -0.00392 0.00331 0.00596
Au2 -0.05618 -0.03683 0.06179
Au3 -0.00014 -0.00214 0.00373
Au4 0.03349 0.00907 -0.00197
Au5 -0.00007 -0.00007 0.00143
Au6 0.03035 0.02964 -0.01607

Au3 moved by 0.01500 0.00013 -0.00021; energy -197947.887808
Br1 -0.00040 -0.00004 0.00026
Br2 -0.00046 0.00007 0.00017
Br3 0.00008 0.00451 0.00119
Br4 0.00079 -0.00184 -0.00017
Br5 0.00641 0.01060 -0.01932
Br6 0.00174 -0.00143 0.00026
Br7 -0.00033 0.00029 0.00026
Br8 -0.00021 -0.00033 -0.00128
Br9 0.00008 0.00033 0.00027
Br10 -0.00012 0.00085 0.00053
Br11 0.00113 -0.00173 0.00217
Br12 -0.00001 -0.00033 0.00054
Br13 -0.00042 -0.00065 0.00025
Br14 -0.00017 -0.00022 0.00031
Br15 -0.00026 0.00008 0.00047
Br16 0.00016 -0.00026 -0.00037
Br17 0.00034 0.00004 0.00015
Br18 0.00035 -0.00008 0.00029
Br19 -0.00013 0.00009 -0.00018
Br20 -0.00007 0.00033 0.00035
Br21 -0.00038 -0.00025 0.00045
Br22 0.00012 0.00015 -0.00023
Sm1 0.00052 0.00021 0.00069
Sm2 -0.00004 -0.00003 -0.00106
Sm3 0.00045 0.00010 -0.00150
Sm4 -0.00004 -0.00018 0.00077
Sm5 0.00264 0.00217 0.00145
Sm6 0.00002 -0.00192 0.00281
Sm7 0.00296 -0.00113 -0.00224
Sm8 0.00010 0.00056 0.00045
Au1 0.00129 -0.00118 -0.00015
Au2 0.02353 0.00518 0.00479
Au3 -0.12046 -0.03366 0.03391
Au4 0.05190 -0.02147 -0.01854
Au5 0.03879 0.05064 -0.01734
Au6 -0.00992 -0.00945 0.00958

Au3 moved by -0.01500 -0.00013 0.00021; energy -197947.887807
Br1 -0.00038 -0.00003 -0.00015
Br2 -0.00030 0.00007 -0.00035
Br3 -0.00251 -0.00300 -0.00080
Br4 0.00165 0.00026 -0.00024
Br5 -0.00758 -0.01084 0.02056
Br6 -0.00093 0.00122 -0.00074
Br7 0.00032 -0.00078 0.00146
Br8 0.00018 0.00085 -0.00045
Br9 0.00037 0.00016 0.00107
Br10 -0.00035 -0.00133 -0.00188
Br11 -0.00075 0.00153 -0.00281
Br12 -0.00038 0.00047 0.00014
Br13 0.00088 0.00092 -0.00085
Br14 -0.00021 -0.00015 0.00017
Br15 -0.00019 0.00009 -0.00019
Br16 -0.00005 -0.00035 -0.00027
Br17 0.00044 0.00003 -0.00027
Br18 0.00041 -0.00006 -0.00012
Br19 0.00057 -0.00025 -0.00011
Br20 -0.00005 0.00028 0.00028
Br21 -0.00009 -0.00002 0.00014
Br22 0.00026 0.00022 -0.00025
Sm1 -0.00014 -0.00013 0.00078
Sm2 -0.00034 -0.00005 -0.00038
Sm3 0.00022 0.00006 -0.00061
Sm4 -0.00064 0.00002 0.00136
Sm5 -0.00191 -0.00323 0.00036
Sm6 -0.00103 0.00266 -0.00033
Sm7 -0.00190 0.00033 -0.00027
Sm8 -0.00078 0.00055 -0.00227
Au1 -0.00127 0.00079 0.00041
Au2 -0.02460 -0.00681 -0.00656
Au3 0.11849 0.03276 -0.03112
Au4 -0.04841 0.02046 0.01669
Au5 -0.03823 -0.04695 0.01726
Au6 0.00924 0.01025 -0.00966

Au3 moved by -0.00238 0.01481 0.00007; energy -197947.888154
Br1 -0.00043 -0.00007 0.00030
Br2 -0.00041 0.00008 0.00011
Br3 -0.00161 0.00681 0.00104
Br4 0.00080 0.00083 -0.00039
Br5 0.00753 0.00611 -0.01090
Br6 -0.00088 0.00051 -0.00217
Br7 -0.00086 0.00085 0.00240
Br8 0.00014 0.00032 -0.00055
Br9 0.00022 0.00037 0.00081
Br10 0.00054 0.00144 0.00124
Br11 -0.00119 0.00080 -0.00282
Br12 -0.00022 -0.00011 0.00049
Br13 0.00013 0.00008 -0.00023
Br14 -0.00017 -0.00016 0.00032
Br15 -0.00029 0.00011 0.00027
Br16 0.00012 -0.00026 -0.00030
Br17 0.00038 0.00003 0.00013
Br18 0.00035 -0.00007 0.00031
Br19 -0.00014 0.00020 0.00016
Br20 -0.00003 0.00030 0.00040
Br21 -0.00026 -0.00004 0.00047
Br22 0.00018 0.00018 -0.00022
Sm1 0.00043 -0.00004 0.00038
Sm2 -0.00016 -0.00002 -0.00123
Sm3 0.00043 0.00005 -0.00155
Sm4 -0.00026 0.00012 0.00060
Sm5 0.00195 0.00098 0.00181
Sm6 -0.00022 -0.00006 0.00311
Sm7 0.00065 0.00071 -0.00147
Sm8 0.00002 -0.00040 0.00015
Au1 -0.00376 0.00080 -0.00020
Au2 -0.00259 -0.00405 0.00016
Au3 -0.01274 -0.07709 0.03976
Au4 -0.01558 0.00240 0.00674
Au5 0.03754 0.03705 -0.01192
Au6 -0.00959 0.02128 -0.02722

Au3 moved by 0.00238 -0.01481 -0.00007; energy -197947.888178
Br1 -0.00035 0.00000 -0.00019
Br2 -0.00036 0.00006 -0.00028
Br3 -0.00087 -0.00533 -0.00066
Br4 0.00167 -0.00238 -0.00004
Br5 -0.00863 -0.00572 0.01144
Br6 0.00174 -0.00075 0.00169
Br7 0.00088 -0.00136 -0.00069
Br8 -0.00016 0.00019 -0.00118
Br9 0.00023 0.00011 0.00056
Br10 -0.00098 -0.00191 -0.00259
Br11 0.00160 -0.00095 0.00215
Br12 -0.00019 0.00028 0.00019
Br13 0.00033 0.00018 -0.00035
Br14 -0.00021 -0.00021 0.00016
Br15 -0.00016 0.00006 0.00002
Br16 0.00000 -0.00034 -0.00034
Br17 0.00040 0.00004 -0.00023
Br18 0.00042 -0.00007 -0.00013
Br19 0.00059 -0.00037 -0.00044
Br20 -0.00008 0.00030 0.00024
Br21 -0.00021 -0.00023 0.00012
Br22 0.00020 0.00019 -0.00027
Sm1 -0.00004 0.00013 0.00108
Sm2 -0.00022 -0.00006 -0.00024
Sm3 0.00024 0.00011 -0.00056
Sm4 -0.00041 -0.00028 0.00151
Sm5 -0.00123 -0.00200 0.00006
Sm6 -0.00080 0.00079 -0.00062
Sm7 0.00043 -0.00149 -0.00101
Sm8 -0.00072 0.00148 -0.00200
Au1 0.00377 -0.00124 0.00043
Au2 0.00342 0.00274 -0.00105
Au3 0.01213 0.07403 -0.03736
Au4 0.01615 -0.00191 -0.00730
Au5 -0.03646 -0.03439 0.01215
Au6 0.00786 -0.01970 0.02575

Au3 moved by -0.00235 -0.00247 0.01461; energy -197947.888026
Br1 -0.00035 -0.00001 -0.00048
Br2 -0.00024 0.00008 -0.00071
Br3 -0.00222 0.00072 0.00017
Br4 0.00105 -0.00071 0.00038
Br5 -0.01073 -0.01101 0.02642
Br6 0.00130 -0.00089 0.00152
Br7 -0.00042 0.00061 0.00288
Br8 0.00039 0.00085 -0.00004
Br9 0.00024 -0.00003 0.00055
Br10 0.00032 0.00126 0.00086
Br11 0.00284 -0.00184 0.00206
Br12 -0.00041 0.00017 -0.00008
Br13 0.00124 0.00128 -0.00105
Br14 -0.00021 -0.00016 0.00002
Br15 -0.00012 0.00006 -0.00037
Br16 -0.00027 -0.00037 -0.00065
Br17 0.00044 0.00006 -0.00055
Br18 0.00043 -0.00007 -0.00044
Br19 0.00079 -0.00046 -0.00031
Br20 -0.00011 0.00028 0.00008
Br21 -0.00027 -0.00008 -0.00014
Br22 0.00024 0.00023 -0.00031
Sm1 -0.00029 0.00009 0.00104
Sm2 -0.00039 -0.00004 0.00051
Sm3 0.00021 0.00001 0.00035
Sm4 -0.00064 -0.00027 0.00207
Sm5 -0.00297 -0.00561 -0.00423
Sm6 -0.00543 0.00460 -0.00390
Sm7 0.00101 0.00043 0.00007
Sm8 -0.00010 -0.00044 -0.00019
Au1 0.00102 -0.00159 -0.00027
Au2 0.00864 0.00597 -0.00207
Au3 0.05504 0.06051 -0.07453
Au4 -0.02452 0.01109 0.00774
Au5 -0.03763 -0.03971 0.01327
Au6 0.01208 -0.02502 0.03036

Au3 moved by 0.00235 0.00247 -0.01461; energy -197947.888024
Br1 -0.00043 -0.00006 0.00059
Br2 -0.00053 0.00006 0.00054
Br3 -0.00021 0.00090 0.00025
Br4 0.00141 -0.00085 -0.00081
Br5 0.00842 0.01031 -0.02446
Br6 -0.00042 0.00071 -0.00200
Br7 0.00043 -0.00113 -0.00118
Br8 -0.00042 -0.00036 -0.00171
Br9 0.00020 0.00051 0.00080
Br10 -0.00078 -0.00175 -0.00224
Br11 -0.00241 0.00167 -0.00274
Br12 0.00001 -0.00001 0.00076
Br13 -0.00078 -0.00102 0.00046
Br14 -0.00017 -0.00021 0.00047
Br15 -0.00034 0.00011 0.00066
Br16 0.00039 -0.00024 0.00002
Br17 0.00033 0.00001 0.00045
Br18 0.00033 -0.00007 0.00061
Br19 -0.00034 0.00030 0.00003
Br20 0.00000 0.00033 0.00056
Br21 -0.00020 -0.00019 0.00073
Br22 0.00014 0.00014 -0.00018
Sm1 0.00068 -0.00001 0.00042
Sm2 0.00000 -0.00005 -0.00197
Sm3 0.00047 0.00015 -0.00246
Sm4 -0.00003 0.00011 0.00004
Sm5 0.00371 0.00455 0.00607
Sm6 0.00441 -0.00383 0.00640
Sm7 0.00008 -0.00122 -0.00254
Sm8 -0.00060 0.00151 -0.00165
Au1 -0.00098 0.00116 0.00053
Au2 -0.00790 -0.00734 0.00124
Au3 -0.05335 -0.06290 0.07450
Au4 0.02515 -0.01092 -0.00793
Au5 0.03800 0.04224 -0.01221
Au6 -0.01427 0.02738 -0.03206
```

The force constants are Φ(iα, jβ) = −ΔF(jβ)/Δu(iα), with the forces at rest taken off. In the first cell the force on Br1 changes by -0.04784 eV/Å along its shift, so its spring that way is 0.04784/0.015 = 3.189 eV/Å² from this one sense. The two senses are averaged, and symmetry supplies the other atoms.

An exact Φ is symmetric, and each row sums to zero over the atoms, since moving the whole crystal costs nothing. The raw one is asymmetric by 0.00014 eV/Å² in root mean square and 0.0032 at most, and its sums miss zero by up to 0.0003. Both faults were taken out. That repair, weighted by the masses and applied to a mode's eigenvector, measures the mode's noise, which is taken as no less than the root-mean-square asymmetry divided by the mode's mean mass, weighted by the squared displacements. For the lowest mode its size is 3.2e-06 eV/Å²/amu, which is worth 521.47 × √3.2e-06 = 0.9 cm⁻¹. A mode whose frequency is under its own noise can't be told from zero.

Each site's own block of Φ gives the springs that hold it when all other atoms stand still, and the frequencies at which it would rattle alone:

| Site | Atoms | Principal springs (eV/Å²) | Lone frequencies (cm⁻¹) |
| --- | --- | --- | --- |
| Br1 | 2 | 3.20 3.32 5.57 | 104 106 138 |
| Br2 | 2 | 3.25 3.38 5.72 | 105 107 140 |
| Br3 | 2 | 3.28 4.62 4.95 | 106 125 130 |
| Br5 | 2 | 3.28 4.30 5.34 | 106 121 135 |
| Br7 | 2 | 2.21 3.69 5.81 | 87 112 141 |
| Br9 | 2 | 3.38 3.98 5.45 | 107 116 136 |
| Br11 | 2 | 3.69 4.01 5.30 | 112 117 134 |
| Br13 | 2 | 2.89 3.42 5.30 | 99 108 134 |
| Br14 | 2 | 2.50 4.39 5.84 | 92 122 141 |
| Br15 | 2 | 3.03 3.51 5.71 | 101 109 139 |
| Br16 | 2 | 2.33 4.41 5.80 | 89 123 140 |
| Sm1 | 2 | 6.11 6.68 9.07 | 105 110 128 |
| Sm3 | 2 | 6.10 6.70 8.84 | 105 110 126 |
| Sm5 | 2 | 4.88 6.92 7.58 | 94 112 117 |
| Sm6 | 2 | 6.10 8.52 8.86 | 105 124 127 |
| Au1 | 2 | 2.76 5.95 11.75 | 62 91 127 |
| Au2 | 2 | 3.54 6.34 13.24 | 70 94 135 |
| Au3 | 2 | 1.83 4.95 10.86 | 50 83 122 |

### The modes

Dividing Φ by the square roots of the two masses gives the dynamical matrix, whose eigenvalues are the squared frequencies. Three are the crystal's rigid translations, which leaves 105 optical modes. The matrix was first split by the point group's representations, so that each mode has a label however close two frequencies lie. By symmetry the optical modes are 54Ag, allowed in Raman spectra alone; 51Au, allowed in infrared spectra alone.

For the highest mode the eigenvalue is 0.1233 eV/Å²/amu, and 521.47 × √0.1233 = 183.1 cm⁻¹. These are transverse frequencies, without the field of a long polar wave. The number of atoms that take part is the inverse of the sum of the squares of their shares of the kinetic energy.

| Mode | cm⁻¹ | THz | Symmetry | Allowed in | Atoms taking part | Kinetic energy and motion |
| --- | --- | --- | --- | --- | --- | --- |
| 1 | 21.4 | 0.64 | Ag | Raman | 24.0 | Br 50%, Sm 38% |
| 2 | 23.9 | 0.72 | Au | infrared | 17.0 | Au 48%, Br 31%, Sm 21% |
| 3 | 25.9 | 0.78 | Ag | Raman | 18.8 | Br 36%, Sm 36%, Au 29% |
| 4 | 29.4 | 0.88 | Ag | Raman | 5.8 | Au 92% |
| 5 | 29.8 | 0.89 | Au | infrared | 21.0 | Au 42%, Br 32%, Sm 26% |
| 6 | 33.4 | 1.00 | Au | infrared | 11.8 | Au 34%, Sm 34%, Br 33% |
| 7 | 36.5 | 1.09 | Au | infrared | 18.8 | Au 34%, Sm 33%, Br 33% |
| 8 | 37.3 | 1.12 | Au | infrared | 7.1 | Au 68%, Br 19% |
| 9 | 41.1 | 1.23 | Ag | Raman | 18.9 | Au 37%, Sm 35%, Br 29% |
| 10 | 47.3 | 1.42 | Ag | Raman | 16.9 | Au 48%, Br 30%, Sm 22% |
| 11 | 47.9 | 1.44 | Au | infrared | 18.4 | Br 46%, Sm 28%, Au 26% |
| 12 | 52.5 | 1.57 | Ag | Raman | 13.0 | Sm 49%, Br 46% |
| 13 | 52.9 | 1.58 | Au | infrared | 17.4 | Sm 46%, Br 40% |
| 14 | 54.3 | 1.63 | Au | infrared | 21.5 | Au 38%, Br 33%, Sm 29% |
| 15 | 56.0 | 1.68 | Au | infrared | 7.0 | Au 59%, Br 22%, Sm 20% |
| 16 | 57.0 | 1.71 | Ag | Raman | 21.1 | Sm 39%, Br 37%, Au 25% |
| 17 | 58.2 | 1.75 | Ag | Raman | 15.2 | Au 55%, Sm 23%, Br 21% |
| 18 | 58.9 | 1.76 | Au | infrared | 15.2 | Sm 42%, Br 39%, Au 19% |
| 19 | 64.2 | 1.92 | Ag | Raman | 17.8 | Br 60%, Sm 24%, Au 16% |
| 20 | 64.6 | 1.94 | Ag | Raman | 19.3 | Br 37%, Au 35%, Sm 28% |
| 21 | 68.2 | 2.05 | Au | infrared | 18.4 | Br 70%, Sm 26% |
| 22 | 68.9 | 2.06 | Ag | Raman | 16.4 | Br 44%, Sm 30%, Au 26% |
| 23 | 69.4 | 2.08 | Ag | Raman | 21.6 | Br 42%, Sm 41%, Au 17% |
| 24 | 71.0 | 2.13 | Ag | Raman | 16.5 | Au 53%, Sm 24%, Br 23% |
| 25 | 71.9 | 2.16 | Au | infrared | 22.5 | Br 56%, Sm 22%, Au 21% |
| 26 | 72.1 | 2.16 | Ag | Raman | 14.3 | Br 44%, Au 33%, Sm 23% |
| 27 | 74.1 | 2.22 | Au | infrared | 12.5 | Au 64%, Br 26% |
| 28 | 75.8 | 2.27 | Ag | Raman | 16.4 | Au 50%, Sm 25%, Br 25% |
| 29 | 78.9 | 2.36 | Ag | Raman | 17.8 | Br 66%, Sm 32% |
| 30 | 78.9 | 2.37 | Au | infrared | 14.2 | Br 71%, Sm 26% |
| 31 | 80.9 | 2.43 | Ag | Raman | 20.9 | Br 75% |
| 32 | 83.5 | 2.50 | Au | infrared | 5.9 | Br 88% |
| 33 | 83.9 | 2.52 | Ag | Raman | 11.4 | Br 85% |
| 34 | 86.2 | 2.59 | Au | infrared | 11.9 | Br 83% |
| 35 | 87.6 | 2.63 | Ag | Raman | 11.6 | Br 69%, Sm 27% |
| 36 | 88.6 | 2.66 | Au | infrared | 13.6 | Br 84% |
| 37 | 89.6 | 2.68 | Ag | Raman | 20.5 | Br 62%, Sm 34% |
| 38 | 90.5 | 2.71 | Au | infrared | 15.5 | Br 80%, Sm 16% |
| 39 | 90.9 | 2.73 | Ag | Raman | 19.6 | Br 77% |
| 40 | 92.9 | 2.78 | Au | infrared | 12.6 | Br 76%, Sm 23% |
| 41 | 95.5 | 2.86 | Ag | Raman | 23.8 | Br 62%, Sm 34% |
| 42 | 96.2 | 2.88 | Au | infrared | 21.5 | Br 71%, Sm 27% |
| 43 | 98.0 | 2.94 | Ag | Raman | 24.3 | Br 60%, Au 20%, Sm 20% |
| 44 | 98.7 | 2.96 | Ag | Raman | 24.9 | Br 77%, Sm 18% |
| 45 | 99.5 | 2.98 | Au | infrared | 19.4 | Br 55%, Au 35% |
| 46 | 101.1 | 3.03 | Au | infrared | 17.2 | Br 65%, Sm 31% |
| 47 | 102.0 | 3.06 | Ag | Raman | 13.6 | Br 84% |
| 48 | 105.3 | 3.16 | Ag | Raman | 20.3 | Br 92% |
| 49 | 108.6 | 3.26 | Au | infrared | 14.1 | Br 88% |
| 50 | 109.0 | 3.27 | Ag | Raman | 19.1 | Br 82% |
| 51 | 109.7 | 3.29 | Au | infrared | 22.9 | Br 81% |
| 52 | 110.1 | 3.30 | Au | infrared | 26.6 | Br 69%, Sm 18% |
| 53 | 110.8 | 3.32 | Ag | Raman | 27.0 | Br 79%, Sm 18% |
| 54 | 112.4 | 3.37 | Au | infrared | 24.8 | Br 67%, Sm 23% |
| 55 | 113.1 | 3.39 | Ag | Raman | 17.5 | Br 48%, Au 46% |
| 56 | 113.6 | 3.41 | Au | infrared | 21.2 | Br 87% |
| 57 | 115.5 | 3.46 | Ag | Raman | 24.6 | Br 72%, Sm 24% |
| 58 | 115.6 | 3.47 | Ag | Raman | 18.6 | Br 68%, Au 28% |
| 59 | 115.7 | 3.47 | Au | infrared | 17.5 | Br 71%, Sm 23% |
| 60 | 119.5 | 3.58 | Ag | Raman | 15.7 | Br 80% |
| 61 | 120.2 | 3.60 | Au | infrared | 16.2 | Br 80% |
| 62 | 121.8 | 3.65 | Au | infrared | 21.2 | Br 80% |
| 63 | 122.6 | 3.68 | Ag | Raman | 27.2 | Br 74%, Sm 20% |
| 64 | 124.1 | 3.72 | Au | infrared | 19.9 | Br 61%, Sm 27% |
| 65 | 124.6 | 3.73 | Ag | Raman | 21.8 | Br 86% |
| 66 | 125.2 | 3.75 | Au | infrared | 13.0 | Br 65%, Sm 23% |
| 67 | 127.3 | 3.82 | Ag | Raman | 17.6 | Br 85% |
| 68 | 128.3 | 3.85 | Au | infrared | 22.3 | Br 81%, Sm 16% |
| 69 | 128.9 | 3.87 | Au | infrared | 17.9 | Br 66%, Sm 31% |
| 70 | 130.2 | 3.90 | Au | infrared | 20.5 | Br 89% |
| 71 | 130.8 | 3.92 | Ag | Raman | 20.8 | Br 83%, Sm 16% |
| 72 | 131.1 | 3.93 | Au | infrared | 11.1 | Br 89% |
| 73 | 131.9 | 3.96 | Ag | Raman | 26.8 | Br 76%, Sm 19% |
| 74 | 132.7 | 3.98 | Ag | Raman | 17.9 | Br 77%, Sm 21% |
| 75 | 134.8 | 4.04 | Ag | Raman | 19.4 | Br 83% |
| 76 | 136.3 | 4.09 | Au | infrared | 20.9 | Br 83% |
| 77 | 136.9 | 4.10 | Ag | Raman | 14.8 | Br 83% |
| 78 | 137.8 | 4.13 | Au | infrared | 14.8 | Br 84% |
| 79 | 138.8 | 4.16 | Au | infrared | 20.2 | Br 62%, Sm 23% |
| 80 | 139.9 | 4.19 | Ag | Raman | 16.0 | Br 72%, Sm 26% |
| 81 | 141.6 | 4.25 | Ag | Raman | 17.5 | Br 76%, Sm 21% |
| 82 | 143.8 | 4.31 | Au | infrared | 18.1 | Br 70%, Sm 24% |
| 83 | 146.1 | 4.38 | Au | infrared | 25.3 | Br 60%, Au 27% |
| 84 | 146.5 | 4.39 | Ag | Raman | 25.4 | Br 80% |
| 85 | 148.0 | 4.44 | Au | infrared | 28.1 | Br 73%, Sm 18% |
| 86 | 148.6 | 4.45 | Ag | Raman | 9.9 | Br 86% |
| 87 | 150.8 | 4.52 | Au | infrared | 17.0 | Br 76% |
| 88 | 156.0 | 4.68 | Ag | Raman | 10.7 | Br 75%, Sm 24% |
| 89 | 157.1 | 4.71 | Ag | Raman | 11.1 | Br 62%, Sm 25% |
| 90 | 158.6 | 4.76 | Au | infrared | 18.4 | Br 71%, Sm 18% |
| 91 | 159.1 | 4.77 | Ag | Raman | 17.6 | Br 82%, Sm 17% |
| 92 | 159.6 | 4.78 | Au | infrared | 20.0 | Br 66%, Sm 22% |
| 93 | 163.6 | 4.91 | Ag | Raman | 19.6 | Br 63%, Sm 35% |
| 94 | 164.8 | 4.94 | Ag | Raman | 18.7 | Br 56%, Sm 28%, Au 16% |
| 95 | 166.1 | 4.98 | Au | infrared | 19.7 | Br 55%, Sm 34% |
| 96 | 170.1 | 5.10 | Ag | Raman | 20.0 | Br 65%, Sm 31% |
| 97 | 172.2 | 5.16 | Au | infrared | 22.2 | Br 62%, Au 21%, Sm 17% |
| 98 | 172.3 | 5.17 | Ag | Raman | 11.5 | Br 60%, Sm 37% |
| 99 | 174.1 | 5.22 | Au | infrared | 19.4 | Br 63%, Sm 33% |
| 100 | 176.1 | 5.28 | Ag | Raman | 24.9 | Br 47%, Sm 28%, Au 25% |
| 101 | 176.9 | 5.30 | Au | infrared | 14.2 | Au 49%, Sm 26%, Br 24% |
| 102 | 178.0 | 5.34 | Au | infrared | 10.4 | Br 50%, Sm 46% |
| 103 | 179.7 | 5.39 | Ag | Raman | 11.6 | Sm 52%, Br 47% |
| 104 | 180.3 | 5.40 | Au | infrared | 10.8 | Sm 54%, Br 46% |
| 105 | 183.1 | 5.49 | Ag | Raman | 10.3 | Au 69%, Br 17% |

The eigenvectors of the lowest and highest modes follow, weighted by mass and of unit length, with one partner of any degenerate set:

| Atom | 21 cm⁻¹ (Ag) | 24 cm⁻¹ (Au) | 26 cm⁻¹ (Ag) | 180 cm⁻¹ (Au) | 183 cm⁻¹ (Ag) |
| --- | --- | --- | --- | --- | --- |
| Br1 | 0.026 -0.005 0.053 | -0.201 -0.002 -0.030 | -0.014 -0.014 -0.018 | 0.027 0.036 0.093 | 0.030 0.006 -0.018 |
| Br2 | 0.013 0.003 0.066 | -0.198 -0.002 -0.028 | 0.000 -0.012 -0.037 | -0.046 -0.038 -0.175 | 0.007 0.000 -0.012 |
| Br3 | -0.026 -0.014 -0.055 | 0.010 -0.008 -0.014 | -0.055 -0.054 0.041 | -0.014 0.002 -0.008 | -0.020 0.060 0.007 |
| Br4 | 0.026 0.014 0.055 | 0.010 -0.008 -0.014 | 0.055 0.054 -0.041 | -0.014 0.002 -0.008 | 0.020 -0.060 -0.007 |
| Br5 | 0.138 -0.094 0.017 | 0.036 -0.018 0.005 | -0.008 -0.133 -0.032 | 0.025 0.043 -0.004 | 0.055 0.037 -0.044 |
| Br6 | -0.138 0.094 -0.017 | 0.036 -0.018 0.005 | 0.008 0.133 0.032 | 0.025 0.043 -0.004 | -0.055 -0.037 0.044 |
| Br7 | -0.152 -0.006 0.021 | 0.009 0.028 0.053 | -0.023 0.175 -0.075 | -0.031 -0.038 -0.018 | -0.107 -0.017 -0.063 |
| Br8 | 0.152 0.006 -0.021 | 0.009 0.028 0.053 | 0.023 -0.175 0.075 | -0.031 -0.038 -0.018 | 0.107 0.017 0.063 |
| Br9 | -0.187 0.045 -0.013 | -0.006 0.001 -0.024 | 0.038 0.162 -0.030 | -0.007 -0.017 0.027 | 0.073 -0.019 -0.103 |
| Br10 | 0.187 -0.045 0.013 | -0.006 0.001 -0.024 | -0.038 -0.162 0.030 | -0.007 -0.017 0.027 | -0.073 0.019 0.103 |
| Br11 | 0.185 0.011 -0.006 | -0.006 0.004 -0.024 | -0.044 -0.142 -0.027 | -0.024 0.016 -0.004 | -0.040 -0.016 0.101 |
| Br12 | -0.185 -0.011 0.006 | -0.006 0.004 -0.024 | 0.044 0.142 0.027 | -0.024 0.016 -0.004 | 0.040 0.016 -0.101 |
| Br13 | 0.151 -0.022 0.072 | -0.104 0.004 0.025 | -0.041 -0.127 -0.038 | -0.142 -0.045 0.097 | -0.059 -0.023 0.059 |
| Br14 | -0.159 -0.005 0.051 | -0.141 0.003 -0.068 | 0.048 0.084 -0.018 | 0.224 -0.038 0.066 | -0.091 -0.007 -0.016 |
| Br15 | -0.167 0.008 -0.043 | -0.090 -0.005 0.029 | 0.046 0.141 0.012 | 0.102 0.018 -0.057 | 0.015 -0.007 -0.102 |
| Br16 | 0.156 -0.001 -0.045 | -0.134 0.007 -0.069 | -0.060 -0.087 0.021 | -0.263 0.014 -0.082 | 0.030 0.007 0.005 |
| Br17 | -0.026 0.005 -0.053 | -0.201 -0.002 -0.030 | 0.014 0.014 0.018 | 0.027 0.036 0.093 | -0.030 -0.006 0.018 |
| Br18 | -0.013 -0.003 -0.066 | -0.198 -0.002 -0.028 | 0.000 0.012 0.037 | -0.046 -0.038 -0.175 | -0.007 0.000 0.012 |
| Br19 | 0.167 -0.008 0.043 | -0.090 -0.005 0.029 | -0.046 -0.141 -0.012 | 0.102 0.018 -0.057 | -0.015 0.007 0.102 |
| Br20 | -0.156 0.001 0.045 | -0.134 0.007 -0.069 | 0.060 0.087 -0.021 | -0.263 0.014 -0.082 | -0.030 -0.007 -0.005 |
| Br21 | -0.151 0.022 -0.072 | -0.104 0.004 0.025 | 0.041 0.127 0.038 | -0.142 -0.045 0.097 | 0.059 0.023 -0.059 |
| Br22 | 0.159 0.005 -0.051 | -0.141 0.003 -0.068 | -0.048 -0.084 0.018 | 0.224 -0.038 0.066 | 0.091 0.007 0.016 |
| Sm1 | 0.185 -0.008 0.041 | -0.210 0.005 -0.053 | -0.060 -0.126 -0.001 | -0.023 0.371 0.001 | -0.030 0.047 -0.056 |
| Sm2 | -0.185 0.008 -0.041 | -0.210 0.005 -0.053 | 0.060 0.126 0.001 | -0.023 0.371 0.001 | 0.030 -0.047 0.056 |
| Sm3 | -0.187 0.000 -0.020 | -0.212 -0.003 -0.046 | 0.064 0.111 0.031 | 0.091 -0.340 0.046 | 0.011 0.050 0.077 |
| Sm4 | 0.187 0.000 0.020 | -0.212 -0.003 -0.046 | -0.064 -0.111 -0.031 | 0.091 -0.340 0.046 | -0.011 -0.050 -0.077 |
| Sm5 | 0.144 -0.077 -0.023 | 0.013 0.003 -0.025 | 0.018 -0.271 0.098 | 0.031 -0.020 0.018 | -0.016 0.029 -0.076 |
| Sm6 | 0.305 -0.022 -0.020 | 0.086 0.005 0.040 | -0.022 -0.238 -0.015 | 0.010 0.031 -0.043 | -0.004 -0.061 -0.210 |
| Sm7 | -0.305 0.022 0.020 | 0.086 0.005 0.040 | 0.022 0.238 0.015 | 0.010 0.031 -0.043 | 0.004 0.061 0.210 |
| Sm8 | -0.144 0.077 0.023 | 0.013 0.003 -0.025 | -0.018 0.271 -0.098 | 0.031 -0.020 0.018 | 0.016 -0.029 0.076 |
| Au1 | 0.044 -0.076 -0.077 | 0.258 -0.047 -0.002 | 0.127 -0.148 0.251 | -0.013 -0.007 0.014 | -0.330 -0.094 0.044 |
| Au2 | -0.035 -0.032 -0.183 | 0.246 0.049 0.057 | -0.019 -0.091 -0.164 | 0.027 0.010 0.003 | -0.363 -0.153 0.095 |
| Au3 | -0.093 0.038 0.010 | 0.304 -0.020 0.111 | -0.068 -0.020 -0.039 | -0.015 -0.012 0.006 | -0.148 -0.144 0.142 |
| Au4 | -0.044 0.076 0.077 | 0.258 -0.047 -0.002 | -0.127 0.148 -0.251 | -0.013 -0.007 0.014 | 0.330 0.094 -0.044 |
| Au5 | 0.035 0.032 0.183 | 0.246 0.049 0.057 | 0.019 0.091 0.164 | 0.027 0.010 0.003 | 0.363 0.153 -0.095 |
| Au6 | 0.093 -0.038 -0.010 | 0.304 -0.020 0.111 | 0.068 0.020 0.039 | -0.015 -0.012 0.006 | 0.148 0.144 -0.142 |

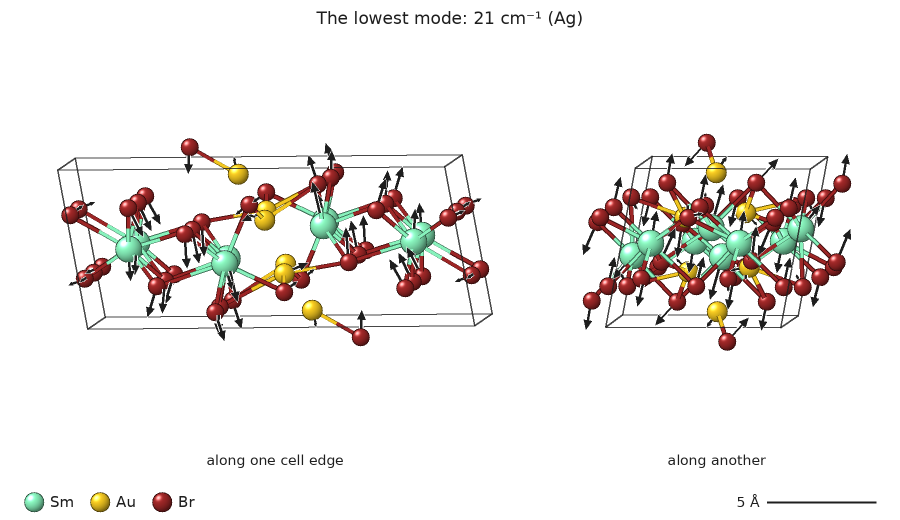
The lowest mode of polymorph S6 of Sm4Au3Br11, at 21 cm⁻¹ (Ag). Its kinetic energy and motion: Br 50%, Sm 38%. The arrows give the atoms' displacements, much enlarged and seen along two edges of the cell. Those under 15% of the largest are left out.

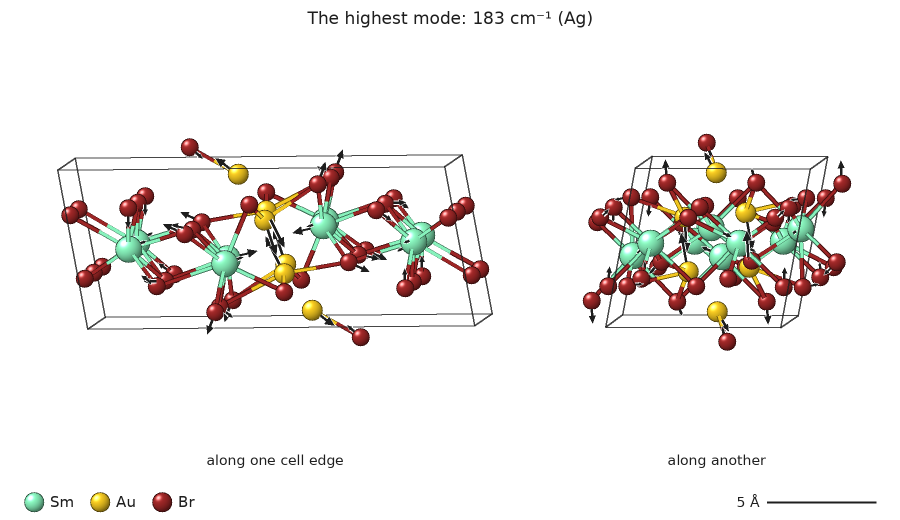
The highest mode of polymorph S6 of Sm4Au3Br11, at 183 cm⁻¹ (Ag). Its kinetic energy and motion: Au 69%, Br 17%. The arrows give the atoms' displacements, much enlarged and seen along two edges of the cell. Those under 15% of the largest are left out.

### Convergence and error bars

To test the settings, a mode was frozen in, by 0.03 Å for the atom that moves most, in both senses. The table has its normal coordinate Q in Å √amu, and the returned forces projected on it, in eV/(Å √amu). The frequency is 521.47 times the root of (F₋ − F₊)/2Q.

| Mode | k-mesh | Cutoff (eV) | Q | F₊ | F₋ | cm⁻¹ |
| --- | --- | --- | --- | --- | --- | --- |
| 129 cm⁻¹ (Au) | 5×5×2 | 500 | 0.88094 | -0.053924 | 0.053924 | 129.02 |
| 129 cm⁻¹ (Au) | 6×6×3 | 500 | 0.88094 | -0.053924 | 0.053924 | 129.02 |
| 129 cm⁻¹ (Au) | 5×5×2 | 650 | 0.88094 | -0.053866 | 0.053866 | 128.95 |
| 183 cm⁻¹ (Ag) | 5×5×2 | 500 | 1.03949 | -0.131801 | 0.125670 | 183.51 |
| 183 cm⁻¹ (Ag) | 6×6×3 | 500 | 1.03949 | -0.131831 | 0.125632 | 183.51 |
| 183 cm⁻¹ (Ag) | 5×5×2 | 650 | 1.03949 | -0.131724 | 0.125640 | 183.48 |

So the mode at 129 cm⁻¹ (Au) moves by 0.00 for the finer mesh, 0.07 for the higher cutoff, 0.07 for freezing the mode in place of single atoms and 0.01 for the noise in the force constants, which add in quadrature to ±0.1 cm⁻¹.

So the mode at 183 cm⁻¹ (Ag) moves by 0.00 for the finer mesh, 0.04 for the higher cutoff, 0.41 for freezing the mode in place of single atoms and 0.01 for the noise in the force constants, which add in quadrature to ±0.5 cm⁻¹.

The error bars are numerical, and rounded up. They leave out the functional's own error, which is usually the larger, and all effects of temperature.

### Against the learned potential

The search for structures calculated the same modes in its learned interatomic potential, which is neither PET-MAD nor PET-OMat, and returned the frequencies in the last column.

| Place | DFT (cm⁻¹) | Potential (cm⁻¹) |
| --- | --- | --- |
| 1 | 21 | 22 |
| 2 | 24 | 23 |
| 3 | 26 | 30 |
| 4 | 29 | 31 |
| 5 | 30 | 33 |
| 6 | 33 | 34 |
| 7 | 36 | 40 |
| 8 | 37 | 42 |
| 9 | 41 | 44 |
| 10 | 47 | 47 |
| 11 | 48 | 50 |
| 12 | 53 | 50 |
| 13 | 53 | 50 |
| 14 | 54 | 51 |
| 15 | 56 | 52 |
| 16 | 57 | 54 |
| 17 | 58 | 57 |
| 18 | 59 | 61 |
| 19 | 64 | 61 |
| 20 | 65 | 64 |
| 21 | 68 | 64 |
| 22 | 69 | 65 |
| 23 | 69 | 66 |
| 24 | 71 | 66 |
| 25 | 72 | 69 |
| 26 | 72 | 73 |
| 27 | 74 | 75 |
| 28 | 76 | 76 |
| 29 | 79 | 78 |
| 30 | 79 | 78 |
| 31 | 81 | 80 |
| 32 | 83 | 82 |
| 33 | 84 | 83 |
| 34 | 86 | 84 |
| 35 | 88 | 86 |
| 36 | 89 | 87 |
| 37 | 90 | 88 |
| 38 | 90 | 90 |
| 39 | 91 | 91 |
| 40 | 93 | 91 |
| 41 | 95 | 94 |
| 42 | 96 | 95 |
| 43 | 98 | 96 |
| 44 | 99 | 97 |
| 45 | 99 | 100 |
| 46 | 101 | 101 |
| 47 | 102 | 101 |
| 48 | 105 | 105 |
| 49 | 109 | 106 |
| 50 | 109 | 107 |
| 51 | 110 | 107 |
| 52 | 110 | 108 |
| 53 | 111 | 110 |
| 54 | 112 | 111 |
| 55 | 113 | 111 |
| 56 | 114 | 112 |
| 57 | 116 | 115 |
| 58 | 116 | 116 |
| 59 | 116 | 116 |
| 60 | 120 | 117 |
| 61 | 120 | 118 |
| 62 | 122 | 119 |
| 63 | 123 | 119 |
| 64 | 124 | 121 |
| 65 | 125 | 123 |
| 66 | 125 | 125 |
| 67 | 127 | 125 |
| 68 | 128 | 126 |
| 69 | 129 | 127 |
| 70 | 130 | 128 |
| 71 | 131 | 129 |
| 72 | 131 | 130 |
| 73 | 132 | 130 |
| 74 | 133 | 131 |
| 75 | 135 | 132 |
| 76 | 136 | 133 |
| 77 | 137 | 134 |
| 78 | 138 | 134 |
| 79 | 139 | 136 |
| 80 | 140 | 139 |
| 81 | 142 | 141 |
| 82 | 144 | 142 |
| 83 | 146 | 142 |
| 84 | 147 | 144 |
| 85 | 148 | 144 |
| 86 | 149 | 147 |
| 87 | 151 | 147 |
| 88 | 156 | 150 |
| 89 | 157 | 153 |
| 90 | 159 | 154 |
| 91 | 159 | 158 |
| 92 | 160 | 158 |
| 93 | 164 | 161 |
| 94 | 165 | 162 |
| 95 | 166 | 163 |
| 96 | 170 | 166 |
| 97 | 172 | 169 |
| 98 | 172 | 171 |
| 99 | 174 | 175 |
| 100 | 176 | 175 |
| 101 | 177 | 177 |
| 102 | 178 | 179 |
| 103 | 180 | 180 |
| 104 | 180 | 181 |
| 105 | 183 | 198 |

Paired in order of frequency, the learned potential's 105 optical modes differ from DFT's by 3 cm⁻¹ in root mean square, and by 15 at most. Above 100 cm⁻¹ the potential is 1.4% lower at the median. Its lowest is 22 cm⁻¹ and its highest 198. Each method is on its own relaxed cell.

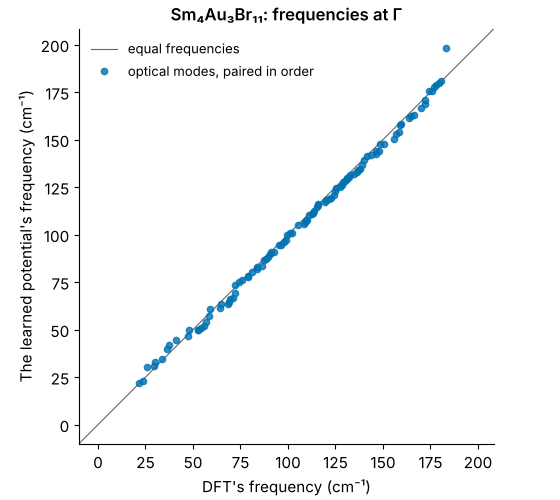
The optical frequencies at Γ of polymorph S6 of Sm4Au3Br11, in the learned potential against DFT, paired in order of frequency and not by symmetry. An imaginary frequency is drawn as negative.

```
Our DFT code, r²SCAN+rVV10 with spin, a relaxation of the cell and the atoms: 36 atoms (P-1 at rest), 5×5×2 k-points, 500 eV, 28 s on one NVIDIA H100 GPU
Our DFT code, r²SCAN+rVV10 with spin, the forces and stress at rest: 36 atoms (P-1 at rest), 5×5×2 k-points, 500 eV, 5 s on one NVIDIA H100 GPU
Our DFT code, r²SCAN+rVV10 with spin, the forces of a displaced cell: 36 atoms (P-1 at rest), 5×5×2 k-points, 500 eV, 8 s (median of 108 runs) on one NVIDIA H100 GPU
Our DFT code, r²SCAN+rVV10 with spin, the forces of a frozen mode: 36 atoms (P-1 at rest), 5×5×2 k-points, 500 eV, 6 s (median of 4 runs) on one NVIDIA H100 GPU
Our DFT code, r²SCAN+rVV10 with spin, the forces of a frozen mode: 36 atoms (P-1 at rest), 6×6×3 k-points, 500 eV, 9 s (median of 4 runs) on one NVIDIA H100 GPU
Our DFT code, r²SCAN+rVV10 with spin, the forces of a frozen mode: 36 atoms (P-1 at rest), 5×5×2 k-points, 650 eV, 7 s (median of 4 runs) on one NVIDIA H100 GPU
```

### Limits

Only Γ was calculated, so these modes say nothing of distortions that enlarge the cell. They are harmonic, at 0 K.

## The vibrations under pressure: polymorph S6 of Sm4Au3Br11

The modes are from r²SCAN+rVV10, in our DFT code. The log of the vibrations tells of the spins and the 4f electrons.

Pressure shortens bonds and usually raises their frequencies, and a mode that falls instead may point to a coming distortion. The elastic constants and the atoms' shifts under strain, from strained cells, gave the cell and the atoms for a small pressure of each sign. Each of those cells then had its force constants calculated as the relaxed one had, by displacements of 0.015 Å in r²SCAN+rVV10, in our DFT code.

### The squeezed cell

Its vectors, as rows in Å, are:

```
 7.4605   0.0364  -0.1367
-1.3274   8.0788   0.0315
-2.8280  -2.9454  17.3208
```

It returned this stress in GPa, positive in tension:

```
-0.2739  -0.0009  -0.0027
-0.0009  -0.2725  -0.0023
-0.0027  -0.0023  -0.2769
```

So its pressure is +0.2748 GPa from the relaxed cell's -0.0004, at a volume -1.20% from it. The largest force left on an atom is 3.8 meV/Å. Its displaced cells returned these forces in eV/Å, with the shifts in Å:

```
at rest
Br1 -0.00064 -0.00010 -0.00018
Br2 -0.00066 0.00011 -0.00039
Br3 -0.00226 -0.00087 0.00030
Br4 0.00226 0.00087 -0.00030
Br5 -0.00272 -0.00059 -0.00239
Br6 0.00272 0.00059 0.00239
Br7 0.00191 0.00008 0.00249
Br8 -0.00191 -0.00008 -0.00249
Br9 -0.00063 0.00021 0.00027
Br10 0.00063 -0.00021 -0.00027
Br11 0.00055 0.00003 -0.00082
Br12 -0.00055 -0.00003 0.00082
Br13 -0.00068 0.00027 -0.00003
Br14 -0.00240 -0.00074 -0.00165
Br15 0.00041 -0.00005 0.00001
Br16 0.00291 0.00077 0.00231
Br17 0.00064 0.00010 0.00018
Br18 0.00066 -0.00011 0.00039
Br19 -0.00041 0.00005 -0.00001
Br20 -0.00291 -0.00077 -0.00231
Br21 0.00068 -0.00027 0.00003
Br22 0.00240 0.00074 0.00165
Sm1 0.00015 0.00009 0.00130
Sm2 -0.00015 -0.00009 -0.00130
Sm3 0.00034 0.00016 -0.00141
Sm4 -0.00034 -0.00016 0.00141
Sm5 0.00060 0.00010 0.00088
Sm6 -0.00064 0.00029 0.00095
Sm7 0.00064 -0.00029 -0.00095
Sm8 -0.00060 -0.00010 -0.00088
Au1 0.00047 -0.00159 0.00030
Au2 -0.00168 0.00076 -0.00038
Au3 0.00246 0.00221 -0.00144
Au4 -0.00047 0.00159 -0.00030
Au5 0.00168 -0.00076 0.00038
Au6 -0.00246 -0.00221 0.00144

Br1 moved by 0.01500 0.00007 -0.00027
Br1 -0.04848 -0.00078 0.00197
Br2 -0.00131 -0.00121 -0.00067
Br3 -0.00227 -0.00087 0.00017
Br4 0.00225 0.00089 -0.00036
Br5 -0.00252 -0.00070 -0.00248
Br6 0.00278 0.00063 0.00227
Br7 0.00188 0.00005 0.00229
Br8 -0.00198 0.00016 -0.00281
Br9 -0.00078 0.00013 0.00020
Br10 0.00039 -0.00001 0.00013
Br11 0.00050 -0.00019 -0.00085
Br12 -0.00073 -0.00011 -0.00039
Br13 -0.00129 -0.00017 0.00005
Br14 -0.00394 -0.00131 -0.00208
Br15 0.00042 0.00054 -0.00019
Br16 0.00640 0.00170 0.00703
Br17 0.00619 0.00838 -0.00106
Br18 0.01138 -0.00721 -0.00145
Br19 -0.00086 0.00070 -0.01299
Br20 -0.00459 -0.00216 -0.00089
Br21 0.00084 -0.00081 -0.00027
Br22 0.00236 -0.00014 0.00141
Sm1 0.01051 -0.00668 0.00940
Sm2 0.00223 0.00078 0.00011
Sm3 0.01293 0.00157 -0.00876
Sm4 0.00713 0.00674 0.00731
Sm5 0.00075 0.00007 0.00101
Sm6 -0.00003 0.00047 0.00308
Sm7 0.00067 -0.00046 -0.00040
Sm8 -0.00068 0.00006 -0.00036
Au1 0.00048 -0.00152 0.00021
Au2 -0.00169 0.00072 -0.00052
Au3 0.00245 0.00216 -0.00140
Au4 -0.00048 0.00153 -0.00045
Au5 0.00160 -0.00072 0.00025
Au6 -0.00251 -0.00223 0.00149

Br1 moved by -0.01500 -0.00007 0.00027
Br1 0.04809 0.00043 -0.00270
Br2 -0.00002 0.00141 -0.00013
Br3 -0.00225 -0.00088 0.00044
Br4 0.00227 0.00086 -0.00025
Br5 -0.00293 -0.00047 -0.00230
Br6 0.00267 0.00054 0.00252
Br7 0.00194 0.00010 0.00269
Br8 -0.00184 -0.00032 -0.00216
Br9 -0.00049 0.00029 0.00034
Br10 0.00087 -0.00040 -0.00066
Br11 0.00060 0.00025 -0.00077
Br12 -0.00038 0.00005 0.00205
Br13 -0.00008 0.00071 -0.00011
Br14 -0.00087 -0.00021 -0.00125
Br15 0.00041 -0.00063 0.00019
Br16 -0.00064 -0.00017 -0.00250
Br17 -0.00502 -0.00837 0.00145
Br18 -0.01037 0.00723 0.00228
Br19 -0.00005 -0.00061 0.01293
Br20 -0.00126 0.00063 -0.00377
Br21 0.00053 0.00027 0.00033
Br22 0.00249 0.00162 0.00188
Sm1 -0.01022 0.00710 -0.00697
Sm2 -0.00254 -0.00097 -0.00270
Sm3 -0.01267 -0.00132 0.00655
Sm4 -0.00769 -0.00706 -0.00444
Sm5 0.00045 0.00013 0.00073
Sm6 -0.00125 0.00011 -0.00117
Sm7 0.00062 -0.00011 -0.00152
Sm8 -0.00052 -0.00025 -0.00140
Au1 0.00047 -0.00166 0.00039
Au2 -0.00167 0.00080 -0.00023
Au3 0.00247 0.00225 -0.00148
Au4 -0.00047 0.00166 -0.00015
Au5 0.00176 -0.00080 0.00050
Au6 -0.00241 -0.00218 0.00139

Br1 moved by -0.00243 0.01480 0.00006
Br1 0.00731 -0.04978 -0.00022
Br2 -0.00176 0.00743 -0.00030
Br3 -0.00226 -0.00089 0.00028
Br4 0.00225 0.00092 -0.00029
Br5 -0.00268 -0.00060 -0.00250
Br6 0.00268 0.00058 0.00234
Br7 0.00197 0.00014 0.00258
Br8 -0.00192 -0.00009 -0.00240
Br9 -0.00067 0.00050 0.00026
Br10 0.00095 -0.00028 -0.00170
Br11 0.00016 -0.00022 0.00084
Br12 -0.00052 -0.00008 0.00082
Br13 -0.00096 0.00228 -0.00003
Br14 -0.00417 0.00398 0.00496
Br15 0.00027 -0.00033 -0.00017
Br16 0.00337 -0.00197 0.00225
Br17 0.00784 0.00730 -0.00201
Br18 -0.00822 0.00442 0.00263
Br19 0.00024 -0.00331 -0.00031
Br20 -0.00262 0.00373 -0.00814
Br21 0.00089 -0.00052 0.00020
Br22 0.00146 0.00599 0.00170
Sm1 -0.00427 0.00917 -0.00683
Sm2 0.00048 -0.00405 -0.00130
Sm3 -0.00060 0.00620 -0.00146
Sm4 0.00071 0.00968 0.00874
Sm5 0.00068 -0.00030 0.00084
Sm6 -0.00065 0.00059 0.00097
Sm7 0.00065 -0.00027 -0.00072
Sm8 -0.00062 -0.00008 -0.00102
Au1 0.00045 -0.00159 0.00029
Au2 -0.00166 0.00076 -0.00038
Au3 0.00246 0.00218 -0.00143
Au4 -0.00054 0.00153 -0.00025
Au5 0.00174 -0.00080 0.00032
Au6 -0.00245 -0.00221 0.00146

Br1 moved by 0.00243 -0.01480 -0.00006
Br1 -0.00764 0.04973 0.00086
Br2 0.00041 -0.00724 -0.00048
Br3 -0.00227 -0.00086 0.00032
Br4 0.00227 0.00083 -0.00033
Br5 -0.00276 -0.00057 -0.00229
Br6 0.00276 0.00059 0.00244
Br7 0.00184 0.00001 0.00239
Br8 -0.00190 -0.00007 -0.00258
Br9 -0.00059 -0.00009 0.00027
Br10 0.00032 -0.00013 0.00113
Br11 0.00095 0.00029 -0.00252
Br12 -0.00058 0.00001 0.00079
Br13 -0.00040 -0.00173 -0.00004
Br14 -0.00065 -0.00544 -0.00811
Br15 0.00055 0.00025 0.00018
Br16 0.00248 0.00351 0.00242
Br17 -0.00670 -0.00716 0.00241
Br18 0.00939 -0.00462 -0.00181
Br19 -0.00108 0.00340 0.00035
Br20 -0.00321 -0.00529 0.00364
Br21 0.00049 -0.00004 -0.00014
Br22 0.00332 -0.00450 0.00160
Sm1 0.00418 -0.00844 0.00873
Sm2 -0.00078 0.00387 -0.00131
Sm3 0.00124 -0.00588 -0.00130
Sm4 -0.00158 -0.01063 -0.00662
Sm5 0.00050 0.00049 0.00093
Sm6 -0.00065 -0.00001 0.00096
Sm7 0.00064 -0.00031 -0.00116
Sm8 -0.00058 -0.00011 -0.00071
Au1 0.00050 -0.00159 0.00030
Au2 -0.00169 0.00076 -0.00037
Au3 0.00246 0.00224 -0.00145
Au4 -0.00041 0.00166 -0.00035
Au5 0.00162 -0.00072 0.00043
Au6 -0.00247 -0.00221 0.00142

Br1 moved by -0.00238 -0.00248 0.01460
Br1 0.00840 0.00820 -0.08258
Br2 -0.00067 -0.00090 -0.00338
Br3 -0.00220 -0.00096 0.00109
Br4 0.00232 0.00078 0.00037
Br5 -0.00297 -0.00048 -0.00146
Br6 0.00253 0.00033 0.00304
Br7 0.00217 0.00022 0.00342
Br8 -0.00160 -0.00035 -0.00140
Br9 -0.00127 0.00014 0.00220
Br10 0.00044 -0.00022 0.00122
Br11 0.00037 -0.00001 0.00032
Br12 -0.00070 -0.00004 0.00340
Br13 -0.00135 -0.00016 0.00032
Br14 -0.00426 0.00671 0.00516
Br15 0.00002 -0.00137 0.00069
Br16 0.00680 0.00171 0.00520
Br17 -0.00286 -0.00503 -0.00186
Br18 -0.00180 0.00240 -0.00223
Br19 -0.00596 -0.00084 0.02753
Br20 -0.00251 -0.00903 0.00560
Br21 -0.00034 0.00110 0.00063
Br22 0.00576 0.00063 0.00093
Sm1 0.00328 -0.00608 0.02024
Sm2 0.00082 0.00047 0.00042
Sm3 -0.00514 -0.00198 0.00486
Sm4 0.00052 0.00426 0.01853
Sm5 0.00052 0.00032 -0.00126
Sm6 -0.00157 -0.00007 -0.00410
Sm7 0.00088 -0.00032 -0.00401
Sm8 -0.00024 0.00009 -0.00358
Au1 0.00049 -0.00177 0.00064
Au2 -0.00163 0.00089 0.00003
Au3 0.00265 0.00249 -0.00191
Au4 -0.00045 0.00160 0.00012
Au5 0.00180 -0.00073 0.00085
Au6 -0.00226 -0.00200 0.00099

Br1 moved by 0.00238 0.00248 -0.01460
Br1 -0.00858 -0.00846 0.08302
Br2 -0.00064 0.00111 0.00260
Br3 -0.00233 -0.00079 -0.00048
Br4 0.00221 0.00097 -0.00097
Br5 -0.00248 -0.00069 -0.00333
Br6 0.00292 0.00084 0.00175
Br7 0.00165 -0.00007 0.00156
Br8 -0.00222 0.00021 -0.00357
Br9 0.00000 0.00027 -0.00165
Br10 0.00083 -0.00020 -0.00173
Br11 0.00073 0.00008 -0.00192
Br12 -0.00040 -0.00003 -0.00174
Br13 -0.00002 0.00071 -0.00037
Br14 -0.00059 -0.00799 -0.00829
Br15 0.00080 0.00124 -0.00068
Br16 -0.00099 -0.00017 -0.00059
Br17 0.00415 0.00524 0.00217
Br18 0.00316 -0.00264 0.00296
Br19 0.00538 0.00096 -0.02851
Br20 -0.00330 0.00723 -0.00996
Br21 0.00168 -0.00161 -0.00057
Br22 -0.00099 0.00088 0.00237
Sm1 -0.00348 0.00698 -0.01837
Sm2 -0.00109 -0.00064 -0.00292
Sm3 0.00510 0.00217 -0.00686
Sm4 -0.00135 -0.00510 -0.01611
Sm5 0.00068 -0.00012 0.00299
Sm6 0.00031 0.00065 0.00601
Sm7 0.00041 -0.00025 0.00209
Sm8 -0.00095 -0.00029 0.00181
Au1 0.00046 -0.00141 -0.00004
Au2 -0.00173 0.00063 -0.00079
Au3 0.00227 0.00193 -0.00097
Au4 -0.00050 0.00157 -0.00072
Au5 0.00155 -0.00079 -0.00009
Au6 -0.00266 -0.00242 0.00189

Br2 moved by 0.01500 0.00007 -0.00027
Br1 -0.00129 -0.00128 -0.00046
Br2 -0.04918 0.00025 0.00092
Br3 -0.00221 -0.00084 0.00010
Br4 0.00216 0.00087 -0.00041
Br5 -0.00261 -0.00026 -0.00266
Br6 0.00280 0.00065 0.00222
Br7 0.00191 0.00007 0.00236
Br8 -0.00170 -0.00035 -0.00264
Br9 -0.00079 0.00021 -0.00084
Br10 0.00056 -0.00046 -0.00026
Br11 0.00025 0.00036 -0.00030
Br12 -0.00071 -0.00009 0.00077
Br13 -0.00111 0.00078 -0.01300
Br14 -0.00421 -0.00236 -0.00004
Br15 0.00056 -0.00062 -0.00029
Br16 0.00294 -0.00004 0.00209
Br17 0.01136 -0.00694 -0.00172
Br18 0.00574 0.00764 -0.00076
Br19 -0.00095 -0.00032 0.00008
Br20 -0.00437 -0.00132 -0.00275
Br21 0.00076 0.00052 -0.00016
Br22 0.00594 0.00175 0.00632
Sm1 0.00763 0.00712 0.00753
Sm2 0.01315 0.00126 -0.00974
Sm3 0.00275 0.00099 0.00005
Sm4 0.01024 -0.00754 0.01035
Sm5 0.00106 0.00013 0.00289
Sm6 -0.00054 0.00039 0.00110
Sm7 0.00062 -0.00009 -0.00037
Sm8 -0.00060 -0.00031 -0.00037
Au1 0.00048 -0.00160 0.00024
Au2 -0.00166 0.00072 -0.00042
Au3 0.00238 0.00216 -0.00129
Au4 -0.00050 0.00160 -0.00034
Au5 0.00166 -0.00079 0.00030
Au6 -0.00249 -0.00225 0.00149

Br2 moved by -0.01500 -0.00007 0.00027
Br1 0.00000 0.00107 0.00008
Br2 0.04876 -0.00020 -0.00210
Br3 -0.00231 -0.00091 0.00051
Br4 0.00236 0.00088 -0.00020
Br5 -0.00283 -0.00092 -0.00212
Br6 0.00265 0.00052 0.00257
Br7 0.00191 0.00008 0.00261
Br8 -0.00212 0.00020 -0.00233
Br9 -0.00048 0.00021 0.00140
Br10 0.00070 0.00004 -0.00026
Br11 0.00084 -0.00029 -0.00133
Br12 -0.00039 0.00003 0.00087
Br13 -0.00033 -0.00024 0.01289
Br14 -0.00063 0.00089 -0.00329
Br15 0.00027 0.00052 0.00030
Br16 0.00293 0.00159 0.00253
Br17 -0.01039 0.00736 0.00214
Br18 -0.00453 -0.00802 0.00156
Br19 0.00013 0.00042 -0.00009
Br20 -0.00146 -0.00025 -0.00192
Br21 0.00061 -0.00106 0.00022
Br22 -0.00121 -0.00028 -0.00312
Sm1 -0.00721 -0.00694 -0.00488
Sm2 -0.01388 -0.00152 0.00779
Sm3 -0.00208 -0.00068 -0.00286
Sm4 -0.01092 0.00747 -0.00771
Sm5 0.00014 0.00007 -0.00113
Sm6 -0.00075 0.00019 0.00080
Sm7 0.00067 -0.00049 -0.00155
Sm8 -0.00059 0.00011 -0.00139
Au1 0.00047 -0.00159 0.00036
Au2 -0.00169 0.00080 -0.00033
Au3 0.00254 0.00225 -0.00158
Au4 -0.00045 0.00159 -0.00026
Au5 0.00169 -0.00073 0.00045
Au6 -0.00243 -0.00216 0.00138

Br2 moved by -0.00243 0.01480 0.00006
Br1 -0.00189 0.00722 -0.00017
Br2 0.00825 -0.05073 0.00011
Br3 -0.00227 -0.00086 0.00032
Br4 0.00228 0.00081 -0.00034
Br5 -0.00276 -0.00060 -0.00229
Br6 0.00278 0.00058 0.00245
Br7 0.00186 0.00002 0.00242
Br8 -0.00190 -0.00010 -0.00258
Br9 -0.00065 0.00017 0.00026
Br10 0.00036 -0.00056 0.00111
Br11 0.00103 -0.00027 -0.00244
Br12 -0.00058 0.00030 0.00079
Br13 -0.00020 -0.00331 0.00015
Br14 -0.00225 0.00426 -0.00814
Br15 0.00066 -0.00032 0.00013
Br16 0.00208 0.00629 0.00234
Br17 -0.00831 0.00461 0.00248
Br18 0.00741 0.00678 -0.00177
Br19 -0.00079 0.00184 0.00006
Br20 -0.00466 0.00338 0.00376
Br21 0.00053 -0.00061 -0.00014
Br22 0.00288 -0.00203 0.00165
Sm1 0.00152 0.01080 0.01008
Sm2 -0.00101 0.00604 -0.00130
Sm3 0.00088 -0.00375 -0.00145
Sm4 -0.00522 0.01000 -0.00751
Sm5 0.00051 0.00046 0.00095
Sm6 -0.00061 -0.00010 0.00097
Sm7 0.00063 -0.00032 -0.00114
Sm8 -0.00058 -0.00012 -0.00071
Au1 0.00050 -0.00159 0.00030
Au2 -0.00169 0.00076 -0.00037
Au3 0.00247 0.00223 -0.00144
Au4 -0.00042 0.00165 -0.00033
Au5 0.00162 -0.00072 0.00041
Au6 -0.00247 -0.00220 0.00142

Br2 moved by 0.00243 -0.01480 -0.00006
Br1 0.00057 -0.00741 -0.00020
Br2 -0.00860 0.05111 0.00019
Br3 -0.00226 -0.00089 0.00028
Br4 0.00225 0.00094 -0.00028
Br5 -0.00269 -0.00056 -0.00250
Br6 0.00267 0.00059 0.00234
Br7 0.00196 0.00013 0.00255
Br8 -0.00192 -0.00005 -0.00240
Br9 -0.00062 0.00025 0.00025
Br10 0.00091 0.00015 -0.00168
Br11 0.00008 0.00033 0.00076
Br12 -0.00052 -0.00036 0.00083
Br13 -0.00118 0.00386 -0.00016
Br14 -0.00256 -0.00577 0.00499
Br15 0.00018 0.00020 -0.00013
Br16 0.00374 -0.00475 0.00229
Br17 0.00944 -0.00441 -0.00208
Br18 -0.00622 -0.00704 0.00259
Br19 -0.00003 -0.00174 -0.00008
Br20 -0.00118 -0.00491 -0.00826
Br21 0.00084 0.00009 0.00020
Br22 0.00195 0.00351 0.00169
Sm1 -0.00143 -0.01127 -0.00822
Sm2 0.00067 -0.00624 -0.00125
Sm3 -0.00020 0.00407 -0.00140
Sm4 0.00414 -0.00978 0.00962
Sm5 0.00068 -0.00026 0.00083
Sm6 -0.00068 0.00068 0.00096
Sm7 0.00065 -0.00026 -0.00073
Sm8 -0.00062 -0.00008 -0.00102
Au1 0.00045 -0.00159 0.00029
Au2 -0.00166 0.00076 -0.00038
Au3 0.00245 0.00219 -0.00143
Au4 -0.00053 0.00153 -0.00027
Au5 0.00173 -0.00080 0.00035
Au6 -0.00246 -0.00221 0.00146

Br2 moved by -0.00238 -0.00248 0.01460
Br1 -0.00063 -0.00104 -0.00316
Br2 0.00756 0.00884 -0.08523
Br3 -0.00228 -0.00099 0.00116
Br4 0.00243 0.00083 0.00048
Br5 -0.00303 -0.00130 -0.00149
Br6 0.00246 0.00030 0.00319
Br7 0.00215 0.00021 0.00327
Br8 -0.00178 0.00058 -0.00134
Br9 -0.00075 0.00019 0.00270
Br10 0.00045 -0.00004 0.00078
Br11 0.00023 -0.00012 0.00062
Br12 -0.00126 -0.00026 0.00268
Br13 -0.00595 -0.00018 0.02691
Br14 -0.00179 -0.00983 0.00704
Br15 -0.00060 0.00131 0.00069
Br16 0.00634 0.00066 0.00159
Br17 -0.00174 0.00255 -0.00244
Br18 -0.00259 -0.00503 -0.00169
Br19 -0.00099 -0.00029 0.00041
Br20 -0.00475 0.00603 0.00412
Br21 0.00017 -0.00206 0.00068
Br22 0.00618 0.00175 0.00439
Sm1 0.00129 0.00535 0.01935
Sm2 -0.00641 -0.00163 0.00633
Sm3 0.00127 0.00085 0.00034
Sm4 0.00353 -0.00729 0.02149
Sm5 0.00006 0.00016 -0.00387
Sm6 -0.00069 0.00017 -0.00154
Sm7 0.00086 -0.00035 -0.00398
Sm8 -0.00028 0.00014 -0.00361
Au1 0.00043 -0.00168 0.00054
Au2 -0.00163 0.00088 -0.00006
Au3 0.00272 0.00245 -0.00201
Au4 -0.00047 0.00147 -0.00001
Au5 0.00176 -0.00066 0.00072
Au6 -0.00226 -0.00195 0.00098

Br2 moved by 0.00238 0.00248 -0.01460
Br1 -0.00064 0.00086 0.00279
Br2 -0.00766 -0.00863 0.08518
Br3 -0.00224 -0.00076 -0.00055
Br4 0.00210 0.00091 -0.00108
Br5 -0.00242 0.00013 -0.00330
Br6 0.00299 0.00087 0.00160
Br7 0.00167 -0.00006 0.00170
Br8 -0.00203 -0.00074 -0.00363
Br9 -0.00052 0.00022 -0.00215
Br10 0.00082 -0.00037 -0.00128
Br11 0.00088 0.00018 -0.00222
Br12 0.00015 0.00020 -0.00103
Br13 0.00481 0.00073 -0.02791
Br14 -0.00300 0.00806 -0.01005
Br15 0.00141 -0.00138 -0.00067
Br16 -0.00054 0.00092 0.00304
Br17 0.00307 -0.00238 0.00275
Br18 0.00392 0.00484 0.00242
Br19 0.00016 0.00040 -0.00041
Br20 -0.00112 -0.00740 -0.00858
Br21 0.00119 0.00148 -0.00061
Br22 -0.00139 -0.00028 -0.00110
Sm1 -0.00116 -0.00571 -0.01716
Sm2 0.00535 0.00132 -0.00805
Sm3 -0.00057 -0.00053 -0.00307
Sm4 -0.00473 0.00771 -0.01944
Sm5 0.00115 0.00005 0.00563
Sm6 -0.00059 0.00041 0.00342
Sm7 0.00043 -0.00022 0.00206
Sm8 -0.00091 -0.00034 0.00184
Au1 0.00052 -0.00150 0.00006
Au2 -0.00173 0.00063 -0.00069
Au3 0.00220 0.00197 -0.00087
Au4 -0.00048 0.00172 -0.00059
Au5 0.00159 -0.00086 0.00004
Au6 -0.00266 -0.00246 0.00190

Br3 moved by 0.01500 0.00007 -0.00027
Br1 -0.00065 -0.00010 -0.00014
Br2 -0.00061 0.00011 -0.00042
Br3 -0.07488 -0.00267 -0.00548
Br4 0.01681 -0.00233 0.00251
Br5 -0.00392 0.00089 -0.00117
Br6 0.00289 0.00201 0.00303
Br7 0.00546 -0.00064 0.00196
Br8 -0.00293 -0.00213 -0.00047
Br9 -0.00123 -0.00047 0.00150
Br10 0.00070 0.00079 -0.00050
Br11 0.00051 -0.00013 -0.00133
Br12 -0.00184 -0.00025 0.00127
Br13 -0.00075 0.00030 -0.00060
Br14 -0.00239 -0.00072 -0.00164
Br15 0.00021 -0.00008 -0.00008
Br16 0.00296 0.00080 0.00231
Br17 0.00064 0.00009 0.00022
Br18 0.00056 -0.00011 0.00053
Br19 -0.00070 -0.00001 0.00008
Br20 -0.00289 -0.00077 -0.00230
Br21 0.00048 -0.00031 0.00079
Br22 0.00248 0.00076 0.00161
Sm1 0.00021 -0.00009 0.00130
Sm2 -0.00004 0.00012 -0.00112
Sm3 0.00049 -0.00004 -0.00113
Sm4 -0.00036 0.00001 0.00147
Sm5 0.01711 0.00350 -0.01463
Sm6 0.00198 0.00049 0.00042
Sm7 0.00295 0.00007 -0.00079
Sm8 0.03215 0.00276 0.01601
Au1 -0.00077 0.01458 -0.00147
Au2 0.00133 -0.01520 -0.00065
Au3 0.00369 0.00219 -0.00228
Au4 0.00195 0.00024 0.00003
Au5 0.00127 -0.00095 0.00005
Au6 -0.00288 -0.00274 0.00109

Br3 moved by -0.01500 -0.00007 0.00027
Br1 -0.00064 -0.00010 -0.00023
Br2 -0.00071 0.00010 -0.00036
Br3 0.07165 0.00105 0.00658
Br4 -0.01175 0.00395 -0.00298
Br5 -0.00154 -0.00209 -0.00365
Br6 0.00255 -0.00087 0.00176
Br7 -0.00159 0.00085 0.00297
Br8 -0.00090 0.00199 -0.00452
Br9 -0.00002 0.00088 -0.00096
Br10 0.00057 -0.00120 -0.00004
Br11 0.00059 0.00019 -0.00031
Br12 0.00075 0.00021 0.00040
Br13 -0.00061 0.00024 0.00055
Br14 -0.00241 -0.00077 -0.00166
Br15 0.00061 -0.00001 0.00009
Br16 0.00286 0.00074 0.00231
Br17 0.00065 0.00011 0.00014
Br18 0.00076 -0.00010 0.00025
Br19 -0.00012 0.00010 -0.00010
Br20 -0.00294 -0.00078 -0.00232
Br21 0.00090 -0.00024 -0.00075
Br22 0.00233 0.00073 0.00169
Sm1 0.00009 0.00027 0.00130
Sm2 -0.00026 -0.00031 -0.00148
Sm3 0.00018 0.00036 -0.00169
Sm4 -0.00032 -0.00033 0.00136
Sm5 -0.01629 -0.00351 0.01706
Sm6 -0.00328 0.00010 0.00152
Sm7 -0.00169 -0.00065 -0.00115
Sm8 -0.03497 -0.00314 -0.01897
Au1 0.00186 -0.01762 0.00206
Au2 -0.00461 0.01688 -0.00012
Au3 0.00120 0.00220 -0.00063
Au4 -0.00293 0.00299 -0.00063
Au5 0.00206 -0.00057 0.00072
Au6 -0.00205 -0.00167 0.00179

Br3 moved by -0.00243 0.01480 0.00006
Br1 -0.00064 -0.00011 -0.00028
Br2 -0.00064 0.00013 -0.00049
Br3 0.00865 -0.07148 0.00271
Br4 -0.00315 0.00475 -0.00113
Br5 -0.00332 0.00091 0.00152
Br6 0.00243 0.00029 0.00251
Br7 0.00167 0.00052 0.00184
Br8 -0.00168 0.00302 -0.00638
Br9 -0.00278 0.00247 -0.00458
Br10 0.00114 0.00026 0.00008
Br11 0.00048 0.00007 -0.00084
Br12 0.00100 0.00221 0.00670
Br13 -0.00063 0.00025 -0.00002
Br14 -0.00242 -0.00086 -0.00169
Br15 0.00037 0.00022 -0.00006
Br16 0.00296 0.00078 0.00227
Br17 0.00066 0.00015 0.00009
Br18 0.00067 -0.00017 0.00032
Br19 -0.00035 0.00014 -0.00019
Br20 -0.00294 -0.00060 -0.00241
Br21 0.00073 -0.00047 0.00000
Br22 0.00236 0.00074 0.00160
Sm1 0.00014 0.00016 0.00142
Sm2 -0.00023 0.00002 -0.00046
Sm3 0.00035 0.00023 -0.00188
Sm4 -0.00040 -0.00016 0.00161
Sm5 0.00191 0.00140 -0.00059
Sm6 -0.00197 0.00214 0.00142
Sm7 0.00036 0.00179 -0.00159
Sm8 -0.00208 0.00093 -0.00019
Au1 0.00330 0.01943 -0.00276
Au2 -0.00746 0.01925 -0.00108
Au3 0.00643 0.00943 0.00054
Au4 -0.00122 0.00269 -0.00145
Au5 -0.00040 0.00014 0.00182
Au6 -0.00332 -0.00062 0.00160

Br3 moved by 0.00243 -0.01480 -0.00006
Br1 -0.00065 -0.00008 -0.00008
Br2 -0.00068 0.00008 -0.00029
Br3 -0.01217 0.07033 -0.00253
Br4 0.00773 -0.00298 0.00052
Br5 -0.00213 -0.00209 -0.00620
Br6 0.00301 0.00089 0.00228
Br7 0.00216 -0.00039 0.00311
Br8 -0.00213 -0.00319 0.00152
Br9 0.00148 -0.00205 0.00499
Br10 0.00014 -0.00065 -0.00060
Br11 0.00063 -0.00001 -0.00079
Br12 -0.00211 -0.00227 -0.00517
Br13 -0.00074 0.00029 -0.00005
Br14 -0.00239 -0.00062 -0.00160
Br15 0.00045 -0.00031 0.00007
Br16 0.00287 0.00077 0.00235
Br17 0.00063 0.00005 0.00028
Br18 0.00065 -0.00004 0.00047
Br19 -0.00047 -0.00004 0.00019
Br20 -0.00288 -0.00094 -0.00221
Br21 0.00063 -0.00007 0.00008
Br22 0.00244 0.00075 0.00170
Sm1 0.00016 0.00002 0.00116
Sm2 -0.00007 -0.00019 -0.00214
Sm3 0.00033 0.00009 -0.00096
Sm4 -0.00027 -0.00015 0.00120
Sm5 -0.00071 -0.00122 0.00235
Sm6 0.00057 -0.00159 0.00058
Sm7 0.00081 -0.00236 -0.00033
Sm8 0.00093 -0.00112 -0.00154
Au1 -0.00274 -0.02438 0.00357
Au2 0.00356 -0.01659 0.00036
Au3 -0.00142 -0.00490 -0.00336
Au4 0.00020 0.00048 0.00086
Au5 0.00368 -0.00172 -0.00104
Au6 -0.00148 -0.00379 0.00123

Br3 moved by -0.00238 -0.00248 0.01460
Br1 -0.00076 -0.00014 0.00058
Br2 -0.00085 0.00009 0.00045
Br3 0.00354 0.01321 -0.05020
Br4 0.00311 0.00045 -0.00238
Br5 -0.00337 0.00395 0.00364
Br6 0.00338 0.00252 0.00182
Br7 0.00061 -0.00323 0.00308
Br8 -0.00101 -0.00507 0.00240
Br9 0.00228 -0.00420 0.00683
Br10 0.00020 -0.00300 0.00027
Br11 -0.00006 0.00145 -0.00034
Br12 0.00115 0.00533 0.00828
Br13 -0.00083 0.00032 0.00114
Br14 -0.00241 -0.00077 -0.00151
Br15 0.00075 0.00002 0.00044
Br16 0.00301 0.00075 0.00273
Br17 0.00060 0.00010 0.00086
Br18 0.00058 -0.00014 0.00113
Br19 -0.00077 0.00001 0.00048
Br20 -0.00305 -0.00080 -0.00185
Br21 0.00060 -0.00021 0.00045
Br22 0.00243 0.00077 0.00192
Sm1 0.00043 0.00017 -0.00043
Sm2 0.00012 -0.00040 -0.00367
Sm3 0.00047 0.00058 -0.00376
Sm4 -0.00005 -0.00015 -0.00017
Sm5 -0.01226 -0.00314 0.02095
Sm6 -0.00087 0.00004 0.00400
Sm7 0.00010 -0.00041 0.00243
Sm8 0.00466 0.00074 0.00771
Au1 0.00022 -0.01316 -0.00269
Au2 -0.00316 0.00384 -0.00293
Au3 0.00268 0.00218 -0.00136
Au4 -0.00112 0.00202 -0.00181
Au5 0.00183 -0.00120 -0.00055
Au6 -0.00219 -0.00255 0.00203

Br3 moved by 0.00238 0.00248 -0.01460
Br1 -0.00053 -0.00006 -0.00095
Br2 -0.00046 0.00012 -0.00123
Br3 -0.00670 -0.01445 0.04963
Br4 0.00134 0.00131 0.00173
Br5 -0.00207 -0.00499 -0.00826
Br6 0.00206 -0.00135 0.00297
Br7 0.00330 0.00343 0.00185
Br8 -0.00277 0.00477 -0.00720
Br9 -0.00364 0.00475 -0.00648
Br10 0.00105 0.00253 -0.00080
Br11 0.00115 -0.00135 -0.00130
Br12 -0.00231 -0.00554 -0.00679
Br13 -0.00053 0.00023 -0.00120
Br14 -0.00239 -0.00071 -0.00179
Br15 0.00006 -0.00012 -0.00043
Br16 0.00282 0.00079 0.00189
Br17 0.00069 0.00009 -0.00049
Br18 0.00073 -0.00007 -0.00035
Br19 -0.00005 0.00009 -0.00049
Br20 -0.00278 -0.00075 -0.00278
Br21 0.00076 -0.00034 -0.00037
Br22 0.00238 0.00071 0.00138
Sm1 -0.00013 0.00001 0.00302
Sm2 -0.00042 0.00023 0.00109
Sm3 0.00021 -0.00028 0.00094
Sm4 -0.00062 -0.00017 0.00299
Sm5 0.01240 0.00302 -0.01781
Sm6 -0.00040 0.00054 -0.00204
Sm7 0.00120 -0.00018 -0.00441
Sm8 -0.00606 -0.00097 -0.00953
Au1 0.00072 0.01001 0.00320
Au2 -0.00016 -0.00248 0.00219
Au3 0.00223 0.00220 -0.00151
Au4 0.00017 0.00116 0.00121
Au5 0.00151 -0.00033 0.00129
Au6 -0.00275 -0.00187 0.00085

Br5 moved by 0.01500 0.00007 -0.00027
Br1 -0.00044 -0.00002 -0.00041
Br2 -0.00055 0.00009 -0.00071
Br3 -0.00349 -0.00172 -0.00077
Br4 0.00245 0.00060 0.00038
Br5 -0.07240 -0.01374 0.00255
Br6 0.00443 0.00255 0.00063
Br7 0.00240 -0.00018 0.00270
Br8 -0.00305 -0.00152 -0.00246
Br9 -0.00067 0.00027 0.00090
Br10 0.00154 -0.00102 -0.00161
Br11 0.01282 0.00114 -0.00185
Br12 -0.00058 -0.00012 0.00078
Br13 0.00089 0.00376 -0.00368
Br14 -0.00241 -0.00070 -0.00169
Br15 0.00048 -0.00008 -0.00012
Br16 0.00517 0.00211 0.00502
Br17 0.00069 0.00007 -0.00003
Br18 0.00073 -0.00004 0.00013
Br19 0.00211 -0.00274 -0.00362
Br20 -0.00293 -0.00079 -0.00239
Br21 0.00092 -0.00004 -0.00032
Br22 0.00246 0.00082 0.00129
Sm1 -0.00064 -0.00044 0.00195
Sm2 -0.00037 -0.00017 -0.00095
Sm3 0.00020 0.00016 -0.00089
Sm4 -0.00071 0.00021 0.00232
Sm5 0.01779 0.01572 0.00504
Sm6 0.02196 -0.01021 0.00315
Sm7 -0.00044 0.00040 0.00037
Sm8 -0.00052 -0.00119 -0.00137
Au1 0.00118 -0.00089 0.00169
Au2 -0.00085 -0.00110 0.00338
Au3 0.01015 0.01265 -0.01068
Au4 0.00201 0.00287 -0.00111
Au5 0.00065 -0.00329 -0.00005
Au6 -0.00096 -0.00339 0.00245

Br5 moved by -0.01500 -0.00007 0.00027
Br1 -0.00084 -0.00017 0.00004
Br2 -0.00077 0.00012 -0.00007
Br3 -0.00105 0.00000 0.00143
Br4 0.00209 0.00114 -0.00098
Br5 0.06798 0.01178 -0.00615
Br6 0.00101 -0.00137 0.00414
Br7 0.00141 0.00033 0.00227
Br8 -0.00076 0.00138 -0.00251
Br9 -0.00059 0.00014 -0.00036
Br10 -0.00028 0.00062 0.00110
Br11 -0.01185 -0.00115 0.00029
Br12 -0.00052 0.00006 0.00086
Br13 -0.00221 -0.00324 0.00363
Br14 -0.00240 -0.00079 -0.00160
Br15 0.00035 -0.00002 0.00014
Br16 0.00070 -0.00054 -0.00032
Br17 0.00059 0.00013 0.00040
Br18 0.00058 -0.00017 0.00066
Br19 -0.00294 0.00288 0.00366
Br20 -0.00290 -0.00076 -0.00224
Br21 0.00045 -0.00050 0.00039
Br22 0.00235 0.00067 0.00201
Sm1 0.00092 0.00061 0.00064
Sm2 0.00007 -0.00001 -0.00164
Sm3 0.00048 0.00015 -0.00193
Sm4 0.00000 -0.00052 0.00049
Sm5 -0.01697 -0.01624 -0.00355
Sm6 -0.02430 0.01177 -0.00156
Sm7 0.00171 -0.00096 -0.00227
Sm8 -0.00069 0.00099 -0.00039
Au1 -0.00022 -0.00229 -0.00110
Au2 -0.00243 0.00262 -0.00411
Au3 -0.00486 -0.00773 0.00699
Au4 -0.00292 0.00029 0.00046
Au5 0.00270 0.00183 0.00074
Au6 -0.00392 -0.00106 0.00046

Br5 moved by -0.00243 0.01480 0.00006
Br1 -0.00079 -0.00015 -0.00006
Br2 -0.00037 0.00014 -0.00100
Br3 -0.00052 0.00099 0.00554
Br4 0.00368 0.00086 0.00176
Br5 -0.00259 -0.05829 0.00637
Br6 0.00434 0.00202 0.00129
Br7 0.00215 -0.00045 0.00233
Br8 -0.00258 0.00721 -0.00243
Br9 -0.00067 -0.00017 -0.00074
Br10 -0.00026 0.00276 -0.00009
Br11 0.00006 -0.00149 -0.00117
Br12 -0.00045 0.00019 0.00109
Br13 0.00313 0.00511 -0.00588
Br14 -0.00239 -0.00075 -0.00175
Br15 0.00049 -0.00005 -0.00012
Br16 0.00393 0.00106 0.00365
Br17 0.00068 0.00011 -0.00003
Br18 0.00070 -0.00011 0.00016
Br19 -0.00435 0.00271 0.00457
Br20 -0.00294 -0.00079 -0.00237
Br21 0.00081 -0.00018 -0.00022
Br22 0.00243 0.00084 0.00181
Sm1 0.00014 -0.00145 0.00156
Sm2 -0.00031 -0.00024 -0.00055
Sm3 0.00032 0.00023 -0.00114
Sm4 -0.00078 0.00099 0.00212
Sm5 0.00981 0.01683 0.00585
Sm6 -0.01783 0.01427 -0.00344
Sm7 0.00090 -0.00073 -0.00022
Sm8 -0.00156 -0.00009 -0.00194
Au1 0.00116 -0.00184 0.00063
Au2 -0.00458 0.00180 -0.00448
Au3 0.01203 0.00828 -0.00875
Au4 -0.00159 0.00264 -0.00040
Au5 0.00177 -0.00063 -0.00226
Au6 -0.00400 -0.00165 0.00036

Br5 moved by 0.00243 -0.01480 -0.00006
Br1 -0.00050 -0.00005 -0.00030
Br2 -0.00096 0.00007 0.00023
Br3 -0.00403 -0.00276 -0.00499
Br4 0.00081 0.00091 -0.00240
Br5 -0.00108 0.05753 -0.01043
Br6 0.00110 -0.00087 0.00352
Br7 0.00167 0.00060 0.00264
Br8 -0.00127 -0.00746 -0.00258
Br9 -0.00060 0.00059 0.00128
Br10 0.00151 -0.00317 -0.00041
Br11 0.00108 0.00158 -0.00048
Br12 -0.00065 -0.00026 0.00055
Br13 -0.00458 -0.00463 0.00594
Br14 -0.00242 -0.00073 -0.00154
Br15 0.00034 -0.00004 0.00013
Br16 0.00190 0.00046 0.00098
Br17 0.00061 0.00009 0.00040
Br18 0.00061 -0.00010 0.00063
Br19 0.00347 -0.00260 -0.00451
Br20 -0.00289 -0.00076 -0.00225
Br21 0.00056 -0.00037 0.00028
Br22 0.00237 0.00065 0.00149
Sm1 0.00016 0.00164 0.00103
Sm2 0.00001 0.00006 -0.00205
Sm3 0.00036 0.00009 -0.00168
Sm4 0.00011 -0.00132 0.00071
Sm5 -0.00932 -0.01751 -0.00444
Sm6 0.01551 -0.01302 0.00513
Sm7 0.00038 0.00016 -0.00170
Sm8 0.00037 -0.00010 0.00018
Au1 -0.00020 -0.00135 -0.00005
Au2 0.00127 -0.00031 0.00374
Au3 -0.00693 -0.00397 0.00566
Au4 0.00059 0.00053 -0.00019
Au5 0.00162 -0.00083 0.00300
Au6 -0.00096 -0.00275 0.00249

Br5 moved by -0.00238 -0.00248 0.01460
Br1 -0.00073 -0.00022 0.00074
Br2 -0.00098 0.00016 0.00065
Br3 -0.00103 0.00287 0.00637
Br4 0.00259 0.00114 -0.00122
Br5 0.01269 0.01990 -0.07171
Br6 0.00048 -0.00139 0.00441
Br7 0.00193 0.00008 0.00236
Br8 -0.00260 -0.00092 -0.00338
Br9 -0.00062 0.00048 0.00225
Br10 0.00135 -0.00033 -0.00222
Br11 -0.00376 -0.00036 -0.00198
Br12 -0.00073 0.00035 0.00105
Br13 -0.00604 -0.00786 0.00732
Br14 -0.00241 -0.00065 -0.00131
Br15 0.00024 -0.00002 0.00063
Br16 0.00515 0.00220 0.00496
Br17 0.00052 0.00003 0.00088
Br18 0.00048 -0.00009 0.00126
Br19 -0.00536 0.00442 0.00427
Br20 -0.00286 -0.00082 -0.00198
Br21 0.00038 -0.00041 0.00086
Br22 0.00203 0.00084 0.00148
Sm1 0.00180 0.00021 0.00135
Sm2 0.00016 0.00006 -0.00342
Sm3 0.00065 0.00021 -0.00321
Sm4 0.00025 0.00007 0.00014
Sm5 0.00560 0.00753 0.00954
Sm6 0.00826 -0.00710 0.00989
Sm7 -0.00019 0.00044 -0.00248
Sm8 -0.00120 0.00027 -0.00150
Au1 -0.00020 -0.00193 -0.00058
Au2 0.00574 -0.00246 0.00805
Au3 -0.01952 -0.01520 0.02211
Au4 -0.00287 0.00038 0.00080
Au5 0.00281 0.00192 0.00069
Au6 -0.00203 -0.00383 0.00294

Br5 moved by 0.00238 0.00248 -0.01460
Br1 -0.00056 0.00002 -0.00110
Br2 -0.00035 0.00005 -0.00142
Br3 -0.00352 -0.00479 -0.00594
Br4 0.00193 0.00061 0.00061
Br5 -0.01958 -0.02220 0.06838
Br6 0.00500 0.00258 0.00036
Br7 0.00189 0.00007 0.00262
Br8 -0.00122 0.00077 -0.00160
Br9 -0.00065 -0.00007 -0.00173
Br10 -0.00008 -0.00009 0.00166
Br11 0.00485 0.00042 0.00030
Br12 -0.00038 -0.00042 0.00059
Br13 0.00451 0.00812 -0.00716
Br14 -0.00239 -0.00084 -0.00198
Br15 0.00058 -0.00008 -0.00061
Br16 0.00075 -0.00062 -0.00028
Br17 0.00077 0.00017 -0.00051
Br18 0.00083 -0.00012 -0.00046
Br19 0.00443 -0.00420 -0.00420
Br20 -0.00297 -0.00072 -0.00264
Br21 0.00098 -0.00013 -0.00078
Br22 0.00277 0.00065 0.00181
Sm1 -0.00148 -0.00003 0.00126
Sm2 -0.00045 -0.00024 0.00081
Sm3 0.00003 0.00010 0.00037
Sm4 -0.00094 -0.00038 0.00269
Sm5 -0.00427 -0.00719 -0.00762
Sm6 -0.00947 0.00764 -0.00784
Sm7 0.00149 -0.00101 0.00054
Sm8 0.00002 -0.00049 -0.00028
Au1 0.00117 -0.00124 0.00118
Au2 -0.00929 0.00410 -0.00905
Au3 0.02603 0.02071 -0.02653
Au4 0.00197 0.00279 -0.00141
Au5 0.00054 -0.00342 0.00007
Au6 -0.00293 -0.00052 -0.00013

Br7 moved by 0.01500 0.00007 -0.00027
Br1 -0.00067 -0.00004 0.00007
Br2 -0.00065 0.00005 -0.00017
Br3 0.00122 -0.00055 -0.00045
Br4 0.00120 0.00103 0.00032
Br5 -0.00223 -0.00026 -0.00224
Br6 0.00156 -0.00022 0.00137
Br7 -0.07740 -0.00516 -0.01752
Br8 -0.00152 0.00011 -0.00213
Br9 0.01088 0.00153 -0.00115
Br10 0.00033 -0.00028 -0.00036
Br11 0.00041 -0.00011 0.00022
Br12 0.00012 -0.00017 -0.00151
Br13 -0.00072 0.00023 0.00010
Br14 -0.00071 0.00006 -0.00020
Br15 0.00020 0.00078 -0.00133
Br16 0.00294 0.00081 0.00241
Br17 0.00058 0.00008 0.00047
Br18 0.00087 -0.00006 0.00054
Br19 -0.00046 0.00006 0.00027
Br20 -0.00291 -0.00075 -0.00259
Br21 0.00262 -0.00227 -0.00335
Br22 0.00244 0.00069 0.00178
Sm1 0.00016 0.00007 0.00084
Sm2 -0.00030 0.00011 -0.00109
Sm3 0.00011 -0.00006 -0.00110
Sm4 -0.00035 -0.00017 0.00064
Sm5 0.00057 0.00076 0.00043
Sm6 -0.00090 -0.00033 0.00071
Sm7 0.02305 0.02260 0.00437
Sm8 0.03521 -0.02024 0.00821
Au1 0.00055 -0.00164 0.00157
Au2 -0.00196 0.00077 0.00048
Au3 0.00214 0.00126 -0.00210
Au4 0.00406 0.00425 0.01057
Au5 0.00217 -0.00086 0.00009
Au6 -0.00261 -0.00209 0.00183

Br7 moved by -0.01500 -0.00007 0.00027
Br1 -0.00062 -0.00016 -0.00044
Br2 -0.00067 0.00016 -0.00062
Br3 -0.00581 -0.00125 0.00111
Br4 0.00330 0.00075 -0.00096
Br5 -0.00321 -0.00090 -0.00255
Br6 0.00389 0.00141 0.00342
Br7 0.07932 0.00571 0.02176
Br8 -0.00230 -0.00027 -0.00284
Br9 -0.01211 -0.00103 0.00162
Br10 0.00094 -0.00013 -0.00018
Br11 0.00069 0.00018 -0.00188
Br12 -0.00121 0.00008 0.00313
Br13 -0.00065 0.00032 -0.00017
Br14 -0.00413 -0.00157 -0.00313
Br15 0.00058 -0.00090 0.00136
Br16 0.00289 0.00074 0.00221
Br17 0.00070 0.00012 -0.00010
Br18 0.00045 -0.00015 0.00024
Br19 -0.00037 0.00004 -0.00028
Br20 -0.00293 -0.00079 -0.00204
Br21 -0.00126 0.00170 0.00337
Br22 0.00236 0.00079 0.00152
Sm1 0.00014 0.00011 0.00175
Sm2 0.00004 -0.00029 -0.00149
Sm3 0.00060 0.00039 -0.00171
Sm4 -0.00032 -0.00015 0.00219
Sm5 0.00064 -0.00057 0.00132
Sm6 -0.00038 0.00094 0.00121
Sm7 -0.02136 -0.02224 -0.00609
Sm8 -0.03483 0.01872 -0.00938
Au1 0.00041 -0.00156 -0.00097
Au2 -0.00138 0.00074 -0.00123
Au3 0.00278 0.00314 -0.00079
Au4 -0.00508 -0.00107 -0.01106
Au5 0.00119 -0.00066 0.00066
Au6 -0.00231 -0.00234 0.00104

Br7 moved by -0.00243 0.01480 0.00006
Br1 -0.00066 -0.00005 -0.00007
Br2 -0.00066 0.00006 -0.00030
Br3 -0.00361 -0.00057 -0.00300
Br4 0.00031 0.00361 -0.00523
Br5 -0.00306 -0.00121 -0.00255
Br6 0.00147 0.00778 0.00267
Br7 0.00830 -0.05512 0.00266
Br8 -0.00178 0.00037 -0.00203
Br9 -0.00225 -0.00188 0.00042
Br10 0.00067 0.00021 -0.00026
Br11 0.00062 -0.00030 0.00012
Br12 -0.00083 0.00381 0.00099
Br13 -0.00067 0.00020 0.00000
Br14 -0.00184 -0.00050 -0.00095
Br15 0.00311 0.00326 -0.00409
Br16 0.00290 0.00089 0.00233
Br17 0.00089 0.00013 -0.00010
Br18 0.00037 -0.00019 0.00098
Br19 -0.00043 0.00010 0.00002
Br20 -0.00286 -0.00069 -0.00210
Br21 -0.00323 0.00221 0.00477
Br22 0.00242 0.00061 0.00173
Sm1 0.00027 0.00021 0.00100
Sm2 -0.00039 0.00153 -0.00142
Sm3 0.00061 -0.00175 -0.00156
Sm4 -0.00043 -0.00029 0.00114
Sm5 0.00110 0.00051 0.00214
Sm6 -0.00081 -0.00022 0.00086
Sm7 0.01523 0.01987 0.00037
Sm8 -0.01701 0.01614 -0.00539
Au1 0.00020 -0.00072 0.00174
Au2 -0.00118 0.00083 -0.00027
Au3 0.00310 0.00351 -0.00021
Au4 0.00154 0.00085 0.00205
Au5 0.00168 -0.00098 0.00164
Au6 -0.00306 -0.00221 0.00192

Br7 moved by 0.00243 -0.01480 -0.00006
Br1 -0.00063 -0.00015 -0.00029
Br2 -0.00066 0.00015 -0.00048
Br3 -0.00087 -0.00114 0.00365
Br4 0.00424 -0.00189 0.00470
Br5 -0.00240 0.00003 -0.00224
Br6 0.00403 -0.00668 0.00212
Br7 -0.00678 0.05502 0.00181
Br8 -0.00204 -0.00052 -0.00294
Br9 0.00092 0.00228 0.00012
Br10 0.00061 -0.00062 -0.00027
Br11 0.00048 0.00036 -0.00177
Br12 -0.00026 -0.00387 0.00062
Br13 -0.00070 0.00034 -0.00006
Br14 -0.00296 -0.00097 -0.00234
Br15 -0.00225 -0.00334 0.00404
Br16 0.00293 0.00066 0.00229
Br17 0.00040 0.00006 0.00047
Br18 0.00095 -0.00002 -0.00020
Br19 -0.00039 0.00000 -0.00004
Br20 -0.00297 -0.00085 -0.00252
Br21 0.00465 -0.00277 -0.00479
Br22 0.00239 0.00087 0.00157
Sm1 0.00002 -0.00002 0.00159
Sm2 0.00009 -0.00171 -0.00118
Sm3 0.00007 0.00206 -0.00125
Sm4 -0.00025 -0.00003 0.00169
Sm5 0.00011 -0.00033 -0.00039
Sm6 -0.00046 0.00083 0.00105
Sm7 -0.01300 -0.01938 -0.00211
Sm8 0.01700 -0.01709 0.00399
Au1 0.00074 -0.00245 -0.00112
Au2 -0.00216 0.00070 -0.00048
Au3 0.00183 0.00090 -0.00266
Au4 -0.00252 0.00227 -0.00267
Au5 0.00168 -0.00053 -0.00085
Au6 -0.00187 -0.00218 0.00096

Br7 moved by -0.00238 -0.00248 0.01460
Br1 -0.00082 -0.00006 0.00066
Br2 -0.00077 0.00004 0.00030
Br3 -0.00321 -0.00171 0.00143
Br4 0.00489 -0.00327 0.00500
Br5 -0.00255 -0.00066 -0.00252
Br6 0.00316 -0.00039 0.00167
Br7 -0.00469 0.00761 -0.03606
Br8 -0.00166 0.00032 -0.00297
Br9 -0.00407 -0.00014 -0.00089
Br10 0.00065 -0.00033 0.00028
Br11 0.00046 -0.00017 0.00181
Br12 -0.00019 -0.00057 -0.00076
Br13 -0.00077 0.00017 0.00054
Br14 -0.00102 0.00005 0.00032
Br15 -0.00319 -0.00552 0.00474
Br16 0.00293 0.00086 0.00266
Br17 0.00032 0.00013 0.00121
Br18 0.00053 -0.00021 0.00137
Br19 -0.00052 0.00000 0.00085
Br20 -0.00330 -0.00070 -0.00243
Br21 -0.00377 0.00335 0.00416
Br22 0.00242 0.00060 0.00205
Sm1 0.00044 0.00011 -0.00051
Sm2 0.00072 0.00004 -0.00273
Sm3 0.00191 0.00053 -0.00163
Sm4 -0.00014 -0.00017 -0.00092
Sm5 -0.00097 0.00153 -0.00011
Sm6 -0.00184 -0.00216 0.00097
Sm7 0.00193 0.00193 0.00523
Sm8 0.00771 -0.00752 0.00647
Au1 0.00015 -0.00164 -0.00101
Au2 -0.00159 0.00076 0.00027
Au3 0.00192 0.00357 0.00062
Au4 0.00659 0.00602 0.00758
Au5 0.00109 -0.00046 0.00024
Au6 -0.00276 -0.00193 0.00209

Br7 moved by 0.00238 0.00248 -0.01460
Br1 -0.00047 -0.00014 -0.00103
Br2 -0.00055 0.00017 -0.00109
Br3 -0.00140 -0.00007 -0.00079
Br4 -0.00029 0.00484 -0.00545
Br5 -0.00289 -0.00051 -0.00227
Br6 0.00229 0.00157 0.00312
Br7 0.00832 -0.00742 0.04083
Br8 -0.00215 -0.00047 -0.00201
Br9 0.00282 0.00054 0.00145
Br10 0.00062 -0.00008 -0.00081
Br11 0.00064 0.00023 -0.00344
Br12 -0.00093 0.00048 0.00242
Br13 -0.00060 0.00038 -0.00061
Br14 -0.00383 -0.00156 -0.00366
Br15 0.00412 0.00560 -0.00487
Br16 0.00290 0.00069 0.00197
Br17 0.00097 0.00006 -0.00085
Br18 0.00078 0.00001 -0.00059
Br19 -0.00030 0.00010 -0.00086
Br20 -0.00253 -0.00085 -0.00219
Br21 0.00523 -0.00399 -0.00419
Br22 0.00239 0.00089 0.00125
Sm1 -0.00015 0.00007 0.00310
Sm2 -0.00101 -0.00021 0.00012
Sm3 -0.00124 -0.00022 -0.00122
Sm4 -0.00054 -0.00015 0.00375
Sm5 0.00216 -0.00133 0.00188
Sm6 0.00056 0.00274 0.00099
Sm7 -0.00076 -0.00262 -0.00719
Sm8 -0.00896 0.00737 -0.00833
Au1 0.00079 -0.00154 0.00160
Au2 -0.00175 0.00077 -0.00101
Au3 0.00298 0.00089 -0.00344
Au4 -0.00730 -0.00271 -0.00786
Au5 0.00225 -0.00104 0.00052
Au6 -0.00216 -0.00248 0.00078

Br9 moved by 0.01500 0.00007 -0.00027
Br1 -0.00080 -0.00016 -0.00091
Br2 -0.00080 0.00007 -0.00058
Br3 -0.00285 -0.00304 0.00274
Br4 0.00233 0.00139 -0.00067
Br5 -0.00277 -0.00061 -0.00242
Br6 0.00367 -0.00014 0.00319
Br7 0.01338 0.00031 0.00094
Br8 -0.00221 -0.00009 -0.00253
Br9 -0.06591 0.00485 0.01612
Br10 0.00063 -0.00019 -0.00087
Br11 0.00064 0.00004 -0.00118
Br12 -0.00139 -0.00160 0.00168
Br13 -0.00064 0.00028 -0.00029
Br14 0.00029 -0.00555 -0.00730
Br15 0.00434 -0.00460 0.00516
Br16 0.00286 0.00077 0.00216
Br17 0.00040 0.00040 -0.00003
Br18 0.00058 -0.00042 0.00012
Br19 -0.00037 0.00005 -0.00030
Br20 -0.00264 0.00339 -0.00616
Br21 0.00289 0.00506 0.00494
Br22 0.00235 0.00072 0.00152
Sm1 0.00025 -0.00007 0.00213
Sm2 0.00419 -0.00011 0.00623
Sm3 0.00330 0.00098 -0.00173
Sm4 -0.00027 0.00002 0.00216
Sm5 0.00114 0.00019 0.00127
Sm6 -0.00012 0.00014 0.00121
Sm7 0.02472 -0.01548 -0.01132
Sm8 0.01369 0.01315 -0.01015
Au1 0.00086 -0.00158 -0.00040
Au2 -0.00269 0.00033 -0.00336
Au3 0.00231 0.00218 -0.00146
Au4 -0.00052 0.00171 -0.00080
Au5 0.00152 -0.00093 -0.00127
Au6 -0.00236 -0.00145 0.00216

Br9 moved by -0.01500 -0.00007 0.00027
Br1 -0.00049 -0.00004 0.00054
Br2 -0.00052 0.00014 -0.00019
Br3 -0.00170 0.00128 -0.00213
Br4 0.00220 0.00036 0.00005
Br5 -0.00267 -0.00056 -0.00237
Br6 0.00177 0.00132 0.00159
Br7 -0.00961 -0.00024 0.00413
Br8 -0.00161 -0.00006 -0.00244
Br9 0.06561 -0.00486 -0.01626
Br10 0.00064 -0.00023 0.00035
Br11 0.00046 0.00002 -0.00045
Br12 0.00029 0.00154 -0.00006
Br13 -0.00073 0.00026 0.00023
Br14 -0.00508 0.00399 0.00390
Br15 -0.00359 0.00459 -0.00523
Br16 0.00297 0.00078 0.00247
Br17 0.00089 -0.00021 0.00041
Br18 0.00073 0.00022 0.00067
Br19 -0.00046 0.00005 0.00029
Br20 -0.00322 -0.00491 0.00150
Br21 -0.00152 -0.00565 -0.00491
Br22 0.00246 0.00076 0.00178
Sm1 0.00005 0.00025 0.00045
Sm2 -0.00436 -0.00005 -0.00883
Sm3 -0.00258 -0.00066 -0.00109
Sm4 -0.00041 -0.00033 0.00064
Sm5 0.00006 0.00000 0.00048
Sm6 -0.00117 0.00045 0.00068
Sm7 -0.02428 0.01589 0.01005
Sm8 -0.01501 -0.01381 0.00874
Au1 0.00009 -0.00161 0.00101
Au2 -0.00064 0.00116 0.00250
Au3 0.00261 0.00224 -0.00142
Au4 -0.00044 0.00147 0.00020
Au5 0.00183 -0.00059 0.00204
Au6 -0.00258 -0.00299 0.00070

Br9 moved by -0.00243 0.01480 0.00006
Br1 -0.00070 0.00019 -0.00009
Br2 -0.00064 0.00007 -0.00037
Br3 -0.00292 0.00161 -0.00435
Br4 0.00317 0.00141 -0.00277
Br5 -0.00264 -0.00095 -0.00216
Br6 0.00174 0.00354 0.00248
Br7 0.00133 -0.00183 0.00227
Br8 -0.00194 0.00033 -0.00255
Br9 0.01592 -0.06110 -0.00528
Br10 0.00066 -0.00002 0.00009
Br11 0.00056 -0.00016 -0.00082
Br12 -0.00088 0.00549 0.00103
Br13 -0.00070 0.00026 0.00000
Br14 -0.00543 0.00251 0.00340
Br15 -0.00464 0.00391 -0.00504
Br16 0.00293 0.00078 0.00233
Br17 0.00088 0.00000 0.00024
Br18 0.00042 -0.00044 0.00050
Br19 -0.00041 0.00005 0.00004
Br20 -0.00129 0.00376 -0.00731
Br21 0.00531 0.00640 0.00691
Br22 0.00239 0.00074 0.00169
Sm1 0.00024 0.00018 0.00096
Sm2 -0.00085 0.00424 -0.00215
Sm3 0.00109 -0.00301 -0.00184
Sm4 -0.00039 -0.00025 0.00137
Sm5 0.00038 -0.00009 0.00168
Sm6 -0.00062 0.00029 0.00056
Sm7 -0.01942 0.01642 0.00659
Sm8 0.00521 0.01393 -0.00572
Au1 0.00066 -0.00156 0.00068
Au2 -0.00168 0.00090 0.00380
Au3 0.00256 0.00236 -0.00169
Au4 -0.00065 0.00114 -0.00012
Au5 0.00157 -0.00075 0.00211
Au6 -0.00121 -0.00033 0.00355

Br9 moved by 0.00243 -0.01480 -0.00006
Br1 -0.00059 -0.00039 -0.00026
Br2 -0.00068 0.00014 -0.00039
Br3 -0.00160 -0.00339 0.00502
Br4 0.00133 0.00035 0.00221
Br5 -0.00281 -0.00022 -0.00263
Br6 0.00369 -0.00236 0.00230
Br7 0.00253 0.00200 0.00267
Br8 -0.00188 -0.00048 -0.00242
Br9 -0.01552 0.06163 0.00500
Br10 0.00061 -0.00039 -0.00060
Br11 0.00054 0.00023 -0.00080
Br12 -0.00022 -0.00567 0.00059
Br13 -0.00067 0.00028 -0.00005
Br14 0.00068 -0.00400 -0.00678
Br15 0.00539 -0.00400 0.00497
Br16 0.00290 0.00076 0.00230
Br17 0.00041 0.00018 0.00014
Br18 0.00089 0.00024 0.00029
Br19 -0.00041 0.00004 -0.00005
Br20 -0.00448 -0.00527 0.00259
Br21 -0.00404 -0.00698 -0.00696
Br22 0.00241 0.00075 0.00162
Sm1 0.00006 0.00000 0.00160
Sm2 0.00054 -0.00442 -0.00050
Sm3 -0.00042 0.00332 -0.00097
Sm4 -0.00029 -0.00006 0.00141
Sm5 0.00081 0.00028 0.00005
Sm6 -0.00067 0.00029 0.00133
Sm7 0.01964 -0.01631 -0.00791
Sm8 -0.00693 -0.01479 0.00449
Au1 0.00028 -0.00161 -0.00007
Au2 -0.00167 0.00057 -0.00459
Au3 0.00237 0.00206 -0.00119
Au4 -0.00030 0.00203 -0.00046
Au5 0.00179 -0.00077 -0.00133
Au6 -0.00369 -0.00406 -0.00063

Br9 moved by -0.00238 -0.00248 0.01460
Br1 -0.00064 -0.00015 0.00184
Br2 -0.00167 -0.00006 0.00185
Br3 -0.00068 -0.00548 0.00680
Br4 0.00188 0.00098 0.00073
Br5 -0.00207 -0.00142 -0.00048
Br6 0.00135 0.00016 0.00006
Br7 -0.00151 0.00028 0.00140
Br8 -0.00193 -0.00015 -0.00194
Br9 0.02390 0.00735 -0.06887
Br10 0.00006 0.00000 0.00126
Br11 0.00008 0.00001 0.00071
Br12 0.00063 -0.00067 -0.00221
Br13 -0.00112 0.00010 0.00163
Br14 -0.00706 0.00549 0.00381
Br15 0.00623 -0.00514 0.00181
Br16 0.00310 0.00079 0.00316
Br17 0.00106 -0.00125 0.00153
Br18 0.00073 0.00136 0.00168
Br19 -0.00075 -0.00002 0.00171
Br20 -0.00524 -0.00905 0.00383
Br21 0.00418 0.00567 0.00096
Br22 0.00256 0.00078 0.00237
Sm1 0.00056 0.00010 -0.00304
Sm2 0.00183 -0.00075 0.00297
Sm3 -0.00048 0.00071 -0.00078
Sm4 0.00004 -0.00002 -0.00301
Sm5 0.00110 0.00084 -0.00223
Sm6 0.00145 -0.00063 -0.00245
Sm7 -0.01258 0.00807 0.01399
Sm8 -0.01219 -0.01416 0.01608
Au1 0.00072 -0.00157 0.00011
Au2 -0.00485 0.00547 0.01151
Au3 0.00209 0.00226 -0.00158
Au4 -0.00078 0.00107 0.00105
Au5 0.00127 -0.00063 0.00055
Au6 -0.00127 -0.00033 0.00320

Br9 moved by 0.00238 0.00248 -0.01460
Br1 -0.00065 -0.00004 -0.00222
Br2 0.00037 0.00027 -0.00265
Br3 -0.00377 0.00357 -0.00603
Br4 0.00264 0.00075 -0.00134
Br5 -0.00336 0.00024 -0.00429
Br6 0.00409 0.00099 0.00471
Br7 0.00531 -0.00011 0.00354
Br8 -0.00189 0.00000 -0.00304
Br9 -0.02430 -0.00650 0.06989
Br10 0.00120 -0.00041 -0.00181
Br11 0.00102 0.00006 -0.00236
Br12 -0.00173 0.00061 0.00386
Br13 -0.00024 0.00045 -0.00171
Br14 0.00237 -0.00713 -0.00722
Br15 -0.00548 0.00507 -0.00178
Br16 0.00273 0.00076 0.00146
Br17 0.00022 0.00148 -0.00117
Br18 0.00058 -0.00161 -0.00091
Br19 -0.00007 0.00012 -0.00173
Br20 -0.00051 0.00775 -0.00864
Br21 -0.00283 -0.00621 -0.00082
Br22 0.00224 0.00070 0.00092
Sm1 -0.00027 0.00008 0.00566
Sm2 -0.00230 0.00057 -0.00681
Sm3 0.00120 -0.00040 -0.00210
Sm4 -0.00072 -0.00030 0.00586
Sm5 0.00010 -0.00063 0.00400
Sm6 -0.00271 0.00120 0.00440
Sm7 0.01357 -0.00834 -0.01588
Sm8 0.01043 0.01310 -0.01742
Au1 0.00022 -0.00161 0.00048
Au2 0.00143 -0.00380 -0.01186
Au3 0.00282 0.00216 -0.00127
Au4 -0.00019 0.00210 -0.00161
Au5 0.00208 -0.00089 0.00018
Au6 -0.00361 -0.00404 -0.00033

Br11 moved by 0.01500 0.00007 -0.00027
Br1 -0.00070 -0.00055 -0.00048
Br2 -0.00097 0.00058 -0.00073
Br3 -0.00231 -0.00096 -0.00034
Br4 0.00099 0.00214 0.00137
Br5 0.00963 0.00098 -0.00458
Br6 0.00269 0.00068 0.00222
Br7 0.00175 0.00010 0.00232
Br8 -0.00119 -0.00024 -0.00198
Br9 -0.00055 0.00024 -0.00023
Br10 -0.00021 -0.00065 0.00079
Br11 -0.06218 -0.00247 0.01044
Br12 -0.00032 -0.00013 0.00050
Br13 0.00564 -0.00659 0.00791
Br14 -0.00245 -0.00076 -0.00185
Br15 0.00047 -0.00003 -0.00032
Br16 0.00567 -0.00427 -0.00310
Br17 0.00049 0.00010 -0.00005
Br18 0.00049 -0.00016 -0.00040
Br19 0.00069 0.00412 0.00376
Br20 -0.00299 -0.00077 -0.00245
Br21 0.00078 -0.00026 -0.00035
Br22 0.00292 0.00539 -0.00270
Sm1 0.00342 0.00131 0.00078
Sm2 -0.00011 0.00007 -0.00039
Sm3 0.00041 0.00001 -0.00050
Sm4 0.00430 -0.00006 0.00951
Sm5 0.02076 -0.01071 -0.01045
Sm6 0.01184 0.01504 -0.00768
Sm7 0.00071 -0.00038 -0.00027
Sm8 -0.00020 0.00005 -0.00011
Au1 0.00012 -0.00191 -0.00148
Au2 -0.00161 0.00047 -0.00035
Au3 0.00346 0.00089 0.00119
Au4 -0.00121 0.00213 -0.00136
Au5 0.00203 -0.00116 0.00007
Au6 -0.00225 -0.00223 0.00127

Br11 moved by -0.01500 -0.00007 0.00027
Br1 -0.00059 0.00034 0.00010
Br2 -0.00035 -0.00035 -0.00007
Br3 -0.00222 -0.00079 0.00095
Br4 0.00355 -0.00038 -0.00197
Br5 -0.01499 -0.00205 -0.00031
Br6 0.00276 0.00049 0.00256
Br7 0.00207 0.00005 0.00265
Br8 -0.00263 0.00007 -0.00298
Br9 -0.00072 0.00018 0.00076
Br10 0.00147 0.00025 -0.00131
Br11 0.06254 0.00274 -0.01149
Br12 -0.00078 0.00007 0.00113
Br13 -0.00688 0.00700 -0.00782
Br14 -0.00235 -0.00072 -0.00145
Br15 0.00035 -0.00007 0.00033
Br16 0.00014 0.00591 0.00784
Br17 0.00081 0.00010 0.00040
Br18 0.00083 -0.00005 0.00119
Br19 -0.00152 -0.00401 -0.00376
Br20 -0.00284 -0.00078 -0.00218
Br21 0.00059 -0.00028 0.00041
Br22 0.00192 -0.00394 0.00604
Sm1 -0.00317 -0.00113 0.00182
Sm2 -0.00019 -0.00025 -0.00219
Sm3 0.00027 0.00031 -0.00230
Sm4 -0.00512 -0.00027 -0.00670
Sm5 -0.01894 0.01023 0.01158
Sm6 -0.01308 -0.01399 0.00932
Sm7 0.00058 -0.00019 -0.00162
Sm8 -0.00100 -0.00025 -0.00163
Au1 0.00083 -0.00128 0.00206
Au2 -0.00174 0.00105 -0.00039
Au3 0.00147 0.00353 -0.00407
Au4 0.00026 0.00104 0.00081
Au5 0.00133 -0.00035 0.00067
Au6 -0.00266 -0.00220 0.00162

Br11 moved by -0.00243 0.01480 0.00006
Br1 -0.00085 -0.00032 -0.00027
Br2 -0.00029 -0.00021 -0.00048
Br3 -0.00239 -0.00084 0.00180
Br4 0.00234 0.00286 0.00527
Br5 -0.00362 -0.00219 -0.00247
Br6 0.00265 0.00078 0.00283
Br7 0.00179 -0.00028 0.00222
Br8 -0.00216 0.00378 -0.00247
Br9 -0.00064 0.00001 0.00029
Br10 -0.00079 0.00514 -0.00044
Br11 0.00776 -0.06215 0.00380
Br12 -0.00069 0.00023 0.00058
Br13 -0.00793 0.00576 -0.00772
Br14 -0.00241 -0.00071 -0.00168
Br15 0.00041 -0.00007 -0.00002
Br16 -0.00036 0.00459 0.00749
Br17 0.00059 0.00004 0.00018
Br18 0.00062 0.00023 0.00032
Br19 0.00322 0.00609 0.00546
Br20 -0.00291 -0.00081 -0.00233
Br21 0.00066 -0.00024 0.00000
Br22 0.00421 0.00512 -0.00369
Sm1 0.00052 -0.00353 0.00169
Sm2 -0.00025 -0.00018 -0.00107
Sm3 0.00041 0.00022 -0.00130
Sm4 -0.00097 0.00484 0.00223
Sm5 -0.00875 0.00937 0.00570
Sm6 0.01159 0.02039 -0.00662
Sm7 0.00082 0.00000 -0.00070
Sm8 -0.00026 -0.00007 -0.00168
Au1 0.00026 -0.00032 -0.00046
Au2 -0.00170 0.00097 -0.00105
Au3 0.00058 0.00312 -0.00391
Au4 0.00001 0.00163 -0.00307
Au5 0.00141 -0.00079 0.00011
Au6 -0.00291 -0.00245 0.00143

Br11 moved by 0.00243 -0.01480 -0.00006
Br1 -0.00044 0.00011 -0.00011
Br2 -0.00103 0.00043 -0.00031
Br3 -0.00213 -0.00089 -0.00122
Br4 0.00218 -0.00113 -0.00594
Br5 -0.00188 0.00100 -0.00228
Br6 0.00280 0.00039 0.00195
Br7 0.00203 0.00043 0.00274
Br8 -0.00164 -0.00392 -0.00249
Br9 -0.00063 0.00040 0.00024
Br10 0.00210 -0.00565 -0.00009
Br11 -0.00816 0.06181 -0.00464
Br12 -0.00041 -0.00029 0.00104
Br13 0.00668 -0.00522 0.00778
Br14 -0.00239 -0.00078 -0.00163
Br15 0.00042 -0.00003 0.00002
Br16 0.00613 -0.00303 -0.00277
Br17 0.00070 0.00016 0.00016
Br18 0.00069 -0.00043 0.00044
Br19 -0.00396 -0.00594 -0.00538
Br20 -0.00292 -0.00074 -0.00230
Br21 0.00070 -0.00030 0.00006
Br22 0.00053 -0.00366 0.00708
Sm1 -0.00021 0.00371 0.00089
Sm2 -0.00005 0.00000 -0.00149
Sm3 0.00027 0.00010 -0.00149
Sm4 0.00029 -0.00515 0.00063
Sm5 0.01061 -0.00965 -0.00447
Sm6 -0.01215 -0.01885 0.00795
Sm7 0.00047 -0.00057 -0.00119
Sm8 -0.00093 -0.00012 -0.00006
Au1 0.00069 -0.00286 0.00104
Au2 -0.00165 0.00054 0.00028
Au3 0.00432 0.00130 0.00098
Au4 -0.00095 0.00152 0.00249
Au5 0.00194 -0.00073 0.00063
Au6 -0.00202 -0.00196 0.00145

Br11 moved by -0.00238 -0.00248 0.01460
Br1 -0.00062 0.00168 0.00128
Br2 -0.00013 -0.00144 0.00094
Br3 -0.00271 -0.00096 0.00056
Br4 0.00302 0.00610 0.00699
Br5 -0.00592 -0.00111 -0.00337
Br6 0.00271 0.00079 0.00262
Br7 0.00302 0.00121 0.00551
Br8 -0.00428 -0.00087 -0.00456
Br9 -0.00098 0.00017 0.00183
Br10 0.00182 -0.00066 -0.00328
Br11 0.01970 0.01664 -0.07508
Br12 -0.00084 -0.00034 0.00254
Br13 0.00658 -0.00558 0.00263
Br14 -0.00222 -0.00070 -0.00074
Br15 0.00007 -0.00008 0.00177
Br16 -0.00146 0.00695 0.00702
Br17 -0.00047 -0.00008 0.00258
Br18 0.00068 -0.00018 0.00239
Br19 0.00230 0.00491 0.00004
Br20 -0.00272 -0.00074 -0.00157
Br21 0.00027 -0.00035 0.00163
Br22 -0.00060 -0.00845 0.00868
Sm1 -0.00068 0.00031 0.00214
Sm2 0.00023 0.00018 -0.00578
Sm3 0.00075 0.00005 -0.00593
Sm4 0.00233 -0.00015 0.01343
Sm5 -0.01021 0.00510 0.01415
Sm6 -0.01203 -0.01528 0.01691
Sm7 0.00125 0.00120 -0.00447
Sm8 0.00048 -0.00055 -0.00382
Au1 0.00041 -0.00176 0.00184
Au2 -0.00120 0.00070 -0.00004
Au3 0.00497 0.00018 0.00090
Au4 -0.00315 -0.00389 0.00852
Au5 0.00187 -0.00102 0.00061
Au6 -0.00223 -0.00198 0.00112

Br11 moved by 0.00238 0.00248 -0.01460
Br1 -0.00067 -0.00183 -0.00164
Br2 -0.00118 0.00161 -0.00171
Br3 -0.00180 -0.00078 0.00006
Br4 0.00147 -0.00455 -0.00774
Br5 0.00049 -0.00007 -0.00139
Br6 0.00274 0.00037 0.00217
Br7 0.00078 -0.00108 -0.00058
Br8 0.00048 0.00074 -0.00039
Br9 -0.00029 0.00025 -0.00128
Br10 -0.00056 0.00026 0.00273
Br11 -0.01946 -0.01692 0.07239
Br12 -0.00026 0.00027 -0.00089
Br13 -0.00786 0.00610 -0.00272
Br14 -0.00259 -0.00079 -0.00255
Br15 0.00075 -0.00002 -0.00174
Br16 0.00719 -0.00526 -0.00231
Br17 0.00174 0.00027 -0.00219
Br18 0.00064 -0.00003 -0.00160
Br19 -0.00311 -0.00481 -0.00011
Br20 -0.00310 -0.00081 -0.00305
Br21 0.00110 -0.00020 -0.00155
Br22 0.00530 0.00967 -0.00518
Sm1 0.00094 -0.00014 0.00051
Sm2 -0.00053 -0.00036 0.00316
Sm3 -0.00006 0.00027 0.00309
Sm4 -0.00280 -0.00010 -0.00903
Sm5 0.01182 -0.00529 -0.01258
Sm6 0.01118 0.01666 -0.01520
Sm7 0.00002 -0.00181 0.00254
Sm8 -0.00169 0.00037 0.00203
Au1 0.00054 -0.00142 -0.00122
Au2 -0.00216 0.00083 -0.00073
Au3 -0.00013 0.00428 -0.00381
Au4 0.00227 0.00723 -0.00940
Au5 0.00148 -0.00049 0.00015
Au6 -0.00268 -0.00243 0.00176

Br13 moved by 0.01500 0.00007 -0.00027
Br1 -0.00126 -0.00047 -0.00103
Br2 -0.00090 0.00056 -0.00641
Br3 -0.00233 -0.00083 0.00013
Br4 0.00204 0.00089 -0.00042
Br5 -0.00120 0.00374 -0.00702
Br6 0.00296 0.00076 0.00214
Br7 0.00187 0.00008 0.00239
Br8 0.00001 -0.00384 -0.00754
Br9 -0.00060 0.00020 -0.00021
Br10 0.00284 0.00475 0.00453
Br11 0.00674 -0.00613 0.00641
Br12 -0.00046 -0.00004 0.00038
Br13 -0.06530 -0.00184 0.01810
Br14 -0.00239 -0.00071 -0.00188
Br15 0.00049 -0.00004 -0.00045
Br16 0.00457 0.00012 0.00395
Br17 0.00078 0.00032 -0.00080
Br18 0.00073 -0.00024 -0.00017
Br19 -0.00168 -0.00155 0.00084
Br20 -0.00292 -0.00079 -0.00249
Br21 0.00078 -0.00024 -0.00037
Br22 0.01527 0.00184 0.00067
Sm1 0.01508 0.01264 -0.00817
Sm2 -0.00029 -0.00011 -0.00044
Sm3 0.00020 0.00014 -0.00035
Sm4 0.01930 -0.00939 -0.00903
Sm5 0.00482 -0.00026 0.00629
Sm6 0.00147 0.00126 0.00066
Sm7 0.00078 -0.00024 -0.00029
Sm8 -0.00055 -0.00019 -0.00027
Au1 0.00060 -0.00160 0.00065
Au2 -0.00170 0.00073 -0.00037
Au3 0.00180 0.00198 -0.00051
Au4 -0.00058 0.00165 -0.00042
Au5 0.00163 -0.00088 0.00011
Au6 -0.00261 -0.00226 0.00138

Br13 moved by -0.01500 -0.00007 0.00027
Br1 -0.00001 0.00028 0.00068
Br2 -0.00037 -0.00035 0.00561
Br3 -0.00220 -0.00092 0.00049
Br4 0.00249 0.00086 -0.00018
Br5 -0.00427 -0.00488 0.00219
Br6 0.00249 0.00041 0.00265
Br7 0.00195 0.00007 0.00259
Br8 -0.00383 0.00363 0.00248
Br9 -0.00067 0.00022 0.00075
Br10 -0.00157 -0.00521 -0.00510
Br11 -0.00575 0.00633 -0.00819
Br12 -0.00065 -0.00003 0.00126
Br13 0.06496 0.00215 -0.01873
Br14 -0.00241 -0.00077 -0.00142
Br15 0.00033 -0.00006 0.00047
Br16 0.00126 0.00144 0.00067
Br17 0.00050 -0.00013 0.00117
Br18 0.00059 0.00003 0.00094
Br19 0.00086 0.00164 -0.00087
Br20 -0.00291 -0.00076 -0.00213
Br21 0.00059 -0.00030 0.00043
Br22 -0.01052 -0.00044 0.00271
Sm1 -0.01496 -0.01298 0.01108
Sm2 -0.00001 -0.00007 -0.00216
Sm3 0.00048 0.00017 -0.00248
Sm4 -0.02077 0.00984 0.01243
Sm5 -0.00356 0.00046 -0.00462
Sm6 -0.00273 -0.00068 0.00124
Sm7 0.00051 -0.00034 -0.00163
Sm8 -0.00064 0.00000 -0.00150
Au1 0.00035 -0.00159 -0.00004
Au2 -0.00165 0.00079 -0.00038
Au3 0.00312 0.00244 -0.00236
Au4 -0.00037 0.00154 -0.00018
Au5 0.00172 -0.00064 0.00064
Au6 -0.00231 -0.00216 0.00150

Br13 moved by -0.00243 0.01480 0.00006
Br1 -0.00099 0.00189 -0.00022
Br2 -0.00011 -0.00347 -0.00040
Br3 -0.00223 -0.00090 0.00039
Br4 0.00228 0.00067 -0.00025
Br5 0.00037 0.00417 -0.00834
Br6 0.00291 0.00069 0.00236
Br7 0.00187 0.00000 0.00238
Br8 -0.00411 0.00270 0.00207
Br9 -0.00063 0.00020 0.00018
Br10 0.00563 0.00652 0.00709
Br11 -0.00737 0.00543 -0.00836
Br12 -0.00056 0.00000 0.00083
Br13 0.00902 -0.05030 0.00206
Br14 -0.00245 -0.00080 -0.00156
Br15 0.00044 -0.00005 0.00028
Br16 0.00199 0.00646 0.00231
Br17 0.00010 -0.00027 0.00160
Br18 0.00139 -0.00030 -0.00121
Br19 -0.00159 0.00782 0.00010
Br20 -0.00285 -0.00079 -0.00243
Br21 0.00069 -0.00026 -0.00034
Br22 0.00154 -0.00224 0.00149
Sm1 0.00555 0.01150 -0.00451
Sm2 -0.00023 0.00044 -0.00116
Sm3 0.00042 -0.00045 -0.00130
Sm4 -0.00944 0.00965 0.00736
Sm5 -0.00033 0.00458 0.00016
Sm6 -0.00038 -0.00242 0.00066
Sm7 0.00071 -0.00044 -0.00094
Sm8 -0.00066 -0.00008 -0.00079
Au1 0.00046 -0.00162 -0.00005
Au2 -0.00185 0.00079 -0.00018
Au3 0.00178 0.00205 -0.00056
Au4 -0.00025 0.00179 -0.00018
Au5 0.00146 -0.00084 0.00001
Au6 -0.00255 -0.00212 0.00149

Br13 moved by 0.00243 -0.01480 -0.00006
Br1 -0.00030 -0.00209 -0.00014
Br2 -0.00118 0.00368 -0.00044
Br3 -0.00231 -0.00085 0.00024
Br4 0.00226 0.00108 -0.00035
Br5 -0.00575 -0.00530 0.00344
Br6 0.00254 0.00048 0.00244
Br7 0.00195 0.00016 0.00260
Br8 0.00033 -0.00285 -0.00712
Br9 -0.00064 0.00021 0.00037
Br10 -0.00447 -0.00697 -0.00775
Br11 0.00834 -0.00536 0.00659
Br12 -0.00054 -0.00006 0.00082
Br13 -0.00888 0.05108 -0.00239
Br14 -0.00235 -0.00068 -0.00173
Br15 0.00039 -0.00005 -0.00025
Br16 0.00383 -0.00492 0.00230
Br17 0.00117 0.00046 -0.00120
Br18 -0.00009 0.00009 0.00203
Br19 0.00074 -0.00777 -0.00013
Br20 -0.00297 -0.00076 -0.00219
Br21 0.00068 -0.00029 0.00042
Br22 0.00330 0.00375 0.00178
Sm1 -0.00582 -0.01208 0.00756
Sm2 -0.00007 -0.00062 -0.00146
Sm3 0.00026 0.00077 -0.00155
Sm4 0.00799 -0.00941 -0.00409
Sm5 0.00150 -0.00439 0.00143
Sm6 -0.00092 0.00299 0.00126
Sm7 0.00058 -0.00013 -0.00098
Sm8 -0.00054 -0.00012 -0.00098
Au1 0.00049 -0.00156 0.00066
Au2 -0.00150 0.00073 -0.00057
Au3 0.00314 0.00237 -0.00231
Au4 -0.00069 0.00139 -0.00042
Au5 0.00189 -0.00068 0.00075
Au6 -0.00237 -0.00229 0.00138

Br13 moved by -0.00238 -0.00248 0.01460
Br1 -0.00039 -0.00035 0.00034
Br2 -0.01299 -0.00133 0.02621
Br3 -0.00279 -0.00096 0.00138
Br4 0.00305 0.00099 0.00025
Br5 -0.00687 -0.00845 0.00491
Br6 0.00232 0.00024 0.00316
Br7 0.00207 0.00014 0.00313
Br8 -0.00506 0.00426 0.00198
Br9 -0.00086 0.00019 0.00200
Br10 0.00417 0.00533 0.00059
Br11 0.00837 -0.00605 0.00193
Br12 -0.00090 -0.00013 0.00241
Br13 0.02728 0.01442 -0.06201
Br14 -0.00230 -0.00145 -0.00090
Br15 0.00000 0.00019 0.00124
Br16 0.00038 -0.00050 -0.00011
Br17 0.00043 0.00023 0.00069
Br18 0.00036 -0.00024 0.00133
Br19 0.00082 -0.00077 -0.00219
Br20 -0.00304 -0.00009 -0.00152
Br21 0.00030 -0.00073 0.00135
Br22 -0.00153 0.00066 0.00100
Sm1 -0.00916 -0.00888 0.01670
Sm2 0.00262 0.00049 -0.00612
Sm3 0.00098 0.00028 -0.00408
Sm4 -0.00851 0.00217 0.01484
Sm5 0.00068 -0.00034 -0.00272
Sm6 -0.00064 0.00039 0.00209
Sm7 0.00066 -0.00041 -0.00370
Sm8 -0.00050 0.00016 -0.00341
Au1 0.00020 -0.00163 0.00050
Au2 -0.00162 0.00091 -0.00029
Au3 0.00323 0.00241 -0.00241
Au4 -0.00035 0.00150 -0.00026
Au5 0.00187 -0.00065 0.00065
Au6 -0.00228 -0.00201 0.00106

Br13 moved by 0.00238 0.00248 -0.01460
Br1 -0.00090 0.00014 -0.00072
Br2 0.01129 0.00151 -0.02608
Br3 -0.00172 -0.00079 -0.00079
Br4 0.00146 0.00076 -0.00087
Br5 0.00155 0.00752 -0.00992
Br6 0.00313 0.00094 0.00163
Br7 0.00175 0.00001 0.00184
Br8 0.00132 -0.00452 -0.00705
Br9 -0.00041 0.00022 -0.00147
Br10 -0.00292 -0.00575 -0.00107
Br11 -0.00736 0.00615 -0.00354
Br12 -0.00020 0.00006 -0.00078
Br13 -0.02754 -0.01359 0.06159
Br14 -0.00250 -0.00004 -0.00240
Br15 0.00082 -0.00028 -0.00124
Br16 0.00545 0.00201 0.00472
Br17 0.00087 -0.00004 -0.00036
Br18 0.00097 0.00004 -0.00057
Br19 -0.00164 0.00087 0.00220
Br20 -0.00279 -0.00145 -0.00311
Br21 0.00107 0.00018 -0.00130
Br22 0.00635 0.00084 0.00228
Sm1 0.00897 0.00836 -0.01384
Sm2 -0.00289 -0.00067 0.00356
Sm3 -0.00030 0.00004 0.00131
Sm4 0.00750 -0.00221 -0.01195
Sm5 0.00043 0.00054 0.00391
Sm6 -0.00063 0.00020 -0.00024
Sm7 0.00063 -0.00016 0.00181
Sm8 -0.00069 -0.00036 0.00168
Au1 0.00075 -0.00156 0.00009
Au2 -0.00173 0.00060 -0.00046
Au3 0.00168 0.00200 -0.00045
Au4 -0.00060 0.00168 -0.00034
Au5 0.00148 -0.00087 0.00010
Au6 -0.00264 -0.00240 0.00182

Br14 moved by 0.01500 0.00007 -0.00027
Br1 -0.00222 -0.00220 -0.00274
Br2 -0.00247 0.00008 -0.00024
Br3 -0.00225 -0.00089 0.00029
Br4 0.00234 0.00085 -0.00028
Br5 -0.00273 -0.00057 -0.00241
Br6 0.00278 0.00063 0.00204
Br7 0.00364 0.00091 0.00434
Br8 -0.00187 -0.00006 -0.00247
Br9 0.00205 -0.00249 -0.00464
Br10 0.00058 -0.00023 -0.00013
Br11 0.00051 0.00001 -0.00065
Br12 0.00001 0.00206 -0.00196
Br13 -0.00066 0.00022 0.00005
Br14 -0.08537 -0.00259 -0.01492
Br15 0.00201 -0.00067 -0.00252
Br16 0.00245 0.00075 0.00250
Br17 0.00064 -0.00082 0.00348
Br18 0.00420 0.00091 0.00495
Br19 -0.00041 0.00012 -0.00014
Br20 -0.00515 -0.00271 -0.00314
Br21 0.01353 0.00090 -0.00166
Br22 0.00198 0.00055 0.00182
Sm1 0.00155 0.00004 0.00114
Sm2 0.03859 -0.01967 0.00868
Sm3 0.02593 0.02446 0.00658
Sm4 0.00106 0.00044 0.00124
Sm5 0.00057 0.00018 0.00068
Sm6 -0.00071 0.00020 0.00090
Sm7 0.00031 -0.00046 -0.00024
Sm8 -0.00095 0.00000 -0.00029
Au1 0.00049 -0.00155 0.00029
Au2 -0.00161 0.00072 -0.00030
Au3 0.00248 0.00223 -0.00144
Au4 -0.00044 0.00162 -0.00067
Au5 0.00168 -0.00077 0.00037
Au6 -0.00253 -0.00223 0.00148

Br14 moved by -0.01500 -0.00007 0.00027
Br1 0.00091 0.00205 0.00243
Br2 0.00118 0.00008 -0.00048
Br3 -0.00227 -0.00086 0.00031
Br4 0.00219 0.00090 -0.00033
Br5 -0.00272 -0.00060 -0.00238
Br6 0.00268 0.00054 0.00275
Br7 0.00021 -0.00074 0.00068
Br8 -0.00195 -0.00010 -0.00250
Br9 -0.00332 0.00294 0.00523
Br10 0.00068 -0.00019 -0.00041
Br11 0.00060 0.00005 -0.00098
Br12 -0.00106 -0.00211 0.00357
Br13 -0.00070 0.00032 -0.00011
Br14 0.08269 0.00064 0.01226
Br15 -0.00119 0.00060 0.00254
Br16 0.00338 0.00079 0.00212
Br17 0.00064 0.00104 -0.00315
Br18 -0.00295 -0.00114 -0.00425
Br19 -0.00041 -0.00002 0.00013
Br20 -0.00068 0.00116 -0.00149
Br21 -0.01222 -0.00153 0.00179
Br22 0.00282 0.00093 0.00147
Sm1 -0.00126 0.00014 0.00145
Sm2 -0.04051 0.02101 -0.01180
Sm3 -0.02563 -0.02520 -0.00965
Sm4 -0.00176 -0.00076 0.00158
Sm5 0.00062 0.00001 0.00107
Sm6 -0.00058 0.00038 0.00101
Sm7 0.00095 -0.00013 -0.00167
Sm8 -0.00028 -0.00020 -0.00146
Au1 0.00046 -0.00163 0.00031
Au2 -0.00174 0.00080 -0.00046
Au3 0.00244 0.00218 -0.00144
Au4 -0.00051 0.00157 0.00006
Au5 0.00167 -0.00075 0.00038
Au6 -0.00239 -0.00218 0.00139

Br14 moved by -0.00243 0.01480 0.00006
Br1 -0.00080 0.00484 0.00835
Br2 -0.00215 0.00488 -0.00902
Br3 -0.00224 -0.00099 0.00026
Br4 0.00227 0.00087 -0.00028
Br5 -0.00268 -0.00059 -0.00229
Br6 0.00279 0.00069 0.00258
Br7 0.00245 0.00030 0.00320
Br8 -0.00197 -0.00022 -0.00267
Br9 -0.00572 0.00313 0.00719
Br10 0.00062 -0.00021 -0.00025
Br11 0.00054 0.00007 -0.00080
Br12 0.00377 0.00476 -0.00626
Br13 -0.00067 0.00023 -0.00077
Br14 0.01122 -0.06655 -0.00125
Br15 -0.00067 0.00545 0.00024
Br16 0.00296 0.00099 0.00225
Br17 -0.00023 0.00535 0.00022
Br18 0.00114 -0.00287 0.00042
Br19 -0.00041 0.00000 0.00073
Br20 -0.00459 0.00903 -0.00231
Br21 -0.00025 -0.00327 -0.00007
Br22 0.00228 0.00091 0.00174
Sm1 -0.00016 0.00222 0.00127
Sm2 -0.02286 0.01504 -0.00805
Sm3 0.01550 0.01874 0.00401
Sm4 0.00010 -0.00279 0.00140
Sm5 0.00056 0.00025 0.00108
Sm6 -0.00063 0.00003 0.00069
Sm7 0.00085 -0.00237 -0.00092
Sm8 -0.00093 0.00179 -0.00057
Au1 0.00072 -0.00143 0.00024
Au2 -0.00191 0.00084 -0.00044
Au3 0.00243 0.00222 -0.00141
Au4 -0.00040 0.00161 -0.00038
Au5 0.00156 -0.00076 0.00042
Au6 -0.00248 -0.00222 0.00147

Br14 moved by 0.00243 -0.01480 -0.00006
Br1 -0.00048 -0.00508 -0.00885
Br2 0.00083 -0.00463 0.00811
Br3 -0.00228 -0.00076 0.00035
Br4 0.00226 0.00087 -0.00033
Br5 -0.00277 -0.00058 -0.00250
Br6 0.00266 0.00048 0.00221
Br7 0.00136 -0.00017 0.00177
Br8 -0.00185 0.00007 -0.00231
Br9 0.00439 -0.00271 -0.00656
Br10 0.00064 -0.00020 -0.00028
Br11 0.00056 0.00000 -0.00084
Br12 -0.00493 -0.00486 0.00801
Br13 -0.00070 0.00032 0.00070
Br14 -0.01337 0.06547 -0.00121
Br15 0.00148 -0.00555 -0.00018
Br16 0.00287 0.00056 0.00237
Br17 0.00154 -0.00515 0.00011
Br18 0.00023 0.00267 0.00040
Br19 -0.00041 0.00010 -0.00075
Br20 -0.00128 -0.01058 -0.00233
Br21 0.00167 0.00275 0.00014
Br22 0.00252 0.00057 0.00156
Sm1 0.00045 -0.00204 0.00130
Sm2 0.02108 -0.01433 0.00505
Sm3 -0.01592 -0.01971 -0.00721
Sm4 -0.00079 0.00247 0.00142
Sm5 0.00063 -0.00006 0.00068
Sm6 -0.00065 0.00055 0.00122
Sm7 0.00044 0.00180 -0.00099
Sm8 -0.00026 -0.00200 -0.00116
Au1 0.00022 -0.00176 0.00036
Au2 -0.00144 0.00068 -0.00032
Au3 0.00249 0.00219 -0.00146
Au4 -0.00055 0.00157 -0.00022
Au5 0.00180 -0.00076 0.00034
Au6 -0.00244 -0.00219 0.00141

Br14 moved by -0.00238 -0.00248 0.01460
Br1 -0.00061 0.00574 0.00652
Br2 0.00164 -0.00677 0.00863
Br3 -0.00226 -0.00090 0.00044
Br4 0.00222 0.00082 -0.00006
Br5 -0.00277 -0.00070 -0.00210
Br6 0.00235 0.00066 0.00222
Br7 0.00298 0.00081 0.00443
Br8 -0.00177 0.00004 -0.00202
Br9 -0.00570 0.00439 0.00541
Br10 0.00053 -0.00019 0.00041
Br11 0.00039 -0.00003 0.00001
Br12 -0.00557 -0.00733 0.00785
Br13 -0.00090 0.00033 0.00080
Br14 -0.00279 0.00836 -0.04140
Br15 0.00176 -0.00060 -0.00156
Br16 0.00321 0.00068 0.00248
Br17 0.00055 -0.00060 -0.00119
Br18 0.00454 0.00089 0.00314
Br19 -0.00055 -0.00007 0.00065
Br20 -0.00302 -0.00217 -0.00254
Br21 -0.00256 -0.00030 -0.00049
Br22 0.00267 0.00086 0.00179
Sm1 0.00027 -0.00014 -0.00032
Sm2 0.00541 -0.00458 0.00575
Sm3 -0.00021 0.00035 0.00387
Sm4 -0.00165 -0.00006 0.00002
Sm5 0.00068 0.00013 -0.00028
Sm6 -0.00057 0.00030 -0.00035
Sm7 0.00169 0.00021 -0.00064
Sm8 0.00009 -0.00014 -0.00168
Au1 0.00034 -0.00173 0.00036
Au2 -0.00176 0.00082 -0.00032
Au3 0.00253 0.00229 -0.00164
Au4 -0.00044 0.00152 -0.00013
Au5 0.00173 -0.00071 0.00056
Au6 -0.00244 -0.00218 0.00137

Br14 moved by 0.00238 0.00248 -0.01460
Br1 -0.00066 -0.00610 -0.00704
Br2 -0.00303 0.00723 -0.00969
Br3 -0.00227 -0.00085 0.00016
Br4 0.00231 0.00093 -0.00055
Br5 -0.00268 -0.00047 -0.00269
Br6 0.00309 0.00051 0.00256
Br7 0.00088 -0.00063 0.00059
Br8 -0.00205 -0.00019 -0.00295
Br9 0.00432 -0.00386 -0.00477
Br10 0.00073 -0.00022 -0.00095
Br11 0.00072 0.00009 -0.00165
Br12 0.00432 0.00703 -0.00601
Br13 -0.00046 0.00021 -0.00086
Br14 -0.00204 -0.00996 0.03802
Br15 -0.00092 0.00052 0.00155
Br16 0.00262 0.00088 0.00215
Br17 0.00074 0.00079 0.00158
Br18 -0.00327 -0.00111 -0.00238
Br19 -0.00028 0.00017 -0.00065
Br20 -0.00283 0.00062 -0.00209
Br21 0.00392 -0.00024 0.00054
Br22 0.00213 0.00062 0.00151
Sm1 0.00002 0.00033 0.00288
Sm2 -0.00555 0.00433 -0.00822
Sm3 0.00108 0.00016 -0.00660
Sm4 0.00099 -0.00027 0.00278
Sm5 0.00052 0.00007 0.00203
Sm6 -0.00071 0.00028 0.00225
Sm7 -0.00039 -0.00078 -0.00125
Sm8 -0.00129 -0.00006 -0.00006
Au1 0.00061 -0.00145 0.00024
Au2 -0.00160 0.00070 -0.00044
Au3 0.00239 0.00212 -0.00123
Au4 -0.00050 0.00166 -0.00047
Au5 0.00163 -0.00081 0.00020
Au6 -0.00248 -0.00223 0.00151

Br15 moved by 0.01500 0.00007 -0.00027
Br1 -0.00064 -0.00024 -0.00062
Br2 -0.00053 0.00037 -0.00137
Br3 -0.00246 -0.00095 0.00061
Br4 0.00196 0.00089 -0.00073
Br5 -0.00266 -0.00049 -0.00255
Br6 0.00521 -0.00298 -0.00285
Br7 0.00169 0.00285 -0.00093
Br8 -0.00196 -0.00011 -0.00263
Br9 0.00338 -0.00418 0.00618
Br10 0.00068 -0.00020 -0.00064
Br11 0.00061 0.00004 -0.00119
Br12 0.00055 0.00371 0.00444
Br13 -0.00060 0.00031 -0.00046
Br14 -0.00073 -0.00155 -0.00010
Br15 -0.06153 0.00128 0.01619
Br16 0.00292 0.00080 0.00210
Br17 0.00033 0.00073 -0.00610
Br18 0.00010 -0.00058 -0.00039
Br19 -0.00034 0.00005 -0.00034
Br20 0.01016 0.00066 -0.00366
Br21 -0.00059 -0.00162 0.00090
Br22 0.00240 0.00073 0.00149
Sm1 0.00002 0.00007 0.00224
Sm2 0.02119 -0.01083 -0.01268
Sm3 0.01359 0.01112 -0.00917
Sm4 -0.00042 -0.00017 0.00213
Sm5 0.00080 0.00006 0.00143
Sm6 -0.00056 0.00035 0.00159
Sm7 0.00617 -0.00016 0.00830
Sm8 0.00210 0.00063 -0.00127
Au1 0.00044 -0.00171 -0.00006
Au2 -0.00198 0.00076 -0.00091
Au3 0.00243 0.00213 -0.00133
Au4 -0.00046 0.00166 -0.00007
Au5 0.00153 -0.00076 0.00056
Au6 -0.00279 -0.00264 0.00188

Br15 moved by -0.01500 -0.00007 0.00027
Br1 -0.00065 0.00004 0.00026
Br2 -0.00079 -0.00016 0.00058
Br3 -0.00207 -0.00081 0.00000
Br4 0.00257 0.00086 0.00013
Br5 -0.00279 -0.00068 -0.00224
Br6 0.00021 0.00422 0.00774
Br7 0.00216 -0.00271 0.00594
Br8 -0.00186 -0.00005 -0.00235
Br9 -0.00457 0.00450 -0.00555
Br10 0.00059 -0.00022 0.00010
Br11 0.00049 0.00002 -0.00045
Br12 -0.00166 -0.00375 -0.00279
Br13 -0.00077 0.00024 0.00039
Br14 -0.00407 0.00004 -0.00319
Br15 0.06140 -0.00108 -0.01548
Br16 0.00291 0.00075 0.00252
Br17 0.00090 -0.00054 0.00649
Br18 0.00121 0.00035 0.00115
Br19 -0.00048 0.00005 0.00032
Br20 -0.01590 -0.00211 -0.00104
Br21 0.00195 0.00109 -0.00082
Br22 0.00240 0.00076 0.00180
Sm1 0.00027 0.00011 0.00037
Sm2 -0.02067 0.00985 0.00948
Sm3 -0.01276 -0.01034 0.00610
Sm4 -0.00025 -0.00015 0.00069
Sm5 0.00040 0.00014 0.00033
Sm6 -0.00073 0.00023 0.00032
Sm7 -0.00499 -0.00043 -0.01022
Sm8 -0.00332 -0.00083 -0.00048
Au1 0.00051 -0.00148 0.00065
Au2 -0.00138 0.00076 0.00014
Au3 0.00249 0.00229 -0.00154
Au4 -0.00049 0.00153 -0.00054
Au5 0.00183 -0.00076 0.00019
Au6 -0.00212 -0.00176 0.00099

Br15 moved by -0.00243 0.01480 0.00006
Br1 -0.00008 -0.00027 -0.00139
Br2 -0.00121 -0.00028 0.00097
Br3 -0.00227 -0.00060 0.00036
Br4 0.00226 0.00095 -0.00027
Br5 -0.00277 -0.00061 -0.00235
Br6 -0.00043 0.00338 0.00762
Br7 0.00265 0.00305 -0.00185
Br8 -0.00189 -0.00002 -0.00251
Br9 -0.00588 0.00411 -0.00603
Br10 0.00062 -0.00020 -0.00029
Br11 0.00056 0.00002 -0.00079
Br12 0.00343 0.00606 0.00703
Br13 -0.00068 0.00027 0.00027
Br14 -0.00332 0.00479 -0.00165
Br15 0.01110 -0.04596 -0.00188
Br16 0.00288 0.00074 0.00241
Br17 0.00130 -0.00326 -0.00010
Br18 0.00037 0.00170 0.00039
Br19 -0.00043 0.00007 -0.00025
Br20 -0.00372 -0.00351 -0.00252
Br21 -0.00071 0.00747 0.00008
Br22 0.00247 0.00071 0.00155
Sm1 0.00021 -0.00043 0.00122
Sm2 -0.00910 0.00914 0.00470
Sm3 0.00499 0.00945 -0.00620
Sm4 -0.00045 0.00028 0.00135
Sm5 0.00057 0.00018 0.00078
Sm6 -0.00067 0.00033 0.00094
Sm7 -0.00022 0.00535 -0.00073
Sm8 -0.00007 -0.00301 -0.00083
Au1 0.00021 -0.00178 -0.00002
Au2 -0.00139 0.00076 0.00011
Au3 0.00246 0.00224 -0.00148
Au4 -0.00035 0.00152 0.00021
Au5 0.00177 -0.00079 0.00006
Au6 -0.00225 -0.00181 0.00106

Br15 moved by 0.00243 -0.01480 -0.00006
Br1 -0.00119 0.00007 0.00100
Br2 -0.00009 0.00050 -0.00178
Br3 -0.00226 -0.00115 0.00025
Br4 0.00227 0.00080 -0.00034
Br5 -0.00268 -0.00056 -0.00245
Br6 0.00581 -0.00219 -0.00272
Br7 0.00113 -0.00292 0.00690
Br8 -0.00193 -0.00013 -0.00248
Br9 0.00471 -0.00371 0.00666
Br10 0.00064 -0.00021 -0.00027
Br11 0.00054 0.00005 -0.00086
Br12 -0.00443 -0.00607 -0.00528
Br13 -0.00068 0.00027 -0.00035
Br14 -0.00147 -0.00627 -0.00163
Br15 -0.01164 0.04567 0.00230
Br16 0.00295 0.00081 0.00221
Br17 -0.00005 0.00345 0.00054
Br18 0.00094 -0.00191 0.00038
Br19 -0.00039 0.00003 0.00022
Br20 -0.00216 0.00195 -0.00208
Br21 0.00211 -0.00804 0.00000
Br22 0.00233 0.00078 0.00174
Sm1 0.00008 0.00061 0.00141
Sm2 0.00956 -0.00983 -0.00774
Sm3 -0.00382 -0.00843 0.00299
Sm4 -0.00022 -0.00060 0.00150
Sm5 0.00062 0.00002 0.00099
Sm6 -0.00062 0.00024 0.00099
Sm7 0.00152 -0.00591 -0.00116
Sm8 -0.00111 0.00281 -0.00095
Au1 0.00074 -0.00141 0.00061
Au2 -0.00197 0.00077 -0.00087
Au3 0.00246 0.00217 -0.00139
Au4 -0.00061 0.00167 -0.00082
Au5 0.00158 -0.00074 0.00067
Au6 -0.00267 -0.00260 0.00181

Br15 moved by -0.00238 -0.00248 0.01460
Br1 -0.00092 -0.00025 0.00073
Br2 -0.00087 0.00020 0.00022
Br3 -0.00230 -0.00098 0.00064
Br4 0.00242 0.00069 0.00024
Br5 -0.00284 -0.00074 -0.00180
Br6 -0.00074 0.00472 0.00688
Br7 0.00059 -0.00524 0.00782
Br8 -0.00162 -0.00001 -0.00154
Br9 0.00464 -0.00375 0.00215
Br10 0.00037 -0.00022 0.00148
Br11 0.00025 -0.00004 0.00094
Br12 0.00225 0.00419 0.00078
Br13 -0.00112 0.00045 0.00120
Br14 -0.00505 -0.00170 -0.00392
Br15 0.02329 0.00772 -0.07916
Br16 0.00302 0.00011 0.00308
Br17 -0.01132 -0.00185 0.02649
Br18 0.00090 -0.00024 0.00097
Br19 -0.00072 -0.00024 0.00133
Br20 -0.00697 -0.00105 -0.00294
Br21 0.00194 -0.00105 -0.00216
Br22 0.00227 0.00145 0.00244
Sm1 0.00079 0.00027 -0.00145
Sm2 -0.00788 0.00178 0.01127
Sm3 -0.00624 -0.00511 0.01138
Sm4 0.00227 0.00011 -0.00347
Sm5 0.00073 0.00008 -0.00170
Sm6 -0.00068 0.00032 -0.00175
Sm7 0.00384 -0.00106 0.01657
Sm8 -0.00125 0.00044 0.00019
Au1 0.00081 -0.00068 0.00139
Au2 -0.00111 0.00032 0.00040
Au3 0.00277 0.00239 -0.00188
Au4 -0.00044 0.00115 0.00035
Au5 0.00139 -0.00029 0.00155
Au6 -0.00248 -0.00190 0.00130

Br15 moved by 0.00238 0.00248 -0.01460
Br1 -0.00038 0.00005 -0.00107
Br2 -0.00046 0.00001 -0.00097
Br3 -0.00222 -0.00077 -0.00004
Br4 0.00211 0.00106 -0.00085
Br5 -0.00261 -0.00043 -0.00299
Br6 0.00610 -0.00344 -0.00199
Br7 0.00318 0.00521 -0.00268
Br8 -0.00220 -0.00015 -0.00342
Br9 -0.00584 0.00413 -0.00163
Br10 0.00090 -0.00020 -0.00200
Br11 0.00085 0.00011 -0.00257
Br12 -0.00334 -0.00425 0.00081
Br13 -0.00024 0.00009 -0.00125
Br14 0.00025 0.00024 0.00063
Br15 -0.02371 -0.00820 0.07847
Br16 0.00280 0.00145 0.00155
Br17 0.01301 0.00210 -0.02706
Br18 0.00042 0.00003 -0.00017
Br19 -0.00010 0.00034 -0.00133
Br20 0.00112 -0.00052 -0.00166
Br21 -0.00059 0.00052 0.00221
Br22 0.00254 0.00003 0.00086
Sm1 -0.00050 -0.00009 0.00400
Sm2 0.00791 -0.00223 -0.01395
Sm3 0.00731 0.00602 -0.01442
Sm4 -0.00298 -0.00043 0.00627
Sm5 0.00046 0.00011 0.00343
Sm6 -0.00061 0.00026 0.00364
Sm7 -0.00226 0.00055 -0.01689
Sm8 0.00002 -0.00064 -0.00189
Au1 0.00015 -0.00248 -0.00076
Au2 -0.00224 0.00119 -0.00113
Au3 0.00215 0.00203 -0.00100
Au4 -0.00051 0.00203 -0.00094
Au5 0.00196 -0.00122 -0.00077
Au6 -0.00244 -0.00251 0.00157

Br16 moved by 0.01500 0.00007 -0.00027
Br1 0.00290 0.00091 0.00456
Br2 -0.00058 -0.00073 0.00305
Br3 -0.00221 -0.00082 0.00041
Br4 0.00229 0.00085 -0.00045
Br5 -0.00050 0.00076 0.00038
Br6 0.00271 0.00056 0.00244
Br7 0.00193 0.00006 0.00250
Br8 -0.00191 -0.00002 -0.00287
Br9 -0.00068 0.00021 0.00043
Br10 0.00094 0.00157 -0.00248
Br11 0.00332 -0.00288 -0.00538
Br12 -0.00062 -0.00003 0.00099
Br13 0.00090 -0.00037 -0.00245
Br14 -0.00287 -0.00078 -0.00143
Br15 0.00042 -0.00009 0.00010
Br16 -0.07986 -0.00152 -0.01402
Br17 -0.00106 0.00027 0.00012
Br18 -0.00082 -0.00221 -0.00218
Br19 0.01265 0.00144 -0.00183
Br20 -0.00332 -0.00096 -0.00214
Br21 0.00068 -0.00021 -0.00010
Br22 0.00017 -0.00125 0.00085
Sm1 0.02490 0.02554 0.01004
Sm2 0.00133 0.00052 -0.00155
Sm3 0.00171 0.00008 -0.00162
Sm4 0.03803 -0.02096 0.01178
Sm5 -0.00001 -0.00017 0.00159
Sm6 -0.00064 0.00045 0.00186
Sm7 0.00062 -0.00026 -0.00119
Sm8 -0.00063 -0.00012 -0.00101
Au1 0.00047 -0.00160 0.00030
Au2 -0.00162 0.00076 -0.00047
Au3 0.00257 0.00230 -0.00175
Au4 -0.00042 0.00158 -0.00026
Au5 0.00169 -0.00070 0.00042
Au6 -0.00247 -0.00219 0.00139

Br16 moved by -0.01500 -0.00007 0.00027
Br1 -0.00413 -0.00108 -0.00484
Br2 -0.00072 0.00091 -0.00380
Br3 -0.00232 -0.00093 0.00020
Br4 0.00224 0.00090 -0.00016
Br5 -0.00498 -0.00196 -0.00524
Br6 0.00273 0.00061 0.00235
Br7 0.00189 0.00009 0.00248
Br8 -0.00192 -0.00013 -0.00211
Br9 -0.00058 0.00020 0.00011
Br10 0.00028 -0.00201 0.00198
Br11 -0.00222 0.00290 0.00370
Br12 -0.00048 -0.00003 0.00065
Br13 -0.00227 0.00089 0.00238
Br14 -0.00194 -0.00071 -0.00186
Br15 0.00040 -0.00001 -0.00008
Br16 0.08372 0.00355 0.01802
Br17 0.00234 -0.00003 0.00019
Br18 0.00215 0.00196 0.00291
Br19 -0.01339 -0.00125 0.00175
Br20 -0.00251 -0.00059 -0.00249
Br21 0.00068 -0.00033 0.00016
Br22 0.00464 0.00274 0.00245
Sm1 -0.02430 -0.02435 -0.00719
Sm2 -0.00161 -0.00070 -0.00104
Sm3 -0.00102 0.00024 -0.00119
Sm4 -0.03722 0.01917 -0.00845
Sm5 0.00124 0.00038 0.00016
Sm6 -0.00061 0.00012 0.00005
Sm7 0.00067 -0.00031 -0.00072
Sm8 -0.00056 -0.00008 -0.00075
Au1 0.00048 -0.00158 0.00030
Au2 -0.00174 0.00076 -0.00028
Au3 0.00234 0.00212 -0.00112
Au4 -0.00053 0.00161 -0.00034
Au5 0.00166 -0.00082 0.00033
Au6 -0.00245 -0.00223 0.00149

Br16 moved by -0.00243 0.01480 0.00006
Br1 -0.00028 -0.00285 -0.00029
Br2 -0.00150 0.00562 -0.00028
Br3 -0.00224 -0.00087 0.00027
Br4 0.00226 0.00105 -0.00027
Br5 -0.00174 -0.00028 -0.00111
Br6 0.00271 0.00057 0.00233
Br7 0.00194 0.00020 0.00260
Br8 -0.00189 0.00000 -0.00233
Br9 -0.00063 0.00022 0.00026
Br10 0.00455 0.00471 -0.00695
Br11 -0.00480 0.00347 0.00576
Br12 -0.00054 -0.00007 0.00082
Br13 -0.00162 0.00596 -0.00010
Br14 -0.00235 -0.00053 -0.00175
Br15 0.00042 -0.00007 -0.00069
Br16 0.01258 -0.06603 -0.00004
Br17 -0.00062 0.00434 -0.00752
Br18 0.00048 0.00430 0.00830
Br19 -0.00118 -0.00268 -0.00019
Br20 -0.00303 -0.00059 -0.00222
Br21 0.00068 -0.00030 0.00075
Br22 0.00082 0.01056 0.00166
Sm1 0.01661 0.02063 0.00803
Sm2 0.00024 -0.00259 -0.00129
Sm3 0.00001 0.00214 -0.00141
Sm4 -0.02088 0.01335 -0.00457
Sm5 0.00083 -0.00212 0.00077
Sm6 -0.00097 0.00221 0.00115
Sm7 0.00064 -0.00013 -0.00071
Sm8 -0.00059 -0.00020 -0.00107
Au1 0.00045 -0.00155 0.00034
Au2 -0.00159 0.00078 -0.00043
Au3 0.00249 0.00225 -0.00143
Au4 -0.00062 0.00148 -0.00024
Au5 0.00180 -0.00078 0.00042
Au6 -0.00244 -0.00221 0.00142

Br16 moved by 0.00243 -0.01480 -0.00006
Br1 -0.00105 0.00265 -0.00011
Br2 0.00017 -0.00541 -0.00046
Br3 -0.00229 -0.00087 0.00034
Br4 0.00227 0.00070 -0.00033
Br5 -0.00370 -0.00087 -0.00367
Br6 0.00274 0.00060 0.00246
Br7 0.00187 -0.00005 0.00238
Br8 -0.00193 -0.00015 -0.00264
Br9 -0.00063 0.00020 0.00028
Br10 -0.00323 -0.00508 0.00631
Br11 0.00598 -0.00344 -0.00750
Br12 -0.00056 0.00000 0.00082
Br13 0.00027 -0.00541 -0.00001
Br14 -0.00246 -0.00096 -0.00154
Br15 0.00040 -0.00002 0.00071
Br16 -0.00938 0.06713 0.00379
Br17 0.00191 -0.00418 0.00800
Br18 0.00083 -0.00448 -0.00740
Br19 0.00030 0.00276 0.00017
Br20 -0.00280 -0.00095 -0.00240
Br21 0.00069 -0.00024 -0.00067
Br22 0.00402 -0.00907 0.00165
Sm1 -0.01521 -0.01911 -0.00500
Sm2 -0.00053 0.00241 -0.00131
Sm3 0.00067 -0.00183 -0.00139
Sm4 0.02166 -0.01458 0.00781
Sm5 0.00036 0.00231 0.00099
Sm6 -0.00032 -0.00163 0.00073
Sm7 0.00065 -0.00045 -0.00120
Sm8 -0.00060 0.00000 -0.00069
Au1 0.00049 -0.00163 0.00026
Au2 -0.00176 0.00074 -0.00032
Au3 0.00244 0.00216 -0.00145
Au4 -0.00033 0.00170 -0.00036
Au5 0.00155 -0.00074 0.00033
Au6 -0.00248 -0.00221 0.00145

Br16 moved by -0.00238 -0.00248 0.01460
Br1 0.00336 0.00085 0.00274
Br2 -0.00076 -0.00067 -0.00182
Br3 -0.00227 -0.00093 0.00070
Br4 0.00228 0.00075 0.00017
Br5 -0.00069 0.00083 0.00018
Br6 0.00266 0.00052 0.00270
Br7 0.00200 0.00010 0.00283
Br8 -0.00218 0.00006 -0.00257
Br9 -0.00076 0.00019 0.00106
Br10 -0.00362 -0.00673 0.00586
Br11 -0.00426 0.00410 0.00338
Br12 -0.00066 -0.00006 0.00149
Br13 0.00072 -0.00030 -0.00168
Br14 -0.00213 -0.00081 -0.00149
Br15 0.00022 0.00003 0.00085
Br16 0.00004 0.00803 -0.03566
Br17 0.00276 -0.00632 0.00868
Br18 0.00066 0.00546 0.00690
Br19 -0.00399 -0.00018 -0.00055
Br20 -0.00265 -0.00065 -0.00217
Br21 0.00052 -0.00043 0.00067
Br22 0.00229 -0.00064 0.00142
Sm1 0.00005 0.00107 0.00689
Sm2 -0.00145 0.00005 -0.00257
Sm3 0.00045 -0.00009 -0.00305
Sm4 0.00548 -0.00463 0.00880
Sm5 0.00188 0.00046 0.00058
Sm6 -0.00010 0.00016 -0.00003
Sm7 0.00067 -0.00032 -0.00226
Sm8 -0.00052 -0.00001 -0.00208
Au1 0.00049 -0.00159 0.00058
Au2 -0.00165 0.00082 -0.00023
Au3 0.00238 0.00219 -0.00172
Au4 -0.00044 0.00161 -0.00023
Au5 0.00167 -0.00079 0.00039
Au6 -0.00244 -0.00213 0.00122

Br16 moved by 0.00238 0.00248 -0.01460
Br1 -0.00459 -0.00104 -0.00307
Br2 -0.00056 0.00089 0.00101
Br3 -0.00225 -0.00082 -0.00010
Br4 0.00225 0.00100 -0.00078
Br5 -0.00482 -0.00204 -0.00503
Br6 0.00279 0.00065 0.00209
Br7 0.00181 0.00006 0.00214
Br8 -0.00163 -0.00022 -0.00240
Br9 -0.00051 0.00022 -0.00053
Br10 0.00501 0.00654 -0.00657
Br11 0.00547 -0.00415 -0.00510
Br12 -0.00044 0.00000 0.00014
Br13 -0.00210 0.00083 0.00163
Br14 -0.00267 -0.00068 -0.00181
Br15 0.00060 -0.00013 -0.00083
Br16 0.00584 -0.00634 0.04037
Br17 -0.00141 0.00629 -0.00805
Br18 0.00064 -0.00552 -0.00598
Br19 0.00317 0.00027 0.00056
Br20 -0.00318 -0.00089 -0.00246
Br21 0.00084 -0.00012 -0.00061
Br22 0.00253 0.00213 0.00188
Sm1 0.00007 -0.00108 -0.00441
Sm2 0.00113 -0.00023 -0.00001
Sm3 0.00024 0.00040 0.00026
Sm4 -0.00628 0.00437 -0.00611
Sm5 -0.00069 -0.00027 0.00117
Sm6 -0.00118 0.00042 0.00192
Sm7 0.00062 -0.00025 0.00036
Sm8 -0.00067 -0.00018 0.00033
Au1 0.00046 -0.00159 0.00002
Au2 -0.00171 0.00070 -0.00053
Au3 0.00254 0.00222 -0.00115
Au4 -0.00051 0.00158 -0.00037
Au5 0.00169 -0.00072 0.00036
Au6 -0.00248 -0.00228 0.00165

Sm1 moved by 0.01500 0.00007 -0.00027
Br1 0.00969 -0.00265 0.00426
Br2 0.00670 0.00270 0.00220
Br3 -0.00220 -0.00087 0.00063
Br4 0.00238 0.00079 0.00002
Br5 -0.00349 -0.00074 -0.00086
Br6 0.00250 0.00037 0.00268
Br7 0.00194 0.00021 0.00285
Br8 -0.00206 -0.00034 -0.00163
Br9 -0.00054 0.00032 0.00081
Br10 0.00484 -0.00020 0.00243
Br11 0.00385 0.00092 -0.00095
Br12 -0.00052 -0.00013 0.00129
Br13 0.01456 0.00896 -0.00590
Br14 -0.00100 -0.00081 -0.00128
Br15 0.00028 -0.00001 0.00071
Br16 0.02738 0.02046 0.00953
Br17 0.00303 0.00110 0.00168
Br18 0.01401 0.00128 -0.00305
Br19 0.02105 -0.00639 -0.00621
Br20 -0.00147 -0.00015 -0.00326
Br21 0.00058 -0.00038 0.00293
Br22 0.04112 -0.01417 0.01068
Sm1 -0.10121 0.00500 0.00211
Sm2 -0.00461 -0.00571 -0.00415
Sm3 -0.00709 0.00391 -0.00265
Sm4 -0.02653 -0.01344 -0.00124
Sm5 -0.00073 -0.00076 -0.00308
Sm6 -0.00299 0.00059 -0.00668
Sm7 0.00045 -0.00032 -0.00188
Sm8 -0.00081 -0.00011 -0.00233
Au1 0.00039 -0.00167 0.00046
Au2 -0.00167 0.00089 -0.00012
Au3 0.00278 0.00250 -0.00183
Au4 -0.00038 0.00178 -0.00005
Au5 0.00208 -0.00079 0.00064
Au6 -0.00231 -0.00215 0.00125

Sm1 moved by -0.01500 -0.00007 0.00027
Br1 -0.01086 0.00220 -0.00442
Br2 -0.00804 -0.00246 -0.00298
Br3 -0.00233 -0.00088 -0.00002
Br4 0.00215 0.00096 -0.00063
Br5 -0.00195 -0.00043 -0.00393
Br6 0.00295 0.00080 0.00211
Br7 0.00189 -0.00006 0.00212
Br8 -0.00174 0.00019 -0.00333
Br9 -0.00073 0.00009 -0.00027
Br10 -0.00353 -0.00022 -0.00299
Br11 -0.00276 -0.00086 -0.00063
Br12 -0.00059 0.00007 0.00036
Br13 -0.01567 -0.00791 0.00557
Br14 -0.00382 -0.00068 -0.00202
Br15 0.00054 -0.00009 -0.00069
Br16 -0.02181 -0.01974 -0.00512
Br17 -0.00175 -0.00091 -0.00134
Br18 -0.01320 -0.00158 0.00438
Br19 -0.02096 0.00572 0.00567
Br20 -0.00438 -0.00139 -0.00135
Br21 0.00079 -0.00016 -0.00285
Br22 -0.03790 0.01706 -0.00788
Sm1 0.10247 -0.00485 0.00111
Sm2 0.00436 0.00556 0.00156
Sm3 0.00782 -0.00361 -0.00016
Sm4 0.02591 0.01315 0.00418
Sm5 0.00191 0.00093 0.00482
Sm6 0.00168 0.00001 0.00853
Sm7 0.00083 -0.00026 -0.00003
Sm8 -0.00039 -0.00008 0.00057
Au1 0.00056 -0.00151 0.00013
Au2 -0.00169 0.00063 -0.00063
Au3 0.00214 0.00191 -0.00104
Au4 -0.00057 0.00141 -0.00055
Au5 0.00128 -0.00073 0.00012
Au6 -0.00261 -0.00227 0.00163

Sm1 moved by -0.00243 0.01480 0.00006
Br1 -0.00907 0.00766 -0.00701
Br2 0.00530 0.01224 0.00838
Br3 -0.00245 -0.00083 0.00031
Br4 0.00245 0.00103 -0.00062
Br5 -0.00311 -0.00219 -0.00288
Br6 0.00268 0.00046 0.00246
Br7 0.00189 0.00017 0.00247
Br8 -0.00168 0.00162 -0.00217
Br9 -0.00080 0.00025 0.00018
Br10 -0.00006 0.00412 -0.00069
Br11 0.00122 -0.00353 -0.00093
Br12 -0.00039 -0.00008 0.00103
Br13 0.00963 0.01320 -0.00364
Br14 -0.00268 0.00139 -0.00161
Br15 0.00042 -0.00058 -0.00002
Br16 0.02315 0.02077 0.01012
Br17 0.00114 -0.00388 -0.00003
Br18 -0.00021 0.00603 0.00084
Br19 -0.01367 0.00854 0.00246
Br20 -0.00254 -0.00328 -0.00232
Br21 0.00069 0.00027 0.00026
Br22 -0.02491 0.01511 -0.00591
Sm1 0.02234 -0.13602 -0.00084
Sm2 -0.00489 -0.00209 0.00413
Sm3 0.00500 0.00130 -0.00712
Sm4 -0.00971 0.05864 0.00163
Sm5 -0.00058 0.00042 -0.00526
Sm6 0.00095 -0.00019 0.00947
Sm7 0.00074 -0.00047 -0.00097
Sm8 -0.00063 0.00002 -0.00098
Au1 0.00041 -0.00149 -0.00008
Au2 -0.00167 0.00066 -0.00059
Au3 0.00257 0.00209 -0.00129
Au4 -0.00048 0.00133 -0.00055
Au5 0.00142 -0.00051 0.00029
Au6 -0.00247 -0.00219 0.00148

Sm1 moved by 0.00243 -0.01480 -0.00006
Br1 0.00818 -0.00850 0.00727
Br2 -0.00642 -0.01127 -0.00849
Br3 -0.00208 -0.00092 0.00030
Br4 0.00208 0.00072 0.00001
Br5 -0.00233 0.00102 -0.00191
Br6 0.00276 0.00071 0.00232
Br7 0.00193 -0.00001 0.00251
Br8 -0.00213 -0.00177 -0.00277
Br9 -0.00046 0.00017 0.00036
Br10 0.00138 -0.00452 0.00007
Br11 -0.00014 0.00360 -0.00067
Br12 -0.00071 0.00001 0.00061
Br13 -0.01046 -0.01180 0.00316
Br14 -0.00211 -0.00288 -0.00171
Br15 0.00040 0.00048 0.00003
Br16 -0.01827 -0.02053 -0.00589
Br17 0.00015 0.00408 0.00035
Br18 0.00153 -0.00624 0.00002
Br19 0.01360 -0.00903 -0.00287
Br20 -0.00330 0.00173 -0.00230
Br21 0.00068 -0.00082 -0.00015
Br22 0.02838 -0.01274 0.00885
Sm1 -0.02165 0.13618 0.00367
Sm2 0.00457 0.00185 -0.00671
Sm3 -0.00437 -0.00093 0.00431
Sm4 0.00909 -0.05891 0.00121
Sm5 0.00175 -0.00027 0.00698
Sm6 -0.00227 0.00079 -0.00760
Sm7 0.00054 -0.00011 -0.00093
Sm8 -0.00057 -0.00022 -0.00079
Au1 0.00054 -0.00169 0.00067
Au2 -0.00169 0.00086 -0.00016
Au3 0.00235 0.00233 -0.00158
Au4 -0.00047 0.00186 -0.00005
Au5 0.00194 -0.00102 0.00047
Au6 -0.00245 -0.00222 0.00140

Sm1 moved by -0.00238 -0.00248 0.01460
Br1 0.00746 -0.00772 0.02009
Br2 0.00341 0.00789 0.01885
Br3 -0.00227 -0.00075 -0.00146
Br4 0.00234 0.00172 -0.00252
Br5 -0.00187 0.00008 -0.00241
Br6 0.00307 0.00144 0.00040
Br7 0.00143 -0.00032 0.00048
Br8 -0.00175 -0.00039 -0.00410
Br9 0.00011 0.00000 -0.00407
Br10 0.00730 -0.00054 0.00481
Br11 -0.00067 0.00077 0.00000
Br12 0.00021 0.00035 -0.00357
Br13 -0.01401 -0.01051 0.01393
Br14 -0.00280 -0.00113 -0.00335
Br15 0.00130 0.00009 -0.00268
Br16 0.00341 0.00138 0.00798
Br17 0.00151 0.00081 0.00187
Br18 -0.01054 -0.00290 0.00702
Br19 -0.01245 0.00390 0.01218
Br20 -0.00352 -0.00050 -0.00344
Br21 0.00145 -0.00006 -0.00518
Br22 0.00961 -0.00347 0.00899
Sm1 0.01405 0.01975 -0.09000
Sm2 -0.00111 0.00618 0.00979
Sm3 0.00018 -0.00616 0.01126
Sm4 0.00307 -0.00772 -0.02254
Sm5 -0.00234 -0.00650 0.00799
Sm6 -0.00513 0.00570 0.00710
Sm7 -0.00006 0.00033 0.00643
Sm8 -0.00105 -0.00076 0.00643
Au1 0.00048 -0.00127 -0.00053
Au2 -0.00153 0.00052 -0.00135
Au3 0.00234 0.00187 -0.00112
Au4 -0.00083 0.00161 -0.00071
Au5 0.00200 -0.00093 0.00087
Au6 -0.00279 -0.00276 0.00257

Sm1 moved by 0.00238 0.00248 -0.01460
Br1 -0.00827 0.00680 -0.01974
Br2 -0.00461 -0.00716 -0.01924
Br3 -0.00226 -0.00099 0.00207
Br4 0.00218 0.00003 0.00191
Br5 -0.00357 -0.00124 -0.00242
Br6 0.00238 -0.00027 0.00439
Br7 0.00238 0.00048 0.00448
Br8 -0.00208 0.00024 -0.00087
Br9 -0.00138 0.00041 0.00460
Br10 -0.00623 0.00014 -0.00661
Br11 0.00178 -0.00071 -0.00167
Br12 -0.00131 -0.00042 0.00520
Br13 0.01312 0.01175 -0.01429
Br14 -0.00201 -0.00036 0.00006
Br15 -0.00047 -0.00019 0.00270
Br16 0.00252 0.00022 -0.00330
Br17 -0.00023 -0.00060 -0.00149
Br18 0.01103 0.00253 -0.00534
Br19 0.01193 -0.00408 -0.01231
Br20 -0.00232 -0.00105 -0.00115
Br21 -0.00009 -0.00049 0.00527
Br22 -0.00479 0.00499 -0.00561
Sm1 -0.01414 -0.01972 0.09212
Sm2 0.00082 -0.00629 -0.01236
Sm3 0.00051 0.00641 -0.01403
Sm4 -0.00388 0.00737 0.02530
Sm5 0.00357 0.00677 -0.00625
Sm6 0.00391 -0.00519 -0.00518
Sm7 0.00135 -0.00090 -0.00834
Sm8 -0.00015 0.00057 -0.00819
Au1 0.00047 -0.00191 0.00113
Au2 -0.00183 0.00100 0.00060
Au3 0.00257 0.00255 -0.00174
Au4 -0.00012 0.00158 0.00011
Au5 0.00136 -0.00060 -0.00011
Au6 -0.00213 -0.00166 0.00030

Sm3 moved by 0.01500 0.00007 -0.00027
Br1 0.01249 0.00117 -0.00351
Br2 0.00176 0.00102 0.00109
Br3 -0.00212 -0.00082 0.00052
Br4 0.00225 0.00080 0.00000
Br5 -0.00287 -0.00063 -0.00208
Br6 0.00236 0.00007 0.00288
Br7 0.00168 0.00030 0.00411
Br8 -0.00191 -0.00017 -0.00225
Br9 0.00232 0.00145 0.00006
Br10 0.00070 -0.00025 0.00021
Br11 0.00061 0.00011 -0.00030
Br12 0.00404 0.00009 0.00401
Br13 -0.00083 0.00032 0.00066
Br14 0.02354 0.01981 0.00532
Br15 0.01357 0.00652 -0.00380
Br16 0.00430 0.00068 0.00266
Br17 0.00803 0.00236 0.00243
Br18 0.01109 -0.00281 0.00533
Br19 -0.00046 -0.00008 0.00275
Br20 0.03540 -0.01668 0.00736
Br21 0.02035 -0.00546 -0.00585
Br22 0.00381 0.00141 0.00065
Sm1 -0.00733 0.00374 0.00026
Sm2 -0.02639 -0.01365 -0.00395
Sm3 -0.09856 0.00658 -0.00477
Sm4 -0.00463 -0.00560 -0.00140
Sm5 0.00046 0.00022 0.00012
Sm6 -0.00099 0.00009 -0.00063
Sm7 -0.00090 -0.00167 -0.00577
Sm8 -0.00246 0.00066 -0.00644
Au1 0.00065 -0.00141 0.00048
Au2 -0.00148 0.00077 -0.00013
Au3 0.00258 0.00233 -0.00155
Au4 -0.00056 0.00155 -0.00027
Au5 0.00163 -0.00072 0.00062
Au6 -0.00217 -0.00208 0.00119

Sm3 moved by -0.01500 -0.00007 0.00027
Br1 -0.01328 -0.00129 0.00262
Br2 -0.00307 -0.00081 -0.00185
Br3 -0.00242 -0.00092 0.00009
Br4 0.00227 0.00095 -0.00061
Br5 -0.00258 -0.00053 -0.00271
Br6 0.00308 0.00111 0.00190
Br7 0.00213 -0.00015 0.00087
Br8 -0.00191 0.00002 -0.00272
Br9 -0.00357 -0.00104 0.00042
Br10 0.00057 -0.00017 -0.00075
Br11 0.00049 -0.00004 -0.00135
Br12 -0.00519 -0.00015 -0.00238
Br13 -0.00053 0.00023 -0.00072
Br14 -0.02802 -0.02041 -0.00841
Br15 -0.01296 -0.00705 0.00402
Br16 0.00154 0.00088 0.00197
Br17 -0.00672 -0.00219 -0.00207
Br18 -0.00988 0.00285 -0.00476
Br19 -0.00037 0.00018 -0.00277
Br20 -0.03978 0.01378 -0.01150
Br21 -0.01986 0.00567 0.00642
Br22 0.00102 0.00007 0.00263
Sm1 0.00758 -0.00354 0.00233
Sm2 0.02604 0.01343 0.00124
Sm3 0.09824 -0.00638 0.00143
Sm4 0.00390 0.00526 0.00422
Sm5 0.00074 -0.00002 0.00164
Sm6 -0.00030 0.00049 0.00255
Sm7 0.00220 0.00113 0.00386
Sm8 0.00130 -0.00088 0.00473
Au1 0.00029 -0.00178 0.00012
Au2 -0.00188 0.00075 -0.00062
Au3 0.00234 0.00208 -0.00132
Au4 -0.00039 0.00163 -0.00033
Au5 0.00172 -0.00080 0.00014
Au6 -0.00275 -0.00234 0.00169

Sm3 moved by -0.00243 0.01480 0.00006
Br1 -0.00136 0.00597 -0.00053
Br2 -0.00021 -0.00382 -0.00041
Br3 -0.00248 -0.00084 0.00068
Br4 0.00243 0.00091 -0.00032
Br5 -0.00269 -0.00051 -0.00238
Br6 0.00314 0.00188 0.00279
Br7 0.00173 -0.00190 0.00224
Br8 -0.00192 -0.00019 -0.00256
Br9 -0.00028 -0.00302 0.00046
Br10 0.00080 -0.00027 -0.00019
Br11 0.00039 0.00006 -0.00104
Br12 -0.00123 0.00496 0.00119
Br13 -0.00067 -0.00034 -0.00013
Br14 0.01846 0.01988 0.00547
Br15 0.00854 0.00913 -0.00130
Br16 0.00260 0.00276 0.00234
Br17 0.00627 0.01064 0.00731
Br18 -0.00883 0.00936 -0.00811
Br19 -0.00042 0.00051 -0.00013
Br20 -0.02833 0.01196 -0.00966
Br21 -0.01247 0.00892 0.00327
Br22 0.00278 -0.00190 0.00157
Sm1 0.00498 0.00120 -0.00402
Sm2 -0.00935 0.05874 -0.00113
Sm3 0.02312 -0.13223 -0.00098
Sm4 -0.00489 -0.00148 0.00709
Sm5 0.00064 0.00000 0.00095
Sm6 -0.00069 0.00039 0.00104
Sm7 -0.00089 -0.00028 -0.00935
Sm8 0.00064 -0.00078 0.00519
Au1 0.00060 -0.00126 0.00045
Au2 -0.00152 0.00057 -0.00025
Au3 0.00246 0.00215 -0.00149
Au4 -0.00040 0.00149 0.00008
Au5 0.00165 -0.00064 0.00055
Au6 -0.00261 -0.00203 0.00129

Sm3 moved by 0.00243 -0.01480 -0.00006
Br1 0.00007 -0.00618 0.00009
Br2 -0.00111 0.00403 -0.00033
Br3 -0.00205 -0.00090 -0.00007
Br4 0.00209 0.00084 -0.00029
Br5 -0.00275 -0.00066 -0.00241
Br6 0.00230 -0.00071 0.00196
Br7 0.00208 0.00205 0.00274
Br8 -0.00190 0.00004 -0.00241
Br9 -0.00098 0.00344 0.00003
Br10 0.00047 -0.00015 -0.00034
Br11 0.00072 0.00001 -0.00060
Br12 0.00006 -0.00502 0.00052
Br13 -0.00069 0.00089 0.00007
Br14 -0.02231 -0.02010 -0.00843
Br15 -0.00816 -0.01002 0.00165
Br16 0.00322 -0.00122 0.00231
Br17 -0.00517 -0.01118 -0.00759
Br18 0.00973 -0.00891 0.00823
Br19 -0.00041 -0.00041 0.00008
Br20 0.02381 -0.01440 0.00540
Br21 0.01307 -0.00883 -0.00280
Br22 0.00203 0.00339 0.00171
Sm1 -0.00464 -0.00107 0.00660
Sm2 0.00898 -0.05889 -0.00149
Sm3 -0.02285 0.13238 -0.00195
Sm4 0.00424 0.00122 -0.00428
Sm5 0.00056 0.00019 0.00080
Sm6 -0.00060 0.00020 0.00088
Sm7 0.00219 -0.00025 0.00747
Sm8 -0.00180 0.00054 -0.00692
Au1 0.00034 -0.00193 0.00015
Au2 -0.00183 0.00094 -0.00050
Au3 0.00246 0.00226 -0.00138
Au4 -0.00055 0.00169 -0.00068
Au5 0.00171 -0.00088 0.00020
Au6 -0.00232 -0.00239 0.00159

Sm3 moved by -0.00238 -0.00248 0.01460
Br1 -0.00988 -0.00257 0.00443
Br2 0.00026 0.00079 0.00131
Br3 -0.00202 -0.00129 -0.00217
Br4 0.00227 0.00110 -0.00189
Br5 -0.00222 -0.00024 -0.00410
Br6 0.00359 0.00131 0.00125
Br7 0.00228 0.00026 0.00207
Br8 -0.00271 -0.00043 -0.00504
Br9 -0.00154 0.00004 0.00081
Br10 0.00125 -0.00009 -0.00466
Br11 0.00136 0.00026 -0.00520
Br12 0.00691 0.00121 0.01383
Br13 0.00033 0.00066 -0.00262
Br14 -0.00266 -0.00105 0.00356
Br15 -0.01082 -0.00893 0.01182
Br16 0.00247 0.00042 0.00055
Br17 0.00429 0.00607 0.01801
Br18 0.00918 -0.00772 0.02114
Br19 0.00021 0.00005 -0.00526
Br20 0.00443 -0.00465 0.00545
Br21 -0.01128 0.00332 0.01308
Br22 0.00189 0.00102 0.00041
Sm1 -0.00024 -0.00657 0.01381
Sm2 0.00324 -0.00758 -0.02520
Sm3 0.01022 0.02108 -0.09556
Sm4 -0.00133 0.00617 0.01250
Sm5 -0.00023 -0.00013 0.00731
Sm6 -0.00070 0.00003 0.00929
Sm7 -0.00185 -0.00672 0.00743
Sm8 -0.00582 0.00477 0.00489
Au1 0.00106 -0.00108 0.00002
Au2 -0.00217 0.00073 -0.00123
Au3 0.00203 0.00165 -0.00016
Au4 -0.00040 0.00183 -0.00178
Au5 0.00134 -0.00095 -0.00047
Au6 -0.00274 -0.00276 0.00238

Sm3 moved by 0.00238 0.00248 -0.01460
Br1 0.00937 0.00251 -0.00566
Br2 -0.00158 -0.00059 -0.00210
Br3 -0.00250 -0.00045 0.00278
Br4 0.00226 0.00065 0.00128
Br5 -0.00322 -0.00093 -0.00068
Br6 0.00186 -0.00014 0.00354
Br7 0.00155 -0.00011 0.00294
Br8 -0.00111 0.00028 0.00007
Br9 0.00027 0.00037 -0.00024
Br10 0.00001 -0.00033 0.00413
Br11 -0.00026 -0.00019 0.00357
Br12 -0.00779 -0.00121 -0.01061
Br13 -0.00170 -0.00012 0.00255
Br14 -0.00224 -0.00050 -0.00692
Br15 0.01128 0.00826 -0.01156
Br16 0.00336 0.00113 0.00408
Br17 -0.00311 -0.00637 -0.01805
Br18 -0.00838 0.00826 -0.02114
Br19 -0.00103 0.00005 0.00523
Br20 -0.01025 0.00305 -0.01016
Br21 0.01235 -0.00359 -0.01290
Br22 0.00293 0.00046 0.00285
Sm1 0.00053 0.00682 -0.01126
Sm2 -0.00341 0.00742 0.02268
Sm3 -0.00922 -0.02079 0.09296
Sm4 0.00063 -0.00656 -0.00970
Sm5 0.00143 0.00033 -0.00555
Sm6 -0.00058 0.00055 -0.00737
Sm7 0.00310 0.00605 -0.00933
Sm8 0.00457 -0.00491 -0.00665
Au1 -0.00011 -0.00211 0.00058
Au2 -0.00118 0.00078 0.00048
Au3 0.00289 0.00277 -0.00271
Au4 -0.00055 0.00135 0.00117
Au5 0.00201 -0.00057 0.00122
Au6 -0.00218 -0.00166 0.00049

Sm5 moved by 0.01500 0.00007 -0.00027
Br1 -0.00050 0.00001 -0.00018
Br2 -0.00025 0.00009 -0.00079
Br3 0.01472 0.00337 -0.00957
Br4 0.03493 0.00471 0.01065
Br5 0.01496 0.01228 0.00767
Br6 0.00280 -0.00035 0.00163
Br7 0.00185 0.00055 0.00098
Br8 0.03391 -0.01203 0.00997
Br9 -0.00009 0.00005 0.00091
Br10 0.01494 0.00830 -0.00829
Br11 0.02007 -0.00620 -0.00995
Br12 -0.00014 0.00039 0.00213
Br13 0.00341 0.00005 0.00087
Br14 -0.00242 -0.00078 -0.00155
Br15 0.00060 -0.00004 0.00023
Br16 0.00230 0.00090 0.00357
Br17 0.00056 0.00006 0.00058
Br18 0.00065 -0.00009 0.00077
Br19 0.00230 0.00101 -0.00009
Br20 -0.00295 -0.00077 -0.00222
Br21 0.00072 -0.00033 0.00018
Br22 0.00207 0.00035 0.00225
Sm1 -0.00115 -0.00115 -0.00233
Sm2 -0.00034 -0.00015 -0.00195
Sm3 0.00020 0.00017 -0.00241
Sm4 -0.00221 0.00065 -0.00415
Sm5 -0.11460 0.00030 0.00163
Sm6 -0.01845 -0.01014 0.00285
Sm7 -0.00180 -0.00250 -0.00093
Sm8 -0.00973 -0.00049 0.00310
Au1 0.00264 -0.00512 -0.00233
Au2 -0.00264 0.00206 -0.00051
Au3 0.00467 0.00433 -0.00405
Au4 0.00039 0.00080 -0.00107
Au5 0.00070 0.00145 0.00056
Au6 -0.00210 -0.00175 0.00183

Sm5 moved by -0.01500 -0.00007 0.00027
Br1 -0.00078 -0.00021 -0.00019
Br2 -0.00109 0.00012 0.00003
Br3 -0.01891 -0.00496 0.00960
Br4 -0.03197 -0.00313 -0.01233
Br5 -0.02004 -0.01274 -0.01220
Br6 0.00265 0.00153 0.00315
Br7 0.00196 -0.00041 0.00400
Br8 -0.03618 0.01068 -0.01439
Br9 -0.00117 0.00035 -0.00037
Br10 -0.01386 -0.00913 0.00804
Br11 -0.01965 0.00692 0.00889
Br12 -0.00096 -0.00045 -0.00048
Br13 -0.00480 0.00049 -0.00078
Br14 -0.00238 -0.00070 -0.00174
Br15 0.00022 -0.00006 -0.00021
Br16 0.00353 0.00065 0.00107
Br17 0.00073 0.00013 -0.00022
Br18 0.00067 -0.00012 0.00001
Br19 -0.00312 -0.00091 0.00003
Br20 -0.00289 -0.00077 -0.00241
Br21 0.00064 -0.00021 -0.00011
Br22 0.00272 0.00114 0.00104
Sm1 0.00147 0.00138 0.00494
Sm2 0.00005 -0.00003 -0.00065
Sm3 0.00048 0.00014 -0.00041
Sm4 0.00155 -0.00101 0.00702
Sm5 0.11595 0.00018 0.00025
Sm6 0.01711 0.01068 -0.00104
Sm7 0.00308 0.00192 -0.00099
Sm8 0.00858 0.00032 -0.00487
Au1 -0.00166 0.00184 0.00280
Au2 -0.00073 -0.00052 -0.00029
Au3 0.00026 0.00011 0.00117
Au4 -0.00138 0.00245 0.00042
Au5 0.00268 -0.00300 0.00017
Au6 -0.00279 -0.00267 0.00105

Sm5 moved by -0.00243 0.01480 0.00006
Br1 -0.00069 -0.00051 -0.00003
Br2 -0.00070 0.00047 -0.00020
Br3 -0.00165 0.00032 -0.00040
Br4 -0.00016 0.00175 -0.00060
Br5 0.01075 0.01763 0.00964
Br6 0.00164 0.00056 0.00269
Br7 0.00261 0.00054 0.00439
Br8 -0.02642 0.01485 -0.01272
Br9 -0.00062 0.00007 0.00089
Br10 0.01109 0.01456 -0.00756
Br11 -0.01330 0.00918 0.00589
Br12 -0.00048 -0.00006 0.00017
Br13 -0.00173 0.00473 0.00010
Br14 -0.00232 -0.00057 -0.00159
Br15 0.00034 0.00002 -0.00004
Br16 0.00275 -0.00151 0.00206
Br17 0.00081 0.00015 0.00034
Br18 0.00046 -0.00017 0.00053
Br19 -0.00011 -0.00290 0.00018
Br20 -0.00293 -0.00087 -0.00227
Br21 0.00059 -0.00026 0.00026
Br22 0.00255 0.00272 0.00183
Sm1 -0.00060 0.00051 -0.00495
Sm2 -0.00015 0.00004 -0.00185
Sm3 0.00047 0.00008 -0.00147
Sm4 0.00082 -0.00083 0.00729
Sm5 0.01929 -0.10295 -0.00669
Sm6 -0.00542 0.03721 0.00256
Sm7 0.00100 0.00498 -0.00074
Sm8 0.00052 -0.00545 -0.00139
Au1 -0.00597 0.00348 0.00501
Au2 0.00251 0.00142 0.00125
Au3 0.00470 0.00394 -0.00535
Au4 -0.00298 -0.00113 0.00359
Au5 0.00594 0.00126 -0.00103
Au6 -0.00264 -0.00325 0.00020

Sm5 moved by 0.00243 -0.01480 -0.00006
Br1 -0.00060 0.00032 -0.00034
Br2 -0.00063 -0.00026 -0.00057
Br3 -0.00299 -0.00208 0.00096
Br4 0.00478 0.00002 -0.00011
Br5 -0.01546 -0.01783 -0.01402
Br6 0.00382 0.00060 0.00208
Br7 0.00123 -0.00036 0.00060
Br8 0.02384 -0.01575 0.00811
Br9 -0.00066 0.00036 -0.00036
Br10 -0.01037 -0.01571 0.00753
Br11 0.01373 -0.00857 -0.00703
Br12 -0.00063 -0.00002 0.00147
Br13 0.00034 -0.00419 -0.00013
Br14 -0.00249 -0.00092 -0.00170
Br15 0.00049 -0.00012 0.00006
Br16 0.00307 0.00305 0.00258
Br17 0.00047 0.00005 0.00002
Br18 0.00086 -0.00004 0.00025
Br19 -0.00071 0.00300 -0.00022
Br20 -0.00290 -0.00067 -0.00236
Br21 0.00078 -0.00028 -0.00019
Br22 0.00225 -0.00124 0.00144
Sm1 0.00091 -0.00032 0.00757
Sm2 -0.00015 -0.00022 -0.00075
Sm3 0.00020 0.00023 -0.00135
Sm4 -0.00149 0.00050 -0.00445
Sm5 -0.01896 0.10352 0.00714
Sm6 0.00414 -0.03675 -0.00059
Sm7 0.00028 -0.00557 -0.00123
Sm8 -0.00171 0.00524 -0.00031
Au1 0.00712 -0.00691 -0.00472
Au2 -0.00581 0.00010 -0.00201
Au3 0.00022 0.00047 0.00245
Au4 0.00194 0.00434 -0.00421
Au5 -0.00264 -0.00285 0.00171
Au6 -0.00226 -0.00115 0.00268

Sm5 moved by -0.00238 -0.00248 0.01460
Br1 -0.00056 -0.00007 -0.00232
Br2 0.00114 0.00043 -0.00471
Br3 -0.02005 -0.00568 0.01771
Br4 0.01352 0.00342 0.00958
Br5 -0.00386 -0.00016 0.00400
Br6 0.00240 -0.00035 0.00161
Br7 0.00135 0.00108 0.00158
Br8 0.00445 -0.00373 0.00521
Br9 -0.00041 0.00112 -0.00286
Br10 -0.01298 -0.01131 0.01686
Br11 -0.01155 0.00318 0.01212
Br12 0.00005 -0.00078 -0.00223
Br13 0.00403 -0.00019 -0.00230
Br14 -0.00262 -0.00060 -0.00283
Br15 0.00087 -0.00007 -0.00251
Br16 0.00375 0.00114 0.00196
Br17 0.00109 0.00003 -0.00255
Br18 0.00115 0.00014 -0.00231
Br19 -0.00133 0.00036 0.00095
Br20 -0.00306 -0.00096 -0.00360
Br21 0.00124 -0.00007 -0.00245
Br22 0.00300 0.00087 0.00085
Sm1 -0.00321 -0.00643 0.00839
Sm2 -0.00139 -0.00043 0.00594
Sm3 -0.00028 0.00012 0.00508
Sm4 -0.00556 0.00488 0.00720
Sm5 0.01828 0.01092 -0.07104
Sm6 0.00424 -0.00378 -0.01816
Sm7 0.00143 -0.00113 0.00316
Sm8 0.00506 0.00096 0.01623
Au1 -0.00186 0.00358 0.00334
Au2 -0.00197 -0.00136 -0.00025
Au3 0.00208 0.00246 -0.00515
Au4 -0.00001 0.00175 -0.00087
Au5 0.00269 0.00153 0.00163
Au6 -0.00111 -0.00085 0.00273

Sm5 moved by 0.00238 0.00248 -0.01460
Br1 -0.00073 -0.00013 0.00195
Br2 -0.00246 -0.00022 0.00394
Br3 0.01658 0.00424 -0.01846
Br4 -0.00921 -0.00172 -0.01021
Br5 -0.00164 -0.00104 -0.00883
Br6 0.00304 0.00153 0.00318
Br7 0.00247 -0.00094 0.00338
Br8 -0.00830 0.00358 -0.01024
Br9 -0.00085 -0.00071 0.00340
Br10 0.01371 0.01005 -0.01698
Br11 0.01230 -0.00276 -0.01357
Br12 -0.00115 0.00072 0.00388
Br13 -0.00530 0.00072 0.00285
Br14 -0.00218 -0.00089 -0.00047
Br15 -0.00005 -0.00002 0.00252
Br16 0.00209 0.00041 0.00270
Br17 0.00020 0.00016 0.00291
Br18 0.00017 -0.00035 0.00309
Br19 0.00051 -0.00025 -0.00095
Br20 -0.00277 -0.00058 -0.00102
Br21 0.00012 -0.00048 0.00252
Br22 0.00182 0.00061 0.00244
Sm1 0.00347 0.00653 -0.00578
Sm2 0.00109 0.00025 -0.00854
Sm3 0.00096 0.00020 -0.00791
Sm4 0.00481 -0.00514 -0.00439
Sm5 -0.01697 -0.01027 0.07343
Sm6 -0.00545 0.00433 0.02014
Sm7 -0.00016 0.00055 -0.00508
Sm8 -0.00637 -0.00115 -0.01832
Au1 0.00288 -0.00690 -0.00286
Au2 -0.00138 0.00288 -0.00052
Au3 0.00284 0.00195 0.00236
Au4 -0.00096 0.00146 0.00021
Au5 0.00065 -0.00305 -0.00091
Au6 -0.00380 -0.00356 0.00014

Sm6 moved by 0.01500 0.00007 -0.00027
Br1 -0.00009 0.00000 -0.00094
Br2 -0.00056 0.00016 -0.00037
Br3 0.00039 -0.00171 0.00031
Br4 0.00457 0.00107 -0.00051
Br5 0.02108 -0.01405 0.00829
Br6 0.00160 0.00065 0.00140
Br7 0.00162 -0.00015 0.00114
Br8 0.02054 0.01832 0.00555
Br9 -0.00008 0.00032 0.00257
Br10 0.02465 -0.01550 -0.01237
Br11 0.01298 0.01414 -0.00857
Br12 -0.00049 0.00015 0.00156
Br13 0.00143 0.00088 0.00037
Br14 -0.00247 -0.00074 -0.00156
Br15 0.00048 -0.00006 0.00003
Br16 0.00288 0.00045 0.00283
Br17 0.00066 0.00010 0.00048
Br18 0.00063 -0.00012 0.00066
Br19 0.00505 0.00008 0.00371
Br20 -0.00293 -0.00078 -0.00227
Br21 0.00081 -0.00019 0.00013
Br22 0.00208 0.00088 0.00269
Sm1 -0.00213 0.00119 -0.00360
Sm2 -0.00034 -0.00001 -0.00217
Sm3 0.00002 0.00006 -0.00170
Sm4 -0.00185 -0.00178 -0.00185
Sm5 -0.01723 -0.00752 0.00196
Sm6 -0.09396 0.00503 -0.00116
Sm7 -0.00441 0.00000 0.00096
Sm8 -0.00304 -0.00011 -0.00055
Au1 0.00063 0.00302 -0.00468
Au2 0.00496 -0.00490 -0.01149
Au3 0.00269 0.00261 -0.00621
Au4 0.00544 0.01172 0.01065
Au5 0.01442 -0.01151 0.01233
Au6 -0.00005 -0.00169 0.00237

Sm6 moved by -0.01500 -0.00007 0.00027
Br1 -0.00121 -0.00019 0.00059
Br2 -0.00076 0.00005 -0.00042
Br3 -0.00491 -0.00001 0.00033
Br4 -0.00005 0.00072 -0.00007
Br5 -0.02550 0.01186 -0.01272
Br6 0.00382 0.00051 0.00340
Br7 0.00219 0.00029 0.00379
Br8 -0.02401 -0.01768 -0.01040
Br9 -0.00120 0.00009 -0.00205
Br10 -0.02428 0.01606 0.01236
Br11 -0.01197 -0.01453 0.00709
Br12 -0.00061 -0.00021 0.00007
Br13 -0.00280 -0.00034 -0.00048
Br14 -0.00234 -0.00075 -0.00173
Br15 0.00034 -0.00004 -0.00002
Br16 0.00293 0.00111 0.00179
Br17 0.00062 0.00009 -0.00012
Br18 0.00069 -0.00009 0.00011
Br19 -0.00592 0.00002 -0.00370
Br20 -0.00290 -0.00076 -0.00236
Br21 0.00055 -0.00036 -0.00007
Br22 0.00272 0.00060 0.00061
Sm1 0.00246 -0.00103 0.00623
Sm2 0.00004 -0.00017 -0.00041
Sm3 0.00067 0.00026 -0.00112
Sm4 0.00119 0.00150 0.00467
Sm5 0.01839 0.00771 -0.00027
Sm6 0.09267 -0.00488 0.00303
Sm7 0.00573 -0.00059 -0.00291
Sm8 0.00185 -0.00008 -0.00121
Au1 0.00024 -0.00623 0.00523
Au2 -0.00833 0.00633 0.01045
Au3 0.00228 0.00186 0.00335
Au4 -0.00637 -0.00871 -0.01148
Au5 -0.01136 0.01032 -0.01209
Au6 -0.00488 -0.00272 0.00051

Sm6 moved by -0.00243 0.01480 0.00006
Br1 -0.00057 0.00022 -0.00034
Br2 -0.00058 -0.00028 -0.00058
Br3 -0.00249 0.00119 0.00043
Br4 0.00223 0.00298 0.00006
Br5 -0.01707 0.01305 -0.01124
Br6 0.00359 0.00024 0.00334
Br7 0.00127 -0.00051 -0.00002
Br8 0.01714 0.02079 0.00621
Br9 -0.00090 0.00016 -0.00109
Br10 -0.01927 0.01653 0.01017
Br11 0.01224 0.01918 -0.00947
Br12 -0.00063 0.00020 0.00226
Br13 -0.00006 -0.00237 -0.00029
Br14 -0.00248 -0.00102 -0.00172
Br15 0.00046 0.00001 0.00005
Br16 0.00307 0.00277 0.00244
Br17 0.00047 0.00009 0.00006
Br18 0.00086 -0.00010 0.00031
Br19 -0.00121 0.00570 -0.00042
Br20 -0.00289 -0.00061 -0.00233
Br21 0.00071 -0.00043 -0.00013
Br22 0.00230 -0.00140 0.00160
Sm1 0.00093 -0.00055 0.00764
Sm2 -0.00013 -0.00029 -0.00055
Sm3 0.00019 0.00024 -0.00164
Sm4 -0.00159 -0.00011 -0.00479
Sm5 -0.00697 0.03666 0.00077
Sm6 0.02004 -0.13116 -0.00118
Sm7 0.00180 -0.00719 -0.00096
Sm8 -0.00241 0.00483 -0.00130
Au1 0.00793 0.00574 -0.01229
Au2 -0.01151 0.00304 0.01015
Au3 0.00028 0.00130 0.00301
Au4 0.01105 0.00982 0.00710
Au5 -0.01231 0.00255 -0.00744
Au6 -0.00351 -0.00127 0.00218

Sm6 moved by 0.00243 -0.01480 -0.00006
Br1 -0.00074 -0.00042 -0.00001
Br2 -0.00074 0.00049 -0.00022
Br3 -0.00201 -0.00288 0.00021
Br4 0.00228 -0.00122 -0.00063
Br5 0.01257 -0.01489 0.00668
Br6 0.00185 0.00093 0.00144
Br7 0.00253 0.00067 0.00496
Br8 -0.02007 -0.01987 -0.01099
Br9 -0.00037 0.00025 0.00159
Br10 0.01951 -0.01622 -0.01019
Br11 -0.01180 -0.02012 0.00832
Br12 -0.00048 -0.00027 -0.00062
Br13 -0.00131 0.00292 0.00020
Br14 -0.00232 -0.00046 -0.00158
Br15 0.00036 -0.00011 -0.00004
Br16 0.00275 -0.00123 0.00216
Br17 0.00082 0.00011 0.00030
Br18 0.00046 -0.00011 0.00047
Br19 0.00034 -0.00559 0.00043
Br20 -0.00294 -0.00094 -0.00230
Br21 0.00065 -0.00011 0.00019
Br22 0.00249 0.00288 0.00170
Sm1 -0.00058 0.00069 -0.00499
Sm2 -0.00016 0.00011 -0.00202
Sm3 0.00050 0.00008 -0.00117
Sm4 0.00093 -0.00016 0.00766
Sm5 0.00816 -0.03639 0.00081
Sm6 -0.02117 0.13141 0.00294
Sm7 -0.00051 0.00660 -0.00100
Sm8 0.00122 -0.00501 -0.00045
Au1 -0.00686 -0.00879 0.01249
Au2 0.00820 -0.00151 -0.01111
Au3 0.00462 0.00310 -0.00594
Au4 -0.01216 -0.00675 -0.00794
Au5 0.01543 -0.00405 0.00795
Au6 -0.00145 -0.00312 0.00070

Sm6 moved by -0.00238 -0.00248 0.01460
Br1 0.00121 0.00018 -0.00468
Br2 -0.00059 0.00019 -0.00283
Br3 -0.00318 -0.00070 0.00328
Br4 0.00207 -0.00008 0.00305
Br5 -0.00213 -0.00434 0.00571
Br6 0.00403 0.00157 0.00127
Br7 0.00181 0.00008 0.00304
Br8 -0.00397 -0.00477 0.00197
Br9 -0.00050 -0.00015 -0.00342
Br10 -0.01094 0.00553 0.01451
Br11 -0.01193 -0.01479 0.01547
Br12 0.00005 0.00025 -0.00291
Br13 -0.00144 0.00026 0.00099
Br14 -0.00246 -0.00097 -0.00301
Br15 0.00096 0.00002 -0.00259
Br16 0.00376 0.00085 0.00142
Br17 0.00116 0.00041 -0.00277
Br18 0.00115 -0.00021 -0.00260
Br19 0.00820 0.00081 0.01868
Br20 -0.00317 -0.00059 -0.00363
Br21 0.00126 -0.00013 -0.00259
Br22 0.00318 0.00122 0.00192
Sm1 -0.00690 0.00721 0.00733
Sm2 -0.00088 -0.00024 0.00597
Sm3 -0.00097 -0.00002 0.00675
Sm4 -0.00439 -0.00895 0.00917
Sm5 0.00675 -0.00271 -0.01782
Sm6 0.00912 0.01914 -0.12418
Sm7 0.00342 0.00111 0.00755
Sm8 0.00026 -0.00067 0.00330
Au1 -0.00688 -0.01885 0.01657
Au2 -0.01561 0.01332 0.02268
Au3 0.00425 0.00433 -0.00580
Au4 0.01017 0.01459 0.01400
Au5 0.01683 -0.01007 0.01196
Au6 -0.00371 -0.00281 0.00223

Sm6 moved by 0.00238 0.00248 -0.01460
Br1 -0.00250 -0.00038 0.00430
Br2 -0.00073 0.00002 0.00203
Br3 -0.00132 -0.00098 -0.00266
Br4 0.00244 0.00187 -0.00361
Br5 -0.00332 0.00318 -0.01055
Br6 0.00139 -0.00040 0.00350
Br7 0.00198 0.00006 0.00186
Br8 0.00012 0.00462 -0.00697
Br9 -0.00077 0.00055 0.00388
Br10 0.01196 -0.00568 -0.01501
Br11 0.01265 0.01414 -0.01692
Br12 -0.00115 -0.00031 0.00452
Br13 0.00008 0.00029 -0.00105
Br14 -0.00235 -0.00052 -0.00029
Br15 -0.00014 -0.00012 0.00259
Br16 0.00208 0.00070 0.00320
Br17 0.00013 -0.00021 0.00312
Br18 0.00017 0.00000 0.00336
Br19 -0.00867 -0.00064 -0.01706
Br20 -0.00266 -0.00095 -0.00100
Br21 0.00011 -0.00041 0.00265
Br22 0.00163 0.00026 0.00140
Sm1 0.00711 -0.00694 -0.00470
Sm2 0.00058 0.00006 -0.00852
Sm3 0.00164 0.00034 -0.00953
Sm4 0.00367 0.00852 -0.00629
Sm5 -0.00547 0.00290 0.01964
Sm6 -0.01005 -0.01832 0.12716
Sm7 -0.00217 -0.00171 -0.00957
Sm8 -0.00147 0.00048 -0.00506
Au1 0.00805 0.01653 -0.01694
Au2 0.01290 -0.01241 -0.02458
Au3 0.00070 0.00006 0.00299
Au4 -0.01142 -0.01184 -0.01496
Au5 -0.01399 0.00882 -0.01156
Au6 -0.00124 -0.00159 0.00062

Au1 moved by 0.01500 0.00007 -0.00027
Br1 -0.00063 -0.00012 -0.00018
Br2 -0.00065 0.00013 -0.00043
Br3 -0.00354 0.00204 0.00039
Br4 0.00465 0.00069 -0.00058
Br5 -0.00209 0.00020 -0.00282
Br6 0.00519 -0.00010 0.00012
Br7 0.00196 -0.00020 0.00213
Br8 0.00257 0.00265 0.00576
Br9 -0.00023 0.00046 0.00064
Br10 0.00060 -0.00040 -0.00062
Br11 0.00024 -0.00022 -0.00101
Br12 -0.00133 0.00038 -0.00217
Br13 -0.00057 0.00028 -0.00029
Br14 -0.00239 -0.00049 -0.00174
Br15 0.00039 -0.00032 0.00028
Br16 0.00291 0.00075 0.00232
Br17 0.00064 0.00003 0.00019
Br18 0.00063 -0.00005 0.00039
Br19 -0.00041 0.00017 0.00004
Br20 -0.00286 -0.00091 -0.00229
Br21 0.00058 -0.00007 0.00018
Br22 0.00245 0.00083 0.00170
Sm1 0.00006 0.00002 0.00129
Sm2 -0.00006 -0.00008 -0.00164
Sm3 0.00053 0.00032 -0.00075
Sm4 -0.00042 -0.00011 0.00150
Sm5 0.00268 -0.00614 -0.00224
Sm6 -0.00051 0.00803 -0.00570
Sm7 0.00653 0.01215 0.01287
Sm8 0.00026 -0.00250 -0.00066
Au1 -0.16566 -0.02602 0.02706
Au2 -0.00614 -0.01270 0.00079
Au3 0.00396 -0.00150 -0.00072
Au4 0.00016 0.00488 -0.00057
Au5 0.09924 0.03031 -0.01290
Au6 0.05127 -0.01240 -0.02032

Au1 moved by -0.01500 -0.00007 0.00027
Br1 -0.00065 -0.00008 -0.00019
Br2 -0.00067 0.00008 -0.00034
Br3 -0.00111 -0.00401 0.00027
Br4 -0.00020 0.00128 0.00000
Br5 -0.00342 -0.00139 -0.00194
Br6 0.00031 0.00127 0.00459
Br7 0.00188 0.00038 0.00283
Br8 -0.00647 -0.00279 -0.01066
Br9 -0.00104 -0.00004 -0.00011
Br10 0.00067 -0.00002 0.00012
Br11 0.00089 0.00028 -0.00062
Br12 0.00021 -0.00047 0.00389
Br13 -0.00080 0.00026 0.00024
Br14 -0.00242 -0.00100 -0.00155
Br15 0.00044 0.00022 -0.00026
Br16 0.00292 0.00080 0.00230
Br17 0.00065 0.00016 0.00018
Br18 0.00069 -0.00016 0.00039
Br19 -0.00042 -0.00007 -0.00006
Br20 -0.00297 -0.00063 -0.00233
Br21 0.00079 -0.00047 -0.00011
Br22 0.00236 0.00066 0.00160
Sm1 0.00024 0.00016 0.00129
Sm2 -0.00024 -0.00010 -0.00096
Sm3 0.00015 0.00000 -0.00208
Sm4 -0.00026 -0.00022 0.00131
Sm5 -0.00162 0.00652 0.00415
Sm6 -0.00079 -0.00759 0.00773
Sm7 -0.00535 -0.01302 -0.01512
Sm8 -0.00156 0.00236 -0.00113
Au1 0.17031 0.02664 -0.02602
Au2 0.00259 0.01438 -0.00151
Au3 0.00098 0.00582 -0.00215
Au4 -0.00113 -0.00172 0.00000
Au5 -0.10226 -0.03399 0.01475
Au6 -0.05270 0.00649 0.02149

Au1 moved by -0.00243 0.01480 0.00006
Br1 -0.00058 -0.00009 -0.00035
Br2 -0.00067 0.00010 -0.00047
Br3 0.01394 0.02398 -0.00488
Br4 0.00050 0.00178 0.00012
Br5 -0.00215 -0.00086 -0.00258
Br6 0.00356 0.00194 0.00198
Br7 0.00186 0.00100 0.00263
Br8 0.00007 -0.00086 0.00101
Br9 -0.00069 0.00019 0.00022
Br10 0.00075 -0.00060 -0.00079
Br11 0.00028 0.00129 -0.00080
Br12 0.00002 0.00002 -0.00419
Br13 -0.00071 0.00024 -0.00003
Br14 -0.00237 -0.00061 -0.00174
Br15 0.00032 -0.00021 0.00082
Br16 0.00290 0.00081 0.00232
Br17 0.00058 0.00003 0.00018
Br18 0.00067 -0.00006 0.00028
Br19 -0.00036 -0.00004 -0.00046
Br20 -0.00294 -0.00086 -0.00232
Br21 0.00075 -0.00010 -0.00004
Br22 0.00242 0.00075 0.00158
Sm1 0.00009 0.00019 0.00162
Sm2 0.00002 -0.00033 -0.00124
Sm3 0.00050 0.00049 -0.00092
Sm4 -0.00036 -0.00027 0.00160
Sm5 -0.00320 0.00585 0.00712
Sm6 0.00348 0.00691 -0.01356
Sm7 0.00986 0.00747 0.01337
Sm8 -0.00159 -0.00255 -0.00141
Au1 0.00100 -0.09283 -0.00888
Au2 -0.01272 0.04700 0.00121
Au3 0.00110 0.00373 -0.00301
Au4 0.00264 0.00486 0.00009
Au5 0.01343 -0.00685 -0.00177
Au6 -0.03242 -0.00154 0.01331

Au1 moved by 0.00243 -0.01480 -0.00006
Br1 -0.00071 -0.00011 -0.00001
Br2 -0.00065 0.00011 -0.00030
Br3 -0.01786 -0.02407 0.00521
Br4 0.00399 -0.00008 -0.00071
Br5 -0.00331 -0.00034 -0.00220
Br6 0.00184 -0.00080 0.00285
Br7 0.00195 -0.00081 0.00234
Br8 -0.00391 0.00058 -0.00599
Br9 -0.00059 0.00022 0.00030
Br10 0.00052 0.00019 0.00024
Br11 0.00081 -0.00122 -0.00083
Br12 -0.00110 -0.00014 0.00590
Br13 -0.00066 0.00030 -0.00003
Br14 -0.00244 -0.00088 -0.00155
Br15 0.00051 0.00011 -0.00081
Br16 0.00293 0.00073 0.00231
Br17 0.00071 0.00017 0.00019
Br18 0.00065 -0.00015 0.00051
Br19 -0.00047 0.00014 0.00046
Br20 -0.00289 -0.00068 -0.00230
Br21 0.00062 -0.00045 0.00011
Br22 0.00239 0.00073 0.00172
Sm1 0.00021 -0.00001 0.00097
Sm2 -0.00032 0.00015 -0.00136
Sm3 0.00018 -0.00018 -0.00193
Sm4 -0.00032 -0.00004 0.00120
Sm5 0.00422 -0.00546 -0.00503
Sm6 -0.00494 -0.00660 0.01601
Sm7 -0.00893 -0.00831 -0.01568
Sm8 0.00033 0.00239 -0.00039
Au1 -0.00226 0.09151 0.01000
Au2 0.01026 -0.04848 -0.00217
Au3 0.00385 0.00068 0.00015
Au4 -0.00364 -0.00174 -0.00066
Au5 -0.00943 0.00555 0.00242
Au6 0.02846 -0.00300 -0.01091

Au1 moved by -0.00238 -0.00248 0.01460
Br1 -0.00074 -0.00012 0.00016
Br2 -0.00072 0.00009 -0.00014
Br3 -0.00648 -0.00881 -0.00263
Br4 0.00242 -0.00030 -0.00196
Br5 -0.00159 -0.00014 -0.00284
Br6 0.00139 0.00027 0.00381
Br7 0.00311 0.00158 0.00170
Br8 0.00774 0.00364 0.00572
Br9 -0.00139 0.00042 -0.00006
Br10 0.00015 -0.00002 0.00117
Br11 -0.00106 -0.00117 0.00030
Br12 -0.00137 -0.00299 0.01039
Br13 -0.00036 -0.00002 0.00023
Br14 -0.00242 -0.00088 -0.00156
Br15 0.00011 -0.00033 0.00077
Br16 0.00293 0.00081 0.00260
Br17 0.00052 0.00015 0.00058
Br18 0.00063 -0.00016 0.00068
Br19 -0.00018 0.00059 0.00085
Br20 -0.00288 -0.00067 -0.00223
Br21 0.00058 -0.00024 0.00005
Br22 0.00204 0.00059 0.00174
Sm1 0.00032 -0.00026 0.00038
Sm2 0.00004 -0.00026 -0.00165
Sm3 0.00045 0.00025 -0.00186
Sm4 -0.00032 0.00024 -0.00005
Sm5 -0.00167 0.00479 0.00398
Sm6 -0.00598 -0.01566 0.01889
Sm7 0.00885 0.00500 0.01165
Sm8 -0.00137 0.00450 -0.00090
Au1 0.05630 0.01415 -0.05155
Au2 0.00083 -0.00064 -0.00616
Au3 0.00211 0.00233 -0.00182
Au4 -0.00139 0.00076 -0.00087
Au5 -0.03513 -0.01147 0.00075
Au6 -0.02547 0.00399 0.00988

Au1 moved by 0.00238 0.00248 -0.01460
Br1 -0.00055 -0.00008 -0.00053
Br2 -0.00060 0.00012 -0.00064
Br3 0.00190 0.00710 0.00331
Br4 0.00214 0.00206 0.00135
Br5 -0.00383 -0.00104 -0.00193
Br6 0.00407 0.00094 0.00095
Br7 0.00069 -0.00145 0.00328
Br8 -0.01125 -0.00366 -0.01031
Br9 0.00012 -0.00001 0.00058
Br10 0.00110 -0.00039 -0.00167
Br11 0.00212 0.00120 -0.00192
Br12 0.00030 0.00302 -0.00901
Br13 -0.00100 0.00056 -0.00029
Br14 -0.00239 -0.00061 -0.00173
Br15 0.00072 0.00024 -0.00077
Br16 0.00290 0.00074 0.00203
Br17 0.00077 0.00005 -0.00022
Br18 0.00069 -0.00005 0.00010
Br19 -0.00064 -0.00049 -0.00084
Br20 -0.00295 -0.00088 -0.00239
Br21 0.00080 -0.00031 0.00001
Br22 0.00276 0.00089 0.00155
Sm1 -0.00002 0.00043 0.00221
Sm2 -0.00034 0.00008 -0.00094
Sm3 0.00023 0.00006 -0.00100
Sm4 -0.00036 -0.00054 0.00286
Sm5 0.00279 -0.00442 -0.00205
Sm6 0.00448 0.01547 -0.01608
Sm7 -0.00785 -0.00596 -0.01388
Sm8 0.00014 -0.00465 -0.00093
Au1 -0.05535 -0.01636 0.05181
Au2 -0.00421 0.00239 0.00538
Au3 0.00279 0.00209 -0.00106
Au4 0.00047 0.00245 0.00026
Au5 0.03807 0.00990 -0.00047
Au6 0.02129 -0.00890 -0.00702

Au2 moved by 0.01500 0.00007 -0.00027
Br1 -0.00065 -0.00008 -0.00014
Br2 -0.00064 0.00009 -0.00035
Br3 0.00056 -0.00594 -0.00154
Br4 0.00186 -0.00137 -0.00055
Br5 -0.00196 -0.00338 0.00486
Br6 0.00172 0.00055 0.00339
Br7 0.00159 0.00051 0.00254
Br8 -0.00142 -0.00003 -0.00299
Br9 -0.00169 -0.00002 -0.00333
Br10 0.00051 -0.00038 -0.00074
Br11 0.00062 0.00004 -0.00032
Br12 -0.00019 -0.00024 0.00104
Br13 -0.00071 0.00009 -0.00001
Br14 -0.00234 -0.00097 -0.00176
Br15 0.00013 0.00019 0.00056
Br16 0.00297 0.00087 0.00236
Br17 0.00057 0.00015 0.00030
Br18 0.00065 -0.00016 0.00046
Br19 -0.00057 0.00013 -0.00033
Br20 -0.00290 -0.00064 -0.00230
Br21 0.00064 -0.00049 0.00018
Br22 0.00241 0.00062 0.00167
Sm1 0.00016 0.00011 0.00148
Sm2 0.00025 -0.00029 -0.00094
Sm3 0.00052 0.00034 -0.00184
Sm4 -0.00040 -0.00020 0.00107
Sm5 -0.00039 0.00412 0.00112
Sm6 0.00587 -0.00865 -0.01429
Sm7 0.01338 -0.01194 0.01440
Sm8 -0.00162 0.00411 0.00071
Au1 -0.00379 -0.01376 0.00019
Au2 -0.18391 -0.03444 0.02341
Au3 0.02962 0.00365 0.01289
Au4 0.09701 0.02873 -0.01619
Au5 0.00627 -0.00367 0.00032
Au6 0.03587 0.04237 -0.02532

Au2 moved by -0.01500 -0.00007 0.00027
Br1 -0.00064 -0.00011 -0.00023
Br2 -0.00067 0.00012 -0.00044
Br3 -0.00521 0.00405 0.00217
Br4 0.00264 0.00294 -0.00004
Br5 -0.00367 0.00215 -0.00956
Br6 0.00375 0.00064 0.00139
Br7 0.00219 -0.00038 0.00236
Br8 -0.00240 -0.00014 -0.00199
Br9 0.00038 0.00046 0.00393
Br10 0.00078 -0.00005 0.00020
Br11 0.00047 0.00004 -0.00132
Br12 -0.00091 0.00017 0.00060
Br13 -0.00066 0.00045 -0.00005
Br14 -0.00246 -0.00052 -0.00154
Br15 0.00070 -0.00029 -0.00056
Br16 0.00285 0.00068 0.00226
Br17 0.00072 0.00005 0.00007
Br18 0.00067 -0.00005 0.00032
Br19 -0.00025 -0.00003 0.00031
Br20 -0.00293 -0.00090 -0.00233
Br21 0.00072 -0.00005 -0.00012
Br22 0.00240 0.00087 0.00162
Sm1 0.00014 0.00008 0.00113
Sm2 -0.00055 0.00010 -0.00164
Sm3 0.00015 -0.00002 -0.00098
Sm4 -0.00028 -0.00012 0.00176
Sm5 0.00154 -0.00394 0.00070
Sm6 -0.00728 0.00941 0.01667
Sm7 -0.01254 0.01172 -0.01693
Sm8 0.00033 -0.00432 -0.00249
Au1 0.00500 0.01052 0.00037
Au2 0.18499 0.03550 -0.02532
Au3 -0.02285 0.00101 -0.01475
Au4 -0.10443 -0.02771 0.01671
Au5 -0.00305 0.00224 0.00045
Au6 -0.03963 -0.04456 0.02727

Au2 moved by -0.00243 0.01480 0.00006
Br1 -0.00068 -0.00011 -0.00006
Br2 -0.00070 0.00010 -0.00028
Br3 -0.01826 0.01473 0.00378
Br4 0.00212 0.00215 -0.00058
Br5 -0.00477 0.00064 -0.00703
Br6 0.00042 0.00025 0.00448
Br7 0.00198 0.00007 0.00249
Br8 -0.00208 -0.00032 -0.00215
Br9 -0.00081 0.00038 0.00552
Br10 0.00049 -0.00021 -0.00008
Br11 0.00025 0.00021 -0.00099
Br12 -0.00102 -0.00009 0.00043
Br13 -0.00070 0.00033 0.00012
Br14 -0.00245 -0.00063 -0.00157
Br15 0.00045 -0.00009 -0.00053
Br16 0.00291 0.00078 0.00236
Br17 0.00070 0.00006 0.00019
Br18 0.00064 -0.00006 0.00048
Br19 -0.00038 0.00001 0.00052
Br20 -0.00286 -0.00081 -0.00234
Br21 0.00057 -0.00033 0.00008
Br22 0.00239 0.00076 0.00169
Sm1 0.00027 0.00001 0.00104
Sm2 -0.00025 0.00019 -0.00147
Sm3 0.00032 -0.00005 -0.00139
Sm4 -0.00030 -0.00003 0.00131
Sm5 0.00198 0.00031 -0.00094
Sm6 -0.00713 0.00313 0.01606
Sm7 -0.01262 0.00318 -0.01478
Sm8 0.00177 0.00159 0.00192
Au1 -0.01269 0.04741 0.00438
Au2 -0.00609 -0.10423 0.00800
Au3 0.00459 -0.00053 0.00361
Au4 0.01504 -0.00383 -0.00353
Au5 -0.00204 0.00130 0.00105
Au6 0.03895 0.03371 -0.02177

Au2 moved by 0.00243 -0.01480 -0.00006
Br1 -0.00061 -0.00009 -0.00031
Br2 -0.00062 0.00011 -0.00051
Br3 0.01441 -0.01751 -0.00326
Br4 0.00239 -0.00034 -0.00002
Br5 -0.00069 -0.00177 0.00231
Br6 0.00507 0.00087 0.00030
Br7 0.00185 0.00008 0.00250
Br8 -0.00174 0.00018 -0.00279
Br9 -0.00048 0.00010 -0.00501
Br10 0.00079 -0.00023 -0.00045
Br11 0.00085 -0.00012 -0.00067
Br12 -0.00009 0.00003 0.00120
Br13 -0.00066 0.00022 -0.00019
Br14 -0.00235 -0.00086 -0.00173
Br15 0.00037 -0.00001 0.00053
Br16 0.00292 0.00077 0.00226
Br17 0.00059 0.00014 0.00017
Br18 0.00068 -0.00015 0.00030
Br19 -0.00044 0.00009 -0.00053
Br20 -0.00297 -0.00074 -0.00228
Br21 0.00079 -0.00021 -0.00002
Br22 0.00241 0.00072 0.00160
Sm1 0.00002 0.00017 0.00156
Sm2 -0.00006 -0.00037 -0.00110
Sm3 0.00036 0.00037 -0.00142
Sm4 -0.00038 -0.00029 0.00153
Sm5 -0.00081 -0.00012 0.00273
Sm6 0.00567 -0.00252 -0.01381
Sm7 0.01354 -0.00372 0.01251
Sm8 -0.00303 -0.00187 -0.00376
Au1 0.01295 -0.04761 -0.00362
Au2 0.00155 0.10203 -0.00803
Au3 0.00019 0.00495 -0.00651
Au4 -0.01554 0.00729 0.00283
Au5 0.00530 -0.00280 -0.00025
Au6 -0.04223 -0.03681 0.02393

Au2 moved by -0.00238 -0.00248 0.01460
Br1 -0.00077 -0.00013 0.00017
Br2 -0.00069 0.00011 -0.00011
Br3 -0.00040 -0.00332 -0.00270
Br4 0.00202 0.00240 -0.00096
Br5 0.00132 -0.00377 0.00570
Br6 0.00296 -0.00196 0.00164
Br7 0.00280 0.00022 0.00329
Br8 -0.00225 0.00114 -0.00243
Br9 -0.00302 0.00380 0.01171
Br10 -0.00095 0.00126 -0.00005
Br11 0.00061 -0.00065 -0.00065
Br12 -0.00083 -0.00028 0.00097
Br13 -0.00067 0.00050 0.00006
Br14 -0.00233 -0.00076 -0.00157
Br15 -0.00004 0.00031 0.00074
Br16 0.00281 0.00068 0.00242
Br17 0.00053 0.00002 0.00060
Br18 0.00060 -0.00009 0.00070
Br19 -0.00018 -0.00023 0.00112
Br20 -0.00288 -0.00074 -0.00228
Br21 0.00046 -0.00062 0.00016
Br22 0.00240 0.00080 0.00182
Sm1 0.00036 -0.00007 0.00034
Sm2 0.00005 -0.00015 -0.00084
Sm3 0.00053 0.00032 -0.00212
Sm4 -0.00012 0.00004 0.00072
Sm5 0.00045 0.00089 0.00155
Sm6 -0.01133 0.01045 0.02522
Sm7 0.01230 -0.00417 0.01100
Sm8 -0.00062 -0.00253 -0.00060
Au1 0.00445 -0.00550 -0.00563
Au2 0.05589 0.03543 -0.06318
Au3 0.00338 0.00416 -0.00501
Au4 -0.03539 -0.00701 0.00079
Au5 0.00135 0.00008 -0.00068
Au6 -0.03279 -0.03061 0.01808

Au2 moved by 0.00238 0.00248 -0.01460
Br1 -0.00052 -0.00007 -0.00054
Br2 -0.00063 0.00010 -0.00067
Br3 -0.00417 0.00169 0.00325
Br4 0.00252 -0.00069 0.00034
Br5 -0.00665 0.00252 -0.01029
Br6 0.00255 0.00320 0.00311
Br7 0.00102 -0.00008 0.00169
Br8 -0.00156 -0.00127 -0.00253
Br9 0.00183 -0.00353 -0.01156
Br10 0.00217 -0.00164 -0.00049
Br11 0.00048 0.00071 -0.00099
Br12 -0.00027 0.00022 0.00066
Br13 -0.00070 0.00005 -0.00013
Br14 -0.00248 -0.00071 -0.00172
Br15 0.00087 -0.00041 -0.00073
Br16 0.00301 0.00086 0.00221
Br17 0.00075 0.00017 -0.00023
Br18 0.00072 -0.00012 0.00009
Br19 -0.00064 0.00033 -0.00111
Br20 -0.00295 -0.00081 -0.00234
Br21 0.00091 0.00009 -0.00010
Br22 0.00241 0.00069 0.00148
Sm1 -0.00006 0.00025 0.00224
Sm2 -0.00036 -0.00003 -0.00181
Sm3 0.00015 -0.00001 -0.00070
Sm4 -0.00056 -0.00035 0.00210
Sm5 0.00076 -0.00071 0.00024
Sm6 0.00951 -0.00933 -0.02228
Sm7 -0.01147 0.00383 -0.01322
Sm8 -0.00061 0.00224 -0.00122
Au1 -0.00347 0.00213 0.00621
Au2 -0.05907 -0.03558 0.06258
Au3 0.00151 0.00034 0.00207
Au4 0.03401 0.01014 -0.00177
Au5 0.00203 -0.00160 0.00141
Au6 0.02893 0.02739 -0.01524

Au3 moved by 0.01500 0.00007 -0.00027
Br1 -0.00065 -0.00010 0.00002
Br2 -0.00074 0.00011 -0.00013
Br3 -0.00099 0.00327 0.00143
Br4 0.00185 -0.00013 -0.00026
Br5 0.00439 0.01022 -0.02285
Br6 0.00417 -0.00068 0.00282
Br7 0.00157 0.00066 0.00194
Br8 -0.00207 -0.00070 -0.00293
Br9 -0.00079 0.00028 -0.00013
Br10 0.00074 0.00104 0.00115
Br11 0.00153 -0.00167 0.00163
Br12 -0.00033 -0.00045 0.00103
Br13 -0.00135 -0.00054 0.00053
Br14 -0.00238 -0.00077 -0.00158
Br15 0.00039 -0.00005 0.00033
Br16 0.00303 0.00082 0.00226
Br17 0.00059 0.00010 0.00039
Br18 0.00063 -0.00012 0.00059
Br19 -0.00076 0.00022 -0.00005
Br20 -0.00292 -0.00075 -0.00228
Br21 0.00054 -0.00039 0.00018
Br22 0.00233 0.00071 0.00166
Sm1 0.00048 0.00026 0.00126
Sm2 0.00000 -0.00008 -0.00163
Sm3 0.00045 0.00018 -0.00185
Sm4 -0.00005 -0.00025 0.00115
Sm5 0.00287 0.00283 0.00138
Sm6 -0.00028 -0.00196 0.00255
Sm7 0.00303 -0.00096 -0.00197
Sm8 -0.00022 -0.00020 0.00052
Au1 0.00194 -0.00268 0.00002
Au2 0.02344 0.00698 0.00555
Au3 -0.12169 -0.03052 0.03507
Au4 0.05336 -0.02163 -0.02064
Au5 0.04020 0.04842 -0.01794
Au6 -0.01231 -0.01143 0.01079

Au3 moved by -0.01500 -0.00007 0.00027
Br1 -0.00063 -0.00010 -0.00039
Br2 -0.00058 0.00011 -0.00065
Br3 -0.00351 -0.00508 -0.00086
Br4 0.00266 0.00186 -0.00034
Br5 -0.01016 -0.01188 0.01887
Br6 0.00123 0.00187 0.00194
Br7 0.00222 -0.00051 0.00300
Br8 -0.00175 0.00058 -0.00203
Br9 -0.00047 0.00013 0.00064
Br10 0.00050 -0.00144 -0.00167
Br11 -0.00046 0.00171 -0.00324
Br12 -0.00076 0.00037 0.00062
Br13 -0.00002 0.00109 -0.00060
Br14 -0.00243 -0.00071 -0.00172
Br15 0.00044 -0.00004 -0.00032
Br16 0.00279 0.00073 0.00236
Br17 0.00070 0.00010 -0.00003
Br18 0.00069 -0.00010 0.00018
Br19 -0.00007 -0.00012 0.00004
Br20 -0.00291 -0.00079 -0.00235
Br21 0.00083 -0.00016 -0.00012
Br22 0.00248 0.00078 0.00164
Sm1 -0.00018 -0.00008 0.00134
Sm2 -0.00029 -0.00010 -0.00095
Sm3 0.00023 0.00014 -0.00096
Sm4 -0.00063 -0.00006 0.00170
Sm5 -0.00164 -0.00261 0.00036
Sm6 -0.00095 0.00250 -0.00063
Sm7 -0.00174 0.00035 0.00005
Sm8 -0.00096 0.00004 -0.00228
Au1 -0.00098 -0.00044 0.00060
Au2 -0.02872 -0.00578 -0.00723
Au3 0.12359 0.03503 -0.03511
Au4 -0.05078 0.02327 0.01832
Au5 -0.03556 -0.04763 0.01768
Au6 0.00785 0.00698 -0.00786

Au3 moved by -0.00243 0.01480 0.00006
Br1 -0.00068 -0.00014 0.00006
Br2 -0.00068 0.00012 -0.00020
Br3 -0.00250 0.00556 0.00130
Br4 0.00180 0.00254 -0.00049
Br5 0.00570 0.00549 -0.01423
Br6 0.00130 0.00115 0.00049
Br7 0.00106 0.00113 0.00397
Br8 -0.00176 0.00004 -0.00210
Br9 -0.00063 0.00034 0.00040
Br10 0.00141 0.00159 0.00187
Br11 -0.00095 0.00101 -0.00339
Br12 -0.00059 -0.00021 0.00097
Br13 -0.00080 0.00020 0.00001
Br14 -0.00238 -0.00072 -0.00157
Br15 0.00034 -0.00002 0.00013
Br16 0.00298 0.00082 0.00233
Br17 0.00063 0.00009 0.00036
Br18 0.00062 -0.00011 0.00061
Br19 -0.00079 0.00035 0.00029
Br20 -0.00289 -0.00077 -0.00224
Br21 0.00066 -0.00018 0.00021
Br22 0.00239 0.00073 0.00167
Sm1 0.00038 -0.00001 0.00100
Sm2 -0.00012 -0.00006 -0.00179
Sm3 0.00043 0.00012 -0.00190
Sm4 -0.00027 0.00006 0.00095
Sm5 0.00233 0.00175 0.00176
Sm6 -0.00026 -0.00021 0.00278
Sm7 0.00076 0.00082 -0.00115
Sm8 -0.00018 -0.00105 0.00017
Au1 -0.00338 -0.00048 0.00003
Au2 -0.00450 -0.00278 0.00033
Au3 -0.00971 -0.07382 0.03787
Au4 -0.01783 0.00445 0.00759
Au5 0.03884 0.03438 -0.01238
Au6 -0.01074 0.01781 -0.02572

Au3 moved by 0.00243 -0.01480 -0.00006
Br1 -0.00061 -0.00006 -0.00042
Br2 -0.00063 0.00009 -0.00058
Br3 -0.00206 -0.00741 -0.00074
Br4 0.00275 -0.00078 -0.00012
Br5 -0.01140 -0.00649 0.00955
Br6 0.00415 0.00002 0.00426
Br7 0.00277 -0.00099 0.00098
Br8 -0.00206 -0.00018 -0.00286
Br9 -0.00063 0.00008 0.00013
Br10 -0.00014 -0.00198 -0.00237
Br11 0.00206 -0.00094 0.00175
Br12 -0.00051 0.00015 0.00067
Br13 -0.00057 0.00033 -0.00007
Br14 -0.00243 -0.00077 -0.00173
Br15 0.00048 -0.00007 -0.00012
Br16 0.00285 0.00072 0.00229
Br17 0.00066 0.00010 0.00001
Br18 0.00069 -0.00010 0.00017
Br19 -0.00004 -0.00025 -0.00031
Br20 -0.00294 -0.00077 -0.00239
Br21 0.00071 -0.00036 -0.00014
Br22 0.00242 0.00076 0.00163
Sm1 -0.00008 0.00019 0.00160
Sm2 -0.00017 -0.00012 -0.00081
Sm3 0.00025 0.00020 -0.00093
Sm4 -0.00041 -0.00038 0.00187
Sm5 -0.00111 -0.00151 0.00003
Sm6 -0.00097 0.00074 -0.00088
Sm7 0.00053 -0.00141 -0.00075
Sm8 -0.00102 0.00086 -0.00195
Au1 0.00434 -0.00270 0.00056
Au2 0.00123 0.00433 -0.00106
Au3 0.01283 0.07609 -0.03845
Au4 0.01752 -0.00123 -0.00853
Au5 -0.03372 -0.03464 0.01244
Au6 0.00527 -0.02151 0.02727

Au3 moved by -0.00238 -0.00248 0.01460
Br1 -0.00061 -0.00008 -0.00072
Br2 -0.00051 0.00012 -0.00102
Br3 -0.00325 -0.00092 0.00017
Br4 0.00209 0.00091 0.00028
Br5 -0.01443 -0.01266 0.02575
Br6 0.00370 -0.00014 0.00415
Br7 0.00151 0.00088 0.00443
Br8 -0.00151 0.00056 -0.00166
Br9 -0.00063 -0.00008 0.00010
Br10 0.00122 0.00143 0.00137
Br11 0.00324 -0.00181 0.00159
Br12 -0.00076 0.00004 0.00041
Br13 0.00034 0.00145 -0.00080
Br14 -0.00242 -0.00072 -0.00188
Br15 0.00052 -0.00008 -0.00050
Br16 0.00257 0.00072 0.00198
Br17 0.00070 0.00012 -0.00032
Br18 0.00071 -0.00011 -0.00014
Br19 0.00014 -0.00032 -0.00016
Br20 -0.00297 -0.00080 -0.00256
Br21 0.00065 -0.00022 -0.00041
Br22 0.00246 0.00079 0.00159
Sm1 -0.00033 0.00016 0.00162
Sm2 -0.00034 -0.00009 -0.00004
Sm3 0.00021 0.00009 -0.00001
Sm4 -0.00063 -0.00036 0.00242
Sm5 -0.00269 -0.00491 -0.00424
Sm6 -0.00548 0.00442 -0.00418
Sm7 0.00111 0.00051 0.00037
Sm8 -0.00033 -0.00108 -0.00016
Au1 0.00155 -0.00299 -0.00011
Au2 0.00732 0.00733 -0.00176
Au3 0.06001 0.06319 -0.08080
Au4 -0.02705 0.01370 0.00858
Au5 -0.03607 -0.04148 0.01377
Au6 0.00995 -0.02757 0.03291

Au3 moved by 0.00238 0.00248 -0.01460
Br1 -0.00068 -0.00012 0.00036
Br2 -0.00081 0.00009 0.00024
Br3 -0.00125 -0.00077 0.00044
Br4 0.00244 0.00085 -0.00088
Br5 0.00744 0.01048 -0.02892
Br6 0.00178 0.00136 0.00060
Br7 0.00232 -0.00075 0.00050
Br8 -0.00232 -0.00071 -0.00333
Br9 -0.00065 0.00049 0.00040
Br10 0.00004 -0.00185 -0.00191
Br11 -0.00211 0.00186 -0.00324
Br12 -0.00034 -0.00011 0.00124
Br13 -0.00171 -0.00091 0.00074
Br14 -0.00239 -0.00077 -0.00142
Br15 0.00030 -0.00002 0.00052
Br16 0.00326 0.00083 0.00265
Br17 0.00059 0.00007 0.00069
Br18 0.00060 -0.00010 0.00092
Br19 -0.00097 0.00043 0.00015
Br20 -0.00286 -0.00075 -0.00207
Br21 0.00072 -0.00032 0.00048
Br22 0.00234 0.00070 0.00171
Sm1 0.00063 0.00002 0.00098
Sm2 0.00005 -0.00009 -0.00255
Sm3 0.00047 0.00023 -0.00282
Sm4 -0.00004 0.00005 0.00041
Sm5 0.00393 0.00513 0.00601
Sm6 0.00425 -0.00385 0.00610
Sm7 0.00020 -0.00111 -0.00227
Sm8 -0.00086 0.00087 -0.00161
Au1 -0.00057 -0.00016 0.00071
Au2 -0.01068 -0.00584 0.00110
Au3 -0.05461 -0.06033 0.07782
Au4 0.02681 -0.01083 -0.00914
Au5 0.04061 0.04120 -0.01291
Au6 -0.01592 0.02472 -0.03172
```

### The stretched cell

Its vectors, as rows in Å, are:

```
 7.5482   0.0958  -0.0784
-1.2783   8.1161   0.0486
-2.7480  -2.9267  17.4006
```

It returned this stress in GPa, positive in tension:

```
 0.2613  -0.0003  -0.0020
-0.0003   0.2627  -0.0019
-0.0020  -0.0019   0.2590
```

So its pressure is -0.2606 GPa from the relaxed cell's -0.0004, at a volume +1.20% from it. The largest force left on an atom is 3.2 meV/Å. Its displaced cells returned these forces in eV/Å, with the shifts in Å:

```
at rest
Br1 -0.00065 0.00001 -0.00003
Br2 -0.00066 0.00021 -0.00022
Br3 -0.00200 -0.00080 0.00041
Br4 0.00200 0.00080 -0.00041
Br5 -0.00231 -0.00015 -0.00194
Br6 0.00231 0.00015 0.00194
Br7 0.00159 -0.00020 0.00215
Br8 -0.00159 0.00020 -0.00215
Br9 -0.00061 0.00035 0.00035
Br10 0.00061 -0.00035 -0.00035
Br11 0.00050 -0.00013 -0.00088
Br12 -0.00050 0.00013 0.00088
Br13 -0.00061 0.00042 -0.00001
Br14 -0.00215 -0.00035 -0.00133
Br15 0.00035 -0.00019 -0.00003
Br16 0.00257 0.00031 0.00186
Br17 0.00065 -0.00001 0.00003
Br18 0.00066 -0.00021 0.00022
Br19 -0.00035 0.00019 0.00003
Br20 -0.00257 -0.00031 -0.00186
Br21 0.00061 -0.00042 0.00001
Br22 0.00215 0.00035 0.00133
Sm1 0.00019 0.00016 0.00139
Sm2 -0.00019 -0.00016 -0.00139
Sm3 0.00030 0.00008 -0.00152
Sm4 -0.00030 -0.00008 0.00152
Sm5 0.00080 -0.00002 0.00093
Sm6 -0.00067 0.00022 0.00108
Sm7 0.00067 -0.00022 -0.00108
Sm8 -0.00080 0.00002 -0.00093
Au1 0.00049 -0.00122 0.00054
Au2 -0.00151 0.00045 -0.00036
Au3 0.00195 0.00238 -0.00088
Au4 -0.00049 0.00122 -0.00054
Au5 0.00151 -0.00045 0.00036
Au6 -0.00195 -0.00238 0.00088

Br1 moved by 0.01500 0.00019 -0.00016
Br1 -0.04842 -0.00126 0.00175
Br2 -0.00135 -0.00098 -0.00052
Br3 -0.00201 -0.00079 0.00029
Br4 0.00199 0.00081 -0.00046
Br5 -0.00213 -0.00027 -0.00205
Br6 0.00236 0.00020 0.00183
Br7 0.00156 -0.00023 0.00197
Br8 -0.00166 0.00044 -0.00245
Br9 -0.00077 0.00027 0.00029
Br10 0.00037 -0.00015 0.00003
Br11 0.00042 -0.00036 -0.00088
Br12 -0.00067 0.00006 -0.00032
Br13 -0.00124 0.00001 0.00008
Br14 -0.00371 -0.00059 -0.00141
Br15 0.00035 0.00034 -0.00022
Br16 0.00610 0.00119 0.00655
Br17 0.00642 0.00856 -0.00147
Br18 0.01130 -0.00764 -0.00192
Br19 -0.00094 0.00078 -0.01238
Br20 -0.00415 -0.00172 -0.00041
Br21 0.00074 -0.00091 -0.00028
Br22 0.00215 -0.00046 0.00109
Sm1 0.01046 -0.00630 0.00921
Sm2 0.00230 0.00068 0.00008
Sm3 0.01266 0.00140 -0.00878
Sm4 0.00734 0.00688 0.00759
Sm5 0.00095 -0.00004 0.00105
Sm6 -0.00009 0.00037 0.00315
Sm7 0.00070 -0.00039 -0.00054
Sm8 -0.00087 0.00018 -0.00043
Au1 0.00049 -0.00115 0.00045
Au2 -0.00152 0.00041 -0.00050
Au3 0.00194 0.00234 -0.00084
Au4 -0.00049 0.00115 -0.00070
Au5 0.00143 -0.00041 0.00023
Au6 -0.00201 -0.00241 0.00093

Br1 moved by -0.01500 -0.00019 0.00016
Br1 0.04799 0.00114 -0.00215
Br2 0.00002 0.00140 0.00006
Br3 -0.00199 -0.00080 0.00053
Br4 0.00201 0.00079 -0.00036
Br5 -0.00248 -0.00003 -0.00183
Br6 0.00225 0.00011 0.00206
Br7 0.00162 -0.00018 0.00233
Br8 -0.00152 -0.00003 -0.00185
Br9 -0.00045 0.00042 0.00041
Br10 0.00085 -0.00054 -0.00072
Br11 0.00056 0.00009 -0.00086
Br12 -0.00033 0.00020 0.00210
Br13 0.00002 0.00083 -0.00010
Br14 -0.00060 -0.00012 -0.00129
Br15 0.00034 -0.00072 0.00015
Br16 -0.00104 -0.00060 -0.00293
Br17 -0.00524 -0.00878 0.00156
Br18 -0.01029 0.00745 0.00243
Br19 0.00016 -0.00040 0.01241
Br20 -0.00101 0.00112 -0.00334
Br21 0.00049 0.00008 0.00029
Br22 0.00219 0.00116 0.00157
Sm1 -0.01010 0.00687 -0.00660
Sm2 -0.00268 -0.00101 -0.00284
Sm3 -0.01242 -0.00131 0.00632
Sm4 -0.00783 -0.00705 -0.00452
Sm5 0.00065 -0.00001 0.00080
Sm6 -0.00125 0.00008 -0.00099
Sm7 0.00065 -0.00005 -0.00162
Sm8 -0.00072 -0.00013 -0.00143
Au1 0.00048 -0.00129 0.00064
Au2 -0.00150 0.00049 -0.00021
Au3 0.00197 0.00243 -0.00093
Au4 -0.00049 0.00128 -0.00039
Au5 0.00159 -0.00049 0.00048
Au6 -0.00190 -0.00236 0.00083

Br1 moved by -0.00233 0.01482 0.00009
Br1 0.00677 -0.04812 -0.00025
Br2 -0.00172 0.00743 -0.00013
Br3 -0.00199 -0.00081 0.00039
Br4 0.00199 0.00084 -0.00040
Br5 -0.00226 -0.00016 -0.00205
Br6 0.00227 0.00015 0.00189
Br7 0.00164 -0.00014 0.00223
Br8 -0.00159 0.00019 -0.00207
Br9 -0.00065 0.00063 0.00034
Br10 0.00092 -0.00042 -0.00171
Br11 0.00011 -0.00038 0.00070
Br12 -0.00047 0.00007 0.00088
Br13 -0.00087 0.00243 -0.00001
Br14 -0.00369 0.00399 0.00474
Br15 0.00020 -0.00047 -0.00021
Br16 0.00300 -0.00243 0.00180
Br17 0.00810 0.00743 -0.00237
Br18 -0.00854 0.00456 0.00270
Br19 0.00028 -0.00316 -0.00026
Br20 -0.00232 0.00383 -0.00719
Br21 0.00083 -0.00068 0.00019
Br22 0.00126 0.00564 0.00139
Sm1 -0.00382 0.00861 -0.00597
Sm2 0.00042 -0.00415 -0.00141
Sm3 -0.00063 0.00625 -0.00156
Sm4 0.00072 0.00907 0.00824
Sm5 0.00087 -0.00040 0.00090
Sm6 -0.00068 0.00050 0.00110
Sm7 0.00068 -0.00020 -0.00085
Sm8 -0.00082 0.00003 -0.00108
Au1 0.00046 -0.00122 0.00054
Au2 -0.00149 0.00045 -0.00036
Au3 0.00195 0.00235 -0.00087
Au4 -0.00055 0.00116 -0.00049
Au5 0.00157 -0.00048 0.00031
Au6 -0.00194 -0.00239 0.00090

Br1 moved by 0.00233 -0.01482 -0.00009
Br1 -0.00710 0.04828 0.00116
Br2 0.00036 -0.00702 -0.00031
Br3 -0.00201 -0.00078 0.00042
Br4 0.00201 0.00075 -0.00043
Br5 -0.00234 -0.00014 -0.00185
Br6 0.00234 0.00016 0.00199
Br7 0.00153 -0.00027 0.00206
Br8 -0.00159 0.00021 -0.00224
Br9 -0.00057 0.00007 0.00034
Br10 0.00030 -0.00027 0.00097
Br11 0.00089 0.00012 -0.00249
Br12 -0.00052 0.00019 0.00084
Br13 -0.00034 -0.00159 -0.00002
Br14 -0.00062 -0.00466 -0.00727
Br15 0.00050 0.00011 0.00014
Br16 0.00216 0.00305 0.00196
Br17 -0.00695 -0.00751 0.00246
Br18 0.00970 -0.00497 -0.00221
Br19 -0.00098 0.00354 0.00038
Br20 -0.00282 -0.00446 0.00358
Br21 0.00041 -0.00017 -0.00017
Br22 0.00303 -0.00495 0.00127
Sm1 0.00382 -0.00775 0.00808
Sm2 -0.00080 0.00382 -0.00139
Sm3 0.00119 -0.00610 -0.00142
Sm4 -0.00152 -0.00985 -0.00588
Sm5 0.00071 0.00035 0.00098
Sm6 -0.00067 -0.00006 0.00108
Sm7 0.00066 -0.00025 -0.00128
Sm8 -0.00078 0.00002 -0.00075
Au1 0.00051 -0.00122 0.00055
Au2 -0.00153 0.00045 -0.00035
Au3 0.00195 0.00241 -0.00089
Au4 -0.00042 0.00128 -0.00060
Au5 0.00145 -0.00042 0.00040
Au6 -0.00197 -0.00238 0.00087

Br1 moved by -0.00231 -0.00246 0.01462
Br1 0.00847 0.00804 -0.07974
Br2 -0.00067 -0.00075 -0.00328
Br3 -0.00194 -0.00089 0.00120
Br4 0.00205 0.00070 0.00027
Br5 -0.00258 -0.00006 -0.00102
Br6 0.00209 -0.00011 0.00261
Br7 0.00185 -0.00007 0.00308
Br8 -0.00127 -0.00008 -0.00107
Br9 -0.00123 0.00029 0.00226
Br10 0.00041 -0.00038 0.00114
Br11 0.00031 -0.00016 0.00031
Br12 -0.00067 0.00012 0.00356
Br13 -0.00129 0.00000 0.00035
Br14 -0.00375 0.00665 0.00499
Br15 -0.00007 -0.00152 0.00069
Br16 0.00643 0.00122 0.00467
Br17 -0.00309 -0.00538 -0.00199
Br18 -0.00198 0.00248 -0.00240
Br19 -0.00568 -0.00065 0.02754
Br20 -0.00213 -0.00801 0.00538
Br21 -0.00042 0.00097 0.00063
Br22 0.00547 0.00020 0.00059
Sm1 0.00296 -0.00526 0.01961
Sm2 0.00075 0.00038 0.00027
Sm3 -0.00488 -0.00199 0.00459
Sm4 0.00055 0.00370 0.01814
Sm5 0.00076 0.00020 -0.00125
Sm6 -0.00155 -0.00011 -0.00408
Sm7 0.00094 -0.00025 -0.00420
Sm8 -0.00040 0.00021 -0.00368
Au1 0.00049 -0.00139 0.00093
Au2 -0.00147 0.00058 0.00005
Au3 0.00215 0.00267 -0.00135
Au4 -0.00048 0.00124 -0.00007
Au5 0.00164 -0.00043 0.00082
Au6 -0.00174 -0.00216 0.00044

Br1 moved by 0.00231 0.00246 -0.01462
Br1 -0.00869 -0.00808 0.08048
Br2 -0.00063 0.00118 0.00283
Br3 -0.00206 -0.00070 -0.00038
Br4 0.00195 0.00089 -0.00108
Br5 -0.00203 -0.00025 -0.00287
Br6 0.00252 0.00041 0.00128
Br7 0.00133 -0.00034 0.00123
Br8 -0.00191 0.00050 -0.00323
Br9 0.00001 0.00041 -0.00155
Br10 0.00081 -0.00032 -0.00181
Br11 0.00068 -0.00011 -0.00202
Br12 -0.00033 0.00014 -0.00179
Br13 0.00006 0.00084 -0.00036
Br14 -0.00060 -0.00716 -0.00749
Br15 0.00076 0.00111 -0.00075
Br16 -0.00131 -0.00062 -0.00096
Br17 0.00439 0.00537 0.00199
Br18 0.00335 -0.00293 0.00279
Br19 0.00523 0.00106 -0.02846
Br20 -0.00299 0.00715 -0.00886
Br21 0.00162 -0.00177 -0.00061
Br22 -0.00120 0.00052 0.00208
Sm1 -0.00306 0.00628 -0.01754
Sm2 -0.00110 -0.00070 -0.00295
Sm3 0.00478 0.00203 -0.00679
Sm4 -0.00131 -0.00436 -0.01550
Sm5 0.00085 -0.00025 0.00308
Sm6 0.00022 0.00056 0.00623
Sm7 0.00041 -0.00019 0.00202
Sm8 -0.00118 -0.00016 0.00181
Au1 0.00048 -0.00105 0.00016
Au2 -0.00155 0.00033 -0.00076
Au3 0.00176 0.00210 -0.00041
Au4 -0.00049 0.00119 -0.00102
Au5 0.00138 -0.00047 -0.00011
Au6 -0.00216 -0.00260 0.00132

Br2 moved by 0.01500 0.00019 -0.00016
Br1 -0.00134 -0.00106 -0.00033
Br2 -0.04905 -0.00020 0.00059
Br3 -0.00195 -0.00076 0.00022
Br4 0.00190 0.00080 -0.00051
Br5 -0.00220 0.00016 -0.00219
Br6 0.00238 0.00021 0.00179
Br7 0.00159 -0.00021 0.00203
Br8 -0.00141 -0.00007 -0.00232
Br9 -0.00076 0.00035 -0.00073
Br10 0.00052 -0.00061 -0.00031
Br11 0.00020 0.00018 -0.00039
Br12 -0.00066 0.00008 0.00084
Br13 -0.00124 0.00088 -0.01233
Br14 -0.00384 -0.00197 0.00029
Br15 0.00046 -0.00071 -0.00032
Br16 0.00263 -0.00042 0.00164
Br17 0.01129 -0.00738 -0.00217
Br18 0.00604 0.00788 -0.00119
Br19 -0.00091 -0.00015 0.00013
Br20 -0.00405 -0.00056 -0.00195
Br21 0.00068 0.00030 -0.00016
Br22 0.00574 0.00129 0.00598
Sm1 0.00785 0.00722 0.00779
Sm2 0.01271 0.00109 -0.00962
Sm3 0.00281 0.00088 -0.00001
Sm4 0.01021 -0.00716 0.01012
Sm5 0.00124 -0.00001 0.00287
Sm6 -0.00057 0.00032 0.00121
Sm7 0.00065 -0.00002 -0.00051
Sm8 -0.00080 -0.00019 -0.00044
Au1 0.00049 -0.00123 0.00048
Au2 -0.00149 0.00041 -0.00039
Au3 0.00188 0.00234 -0.00075
Au4 -0.00052 0.00122 -0.00059
Au5 0.00150 -0.00047 0.00029
Au6 -0.00198 -0.00243 0.00093

Br2 moved by -0.01500 -0.00019 0.00016
Br1 0.00003 0.00107 0.00026
Br2 0.04858 0.00048 -0.00140
Br3 -0.00205 -0.00083 0.00060
Br4 0.00210 0.00080 -0.00031
Br5 -0.00242 -0.00046 -0.00170
Br6 0.00223 0.00009 0.00210
Br7 0.00158 -0.00020 0.00227
Br8 -0.00176 0.00048 -0.00198
Br9 -0.00046 0.00035 0.00145
Br10 0.00069 -0.00009 -0.00038
Br11 0.00078 -0.00044 -0.00136
Br12 -0.00033 0.00019 0.00092
Br13 -0.00007 -0.00006 0.01228
Br14 -0.00049 0.00129 -0.00298
Br15 0.00023 0.00033 0.00025
Br16 0.00254 0.00104 0.00209
Br17 -0.01030 0.00759 0.00228
Br18 -0.00483 -0.00849 0.00166
Br19 0.00021 0.00053 -0.00007
Br20 -0.00109 -0.00007 -0.00181
Br21 0.00054 -0.00113 0.00018
Br22 -0.00151 -0.00061 -0.00342
Sm1 -0.00735 -0.00692 -0.00499
Sm2 -0.01346 -0.00149 0.00745
Sm3 -0.00221 -0.00073 -0.00302
Sm4 -0.01081 0.00725 -0.00726
Sm5 0.00035 -0.00004 -0.00101
Sm6 -0.00078 0.00012 0.00094
Sm7 0.00070 -0.00043 -0.00166
Sm8 -0.00079 0.00024 -0.00142
Au1 0.00048 -0.00121 0.00061
Au2 -0.00152 0.00049 -0.00032
Au3 0.00203 0.00243 -0.00102
Au4 -0.00045 0.00121 -0.00050
Au5 0.00152 -0.00043 0.00042
Au6 -0.00192 -0.00234 0.00083

Br2 moved by -0.00233 0.01482 0.00009
Br1 -0.00183 0.00722 0.00001
Br2 0.00772 -0.04895 0.00023
Br3 -0.00200 -0.00078 0.00042
Br4 0.00201 0.00074 -0.00044
Br5 -0.00234 -0.00017 -0.00185
Br6 0.00235 0.00015 0.00199
Br7 0.00154 -0.00026 0.00209
Br8 -0.00157 0.00018 -0.00224
Br9 -0.00062 0.00030 0.00034
Br10 0.00033 -0.00068 0.00096
Br11 0.00097 -0.00042 -0.00244
Br12 -0.00053 0.00045 0.00086
Br13 -0.00015 -0.00316 0.00014
Br14 -0.00203 0.00424 -0.00725
Br15 0.00060 -0.00047 0.00011
Br16 0.00176 0.00583 0.00190
Br17 -0.00861 0.00475 0.00255
Br18 0.00771 0.00694 -0.00214
Br19 -0.00070 0.00198 0.00009
Br20 -0.00409 0.00351 0.00369
Br21 0.00046 -0.00076 -0.00017
Br22 0.00260 -0.00243 0.00132
Sm1 0.00148 0.01000 0.00932
Sm2 -0.00107 0.00610 -0.00134
Sm3 0.00083 -0.00386 -0.00156
Sm4 -0.00479 0.00952 -0.00662
Sm5 0.00072 0.00032 0.00099
Sm6 -0.00064 -0.00015 0.00110
Sm7 0.00066 -0.00026 -0.00126
Sm8 -0.00078 0.00001 -0.00076
Au1 0.00051 -0.00122 0.00055
Au2 -0.00153 0.00045 -0.00035
Au3 0.00196 0.00240 -0.00089
Au4 -0.00043 0.00127 -0.00058
Au5 0.00146 -0.00042 0.00038
Au6 -0.00196 -0.00238 0.00087

Br2 moved by 0.00233 -0.01482 -0.00009
Br1 0.00050 -0.00720 -0.00006
Br2 -0.00807 0.04953 0.00036
Br3 -0.00199 -0.00081 0.00039
Br4 0.00199 0.00086 -0.00039
Br5 -0.00227 -0.00013 -0.00204
Br6 0.00227 0.00015 0.00189
Br7 0.00163 -0.00015 0.00221
Br8 -0.00160 0.00023 -0.00207
Br9 -0.00060 0.00040 0.00033
Br10 0.00089 -0.00002 -0.00169
Br11 0.00003 0.00015 0.00065
Br12 -0.00046 -0.00018 0.00089
Br13 -0.00108 0.00399 -0.00012
Br14 -0.00228 -0.00495 0.00473
Br15 0.00010 0.00007 -0.00017
Br16 0.00336 -0.00523 0.00183
Br17 0.00975 -0.00476 -0.00245
Br18 -0.00653 -0.00742 0.00262
Br19 0.00002 -0.00160 -0.00004
Br20 -0.00106 -0.00410 -0.00730
Br21 0.00077 -0.00005 0.00019
Br22 0.00172 0.00312 0.00138
Sm1 -0.00132 -0.01030 -0.00725
Sm2 0.00065 -0.00644 -0.00139
Sm3 -0.00023 0.00401 -0.00151
Sm4 0.00380 -0.00914 0.00897
Sm5 0.00087 -0.00037 0.00089
Sm6 -0.00072 0.00059 0.00109
Sm7 0.00068 -0.00019 -0.00087
Sm8 -0.00082 0.00004 -0.00108
Au1 0.00046 -0.00122 0.00054
Au2 -0.00149 0.00045 -0.00036
Au3 0.00194 0.00236 -0.00087
Au4 -0.00055 0.00117 -0.00051
Au5 0.00156 -0.00048 0.00033
Au6 -0.00195 -0.00239 0.00090

Br2 moved by -0.00231 -0.00246 0.01462
Br1 -0.00064 -0.00091 -0.00308
Br2 0.00751 0.00877 -0.08194
Br3 -0.00203 -0.00091 0.00127
Br4 0.00215 0.00075 0.00038
Br5 -0.00263 -0.00086 -0.00104
Br6 0.00202 -0.00014 0.00275
Br7 0.00182 -0.00008 0.00295
Br8 -0.00146 0.00086 -0.00102
Br9 -0.00076 0.00034 0.00284
Br10 0.00042 -0.00017 0.00073
Br11 0.00018 -0.00030 0.00059
Br12 -0.00118 -0.00009 0.00276
Br13 -0.00560 -0.00007 0.02688
Br14 -0.00152 -0.00881 0.00661
Br15 -0.00068 0.00118 0.00068
Br16 0.00595 0.00017 0.00112
Br17 -0.00194 0.00263 -0.00259
Br18 -0.00286 -0.00540 -0.00183
Br19 -0.00094 -0.00014 0.00045
Br20 -0.00414 0.00608 0.00406
Br21 0.00007 -0.00222 0.00068
Br22 0.00592 0.00131 0.00400
Sm1 0.00132 0.00464 0.01884
Sm2 -0.00597 -0.00160 0.00598
Sm3 0.00120 0.00076 0.00016
Sm4 0.00315 -0.00645 0.02076
Sm5 0.00029 0.00006 -0.00390
Sm6 -0.00068 0.00009 -0.00146
Sm7 0.00094 -0.00031 -0.00417
Sm8 -0.00045 0.00029 -0.00372
Au1 0.00043 -0.00129 0.00083
Au2 -0.00146 0.00057 -0.00005
Au3 0.00221 0.00263 -0.00145
Au4 -0.00048 0.00110 -0.00020
Au5 0.00158 -0.00036 0.00069
Au6 -0.00175 -0.00212 0.00042

Br2 moved by 0.00231 0.00246 -0.01462
Br1 -0.00063 0.00094 0.00302
Br2 -0.00764 -0.00836 0.08222
Br3 -0.00197 -0.00068 -0.00045
Br4 0.00184 0.00084 -0.00119
Br5 -0.00198 0.00056 -0.00285
Br6 0.00259 0.00043 0.00115
Br7 0.00135 -0.00033 0.00136
Br8 -0.00170 -0.00046 -0.00328
Br9 -0.00046 0.00036 -0.00212
Br10 0.00080 -0.00053 -0.00139
Br11 0.00082 0.00003 -0.00232
Br12 0.00018 0.00035 -0.00099
Br13 0.00459 0.00091 -0.02783
Br14 -0.00275 0.00785 -0.00901
Br15 0.00136 -0.00152 -0.00073
Br16 -0.00085 0.00047 0.00261
Br17 0.00328 -0.00268 0.00259
Br18 0.00419 0.00499 0.00222
Br19 0.00024 0.00053 -0.00038
Br20 -0.00104 -0.00652 -0.00763
Br21 0.00115 0.00134 -0.00066
Br22 -0.00164 -0.00063 -0.00135
Sm1 -0.00111 -0.00484 -0.01647
Sm2 0.00484 0.00115 -0.00788
Sm3 -0.00058 -0.00060 -0.00311
Sm4 -0.00426 0.00702 -0.01847
Sm5 0.00132 -0.00011 0.00576
Sm6 -0.00066 0.00035 0.00359
Sm7 0.00041 -0.00013 0.00199
Sm8 -0.00114 -0.00024 0.00185
Au1 0.00054 -0.00115 0.00026
Au2 -0.00155 0.00033 -0.00066
Au3 0.00169 0.00214 -0.00032
Au4 -0.00049 0.00133 -0.00088
Au5 0.00143 -0.00054 0.00003
Au6 -0.00215 -0.00264 0.00134

Br3 moved by 0.01500 0.00019 -0.00016
Br1 -0.00066 0.00001 0.00002
Br2 -0.00061 0.00022 -0.00026
Br3 -0.07071 -0.00513 -0.00505
Br4 0.01408 -0.00149 0.00205
Br5 -0.00355 0.00149 -0.00055
Br6 0.00253 0.00164 0.00258
Br7 0.00482 -0.00091 0.00181
Br8 -0.00264 -0.00186 -0.00018
Br9 -0.00125 -0.00034 0.00159
Br10 0.00065 0.00058 -0.00063
Br11 0.00047 -0.00029 -0.00137
Br12 -0.00168 0.00001 0.00152
Br13 -0.00069 0.00044 -0.00057
Br14 -0.00216 -0.00033 -0.00132
Br15 0.00015 -0.00022 -0.00011
Br16 0.00261 0.00033 0.00185
Br17 0.00064 -0.00002 0.00007
Br18 0.00057 -0.00022 0.00036
Br19 -0.00065 0.00014 0.00012
Br20 -0.00255 -0.00030 -0.00185
Br21 0.00040 -0.00048 0.00076
Br22 0.00222 0.00036 0.00129
Sm1 0.00026 -0.00002 0.00141
Sm2 -0.00007 0.00004 -0.00119
Sm3 0.00047 -0.00010 -0.00128
Sm4 -0.00030 0.00010 0.00158
Sm5 0.01710 0.00290 -0.01409
Sm6 0.00191 0.00049 0.00072
Sm7 0.00292 0.00014 -0.00103
Sm8 0.03089 0.00284 0.01519
Au1 -0.00014 0.01569 -0.00123
Au2 0.00105 -0.01360 -0.00072
Au3 0.00329 0.00214 -0.00176
Au4 0.00208 -0.00058 -0.00048
Au5 0.00101 -0.00084 0.00022
Au6 -0.00243 -0.00283 0.00055

Br3 moved by -0.01500 -0.00019 0.00016
Br1 -0.00064 0.00001 -0.00008
Br2 -0.00071 0.00021 -0.00019
Br3 0.06808 0.00373 0.00635
Br4 -0.00963 0.00300 -0.00274
Br5 -0.00107 -0.00182 -0.00337
Br6 0.00208 -0.00137 0.00131
Br7 -0.00159 0.00057 0.00246
Br8 -0.00055 0.00227 -0.00414
Br9 0.00005 0.00102 -0.00087
Br10 0.00057 -0.00127 -0.00007
Br11 0.00053 0.00002 -0.00039
Br12 0.00071 0.00028 0.00027
Br13 -0.00053 0.00039 0.00056
Br14 -0.00214 -0.00036 -0.00133
Br15 0.00055 -0.00016 0.00005
Br16 0.00252 0.00028 0.00186
Br17 0.00066 0.00000 -0.00001
Br18 0.00076 -0.00021 0.00009
Br19 -0.00005 0.00024 -0.00007
Br20 -0.00258 -0.00031 -0.00187
Br21 0.00083 -0.00036 -0.00077
Br22 0.00209 0.00034 0.00137
Sm1 0.00012 0.00035 0.00137
Sm2 -0.00031 -0.00038 -0.00159
Sm3 0.00013 0.00026 -0.00176
Sm4 -0.00030 -0.00025 0.00146
Sm5 -0.01588 -0.00315 0.01661
Sm6 -0.00326 -0.00003 0.00146
Sm7 -0.00160 -0.00059 -0.00116
Sm8 -0.03410 -0.00299 -0.01823
Au1 0.00127 -0.01803 0.00232
Au2 -0.00399 0.01463 0.00000
Au3 0.00060 0.00261 -0.00004
Au4 -0.00310 0.00307 -0.00060
Au5 0.00199 -0.00006 0.00051
Au6 -0.00148 -0.00194 0.00122

Br3 moved by -0.00233 0.01482 0.00009
Br1 -0.00064 0.00000 -0.00012
Br2 -0.00064 0.00023 -0.00033
Br3 0.00573 -0.06680 0.00269
Br4 -0.00208 0.00457 -0.00101
Br5 -0.00282 0.00161 0.00206
Br6 0.00200 -0.00017 0.00205
Br7 0.00138 0.00028 0.00165
Br8 -0.00134 0.00322 -0.00606
Br9 -0.00284 0.00273 -0.00461
Br10 0.00103 -0.00007 -0.00014
Br11 0.00038 -0.00007 -0.00092
Br12 0.00096 0.00224 0.00625
Br13 -0.00056 0.00039 0.00000
Br14 -0.00216 -0.00046 -0.00137
Br15 0.00029 0.00009 -0.00006
Br16 0.00261 0.00031 0.00183
Br17 0.00066 0.00004 -0.00006
Br18 0.00067 -0.00027 0.00015
Br19 -0.00030 0.00028 -0.00015
Br20 -0.00259 -0.00013 -0.00195
Br21 0.00065 -0.00061 -0.00004
Br22 0.00213 0.00034 0.00128
Sm1 0.00018 0.00022 0.00154
Sm2 -0.00026 -0.00006 -0.00053
Sm3 0.00032 0.00016 -0.00196
Sm4 -0.00037 -0.00008 0.00172
Sm5 0.00218 0.00141 -0.00108
Sm6 -0.00161 0.00203 0.00176
Sm7 0.00050 0.00177 -0.00185
Sm8 -0.00131 0.00133 0.00024
Au1 0.00455 0.01860 -0.00224
Au2 -0.00550 0.01632 -0.00102
Au3 0.00503 0.00865 0.00072
Au4 -0.00199 0.00232 -0.00147
Au5 -0.00127 0.00052 0.00192
Au6 -0.00293 -0.00092 0.00109

Br3 moved by 0.00233 -0.01482 -0.00009
Br1 -0.00066 0.00002 0.00007
Br2 -0.00068 0.00019 -0.00012
Br3 -0.00877 0.06596 -0.00225
Br4 0.00612 -0.00297 0.00018
Br5 -0.00179 -0.00193 -0.00584
Br6 0.00261 0.00049 0.00183
Br7 0.00181 -0.00071 0.00263
Br8 -0.00183 -0.00283 0.00187
Br9 0.00160 -0.00203 0.00518
Br10 0.00020 -0.00060 -0.00054
Br11 0.00062 -0.00021 -0.00083
Br12 -0.00196 -0.00197 -0.00460
Br13 -0.00066 0.00044 -0.00003
Br14 -0.00214 -0.00023 -0.00129
Br15 0.00041 -0.00046 -0.00001
Br16 0.00253 0.00030 0.00190
Br17 0.00064 -0.00006 0.00012
Br18 0.00065 -0.00015 0.00030
Br19 -0.00039 0.00010 0.00022
Br20 -0.00254 -0.00048 -0.00177
Br21 0.00057 -0.00022 0.00008
Br22 0.00218 0.00035 0.00138
Sm1 0.00020 0.00010 0.00122
Sm2 -0.00011 -0.00026 -0.00225
Sm3 0.00029 -0.00001 -0.00109
Sm4 -0.00023 -0.00007 0.00131
Sm5 -0.00058 -0.00147 0.00296
Sm6 0.00015 -0.00162 0.00048
Sm7 0.00074 -0.00222 -0.00031
Sm8 -0.00026 -0.00127 -0.00207
Au1 -0.00401 -0.02273 0.00353
Au2 0.00206 -0.01446 0.00033
Au3 -0.00105 -0.00379 -0.00244
Au4 0.00094 0.00010 0.00039
Au5 0.00423 -0.00148 -0.00119
Au6 -0.00085 -0.00384 0.00065

Br3 moved by -0.00231 -0.00246 0.01462
Br1 -0.00076 -0.00003 0.00074
Br2 -0.00085 0.00019 0.00063
Br3 0.00386 0.01285 -0.04895
Br4 0.00283 0.00038 -0.00232
Br5 -0.00288 0.00446 0.00411
Br6 0.00303 0.00212 0.00138
Br7 0.00052 -0.00334 0.00247
Br8 -0.00074 -0.00487 0.00277
Br9 0.00246 -0.00430 0.00709
Br10 0.00020 -0.00305 0.00016
Br11 -0.00010 0.00131 -0.00043
Br12 0.00114 0.00515 0.00764
Br13 -0.00076 0.00046 0.00115
Br14 -0.00215 -0.00036 -0.00118
Br15 0.00071 -0.00014 0.00040
Br16 0.00264 0.00028 0.00226
Br17 0.00060 -0.00001 0.00071
Br18 0.00058 -0.00024 0.00097
Br19 -0.00071 0.00014 0.00052
Br20 -0.00268 -0.00034 -0.00140
Br21 0.00053 -0.00036 0.00045
Br22 0.00217 0.00037 0.00159
Sm1 0.00048 0.00025 -0.00034
Sm2 0.00008 -0.00046 -0.00380
Sm3 0.00043 0.00049 -0.00383
Sm4 0.00000 -0.00007 -0.00007
Sm5 -0.01144 -0.00285 0.02040
Sm6 -0.00082 -0.00001 0.00409
Sm7 0.00012 -0.00029 0.00240
Sm8 0.00380 0.00073 0.00734
Au1 -0.00034 -0.01232 -0.00263
Au2 -0.00296 0.00336 -0.00239
Au3 0.00204 0.00221 -0.00067
Au4 -0.00119 0.00180 -0.00217
Au5 0.00184 -0.00081 -0.00060
Au6 -0.00167 -0.00270 0.00150

Br3 moved by 0.00231 0.00246 -0.01462
Br1 -0.00054 0.00005 -0.00080
Br2 -0.00047 0.00023 -0.00108
Br3 -0.00652 -0.01399 0.04862
Br4 0.00111 0.00123 0.00146
Br5 -0.00173 -0.00463 -0.00782
Br6 0.00158 -0.00182 0.00251
Br7 0.00273 0.00297 0.00180
Br8 -0.00239 0.00513 -0.00690
Br9 -0.00377 0.00514 -0.00658
Br10 0.00101 0.00230 -0.00086
Br11 0.00108 -0.00153 -0.00133
Br12 -0.00218 -0.00502 -0.00601
Br13 -0.00046 0.00038 -0.00117
Br14 -0.00215 -0.00033 -0.00147
Br15 -0.00002 -0.00024 -0.00046
Br16 0.00249 0.00033 0.00146
Br17 0.00069 -0.00001 -0.00065
Br18 0.00073 -0.00018 -0.00053
Br19 0.00002 0.00023 -0.00047
Br20 -0.00245 -0.00027 -0.00232
Br21 0.00069 -0.00048 -0.00042
Br22 0.00213 0.00032 0.00106
Sm1 -0.00010 0.00008 0.00312
Sm2 -0.00045 0.00015 0.00104
Sm3 0.00017 -0.00035 0.00079
Sm4 -0.00060 -0.00009 0.00311
Sm5 0.01200 0.00250 -0.01719
Sm6 -0.00052 0.00046 -0.00188
Sm7 0.00124 -0.00016 -0.00463
Sm8 -0.00559 -0.00072 -0.00927
Au1 0.00130 0.00992 0.00363
Au2 -0.00003 -0.00259 0.00169
Au3 0.00185 0.00253 -0.00109
Au4 0.00021 0.00063 0.00107
Au5 0.00117 -0.00010 0.00129
Au6 -0.00225 -0.00207 0.00027

Br5 moved by 0.01500 0.00019 -0.00016
Br1 -0.00047 0.00008 -0.00029
Br2 -0.00055 0.00020 -0.00056
Br3 -0.00323 -0.00150 -0.00047
Br4 0.00226 0.00051 0.00036
Br5 -0.06776 -0.01159 0.00181
Br6 0.00410 0.00206 0.00023
Br7 0.00206 -0.00046 0.00240
Br8 -0.00276 -0.00113 -0.00212
Br9 -0.00063 0.00042 0.00094
Br10 0.00152 -0.00108 -0.00168
Br11 0.01188 0.00102 -0.00191
Br12 -0.00050 0.00006 0.00083
Br13 0.00094 0.00371 -0.00348
Br14 -0.00216 -0.00030 -0.00138
Br15 0.00042 -0.00022 -0.00018
Br16 0.00412 0.00116 0.00341
Br17 0.00070 -0.00004 -0.00020
Br18 0.00073 -0.00016 -0.00006
Br19 0.00198 -0.00239 -0.00333
Br20 -0.00258 -0.00032 -0.00195
Br21 0.00084 -0.00019 -0.00034
Br22 0.00222 0.00041 0.00099
Sm1 -0.00058 -0.00031 0.00202
Sm2 -0.00041 -0.00024 -0.00100
Sm3 0.00016 0.00008 -0.00095
Sm4 -0.00067 0.00023 0.00245
Sm5 0.01762 0.01439 0.00463
Sm6 0.02062 -0.00959 0.00283
Sm7 -0.00046 0.00055 0.00030
Sm8 -0.00071 -0.00115 -0.00138
Au1 0.00136 -0.00040 0.00206
Au2 -0.00078 -0.00136 0.00323
Au3 0.00899 0.01161 -0.00748
Au4 0.00210 0.00242 -0.00094
Au5 0.00039 -0.00307 -0.00047
Au6 -0.00072 -0.00339 0.00168

Br5 moved by -0.01500 -0.00019 0.00016
Br1 -0.00082 -0.00006 0.00023
Br2 -0.00077 0.00023 0.00012
Br3 -0.00077 -0.00005 0.00135
Br4 0.00176 0.00107 -0.00117
Br5 0.06419 0.01057 -0.00457
Br6 0.00051 -0.00175 0.00364
Br7 0.00112 0.00004 0.00190
Br8 -0.00040 0.00155 -0.00217
Br9 -0.00058 0.00027 -0.00024
Br10 -0.00032 0.00040 0.00100
Br11 -0.01105 -0.00136 0.00023
Br12 -0.00049 0.00021 0.00093
Br13 -0.00212 -0.00289 0.00347
Br14 -0.00215 -0.00039 -0.00127
Br15 0.00028 -0.00015 0.00012
Br16 0.00105 -0.00053 0.00036
Br17 0.00059 0.00002 0.00026
Br18 0.00059 -0.00027 0.00050
Br19 -0.00267 0.00281 0.00343
Br20 -0.00255 -0.00029 -0.00177
Br21 0.00038 -0.00064 0.00037
Br22 0.00209 0.00029 0.00167
Sm1 0.00094 0.00063 0.00075
Sm2 0.00004 -0.00009 -0.00177
Sm3 0.00045 0.00007 -0.00209
Sm4 0.00005 -0.00038 0.00058
Sm5 -0.01644 -0.01518 -0.00304
Sm6 -0.02298 0.01098 -0.00097
Sm7 0.00178 -0.00098 -0.00246
Sm8 -0.00089 0.00120 -0.00049
Au1 -0.00037 -0.00203 -0.00098
Au2 -0.00217 0.00225 -0.00391
Au3 -0.00470 -0.00638 0.00498
Au4 -0.00304 0.00000 -0.00020
Au5 0.00263 0.00223 0.00112
Au6 -0.00313 -0.00141 0.00012

Br5 moved by -0.00233 0.01482 0.00009
Br1 -0.00080 -0.00004 0.00008
Br2 -0.00038 0.00025 -0.00083
Br3 -0.00014 0.00133 0.00577
Br4 0.00346 0.00074 0.00167
Br5 -0.00133 -0.05522 0.00619
Br6 0.00387 0.00153 0.00091
Br7 0.00180 -0.00073 0.00200
Br8 -0.00213 0.00741 -0.00206
Br9 -0.00064 -0.00007 -0.00062
Br10 -0.00033 0.00263 -0.00011
Br11 0.00030 -0.00170 -0.00119
Br12 -0.00040 0.00037 0.00112
Br13 0.00302 0.00492 -0.00546
Br14 -0.00214 -0.00035 -0.00143
Br15 0.00042 -0.00020 -0.00016
Br16 0.00319 0.00058 0.00266
Br17 0.00068 0.00000 -0.00019
Br18 0.00070 -0.00021 -0.00001
Br19 -0.00407 0.00267 0.00437
Br20 -0.00259 -0.00032 -0.00192
Br21 0.00073 -0.00033 -0.00023
Br22 0.00218 0.00046 0.00147
Sm1 0.00018 -0.00139 0.00163
Sm2 -0.00035 -0.00031 -0.00065
Sm3 0.00028 0.00014 -0.00124
Sm4 -0.00072 0.00109 0.00220
Sm5 0.00881 0.01524 0.00526
Sm6 -0.01705 0.01375 -0.00304
Sm7 0.00098 -0.00059 -0.00031
Sm8 -0.00177 -0.00005 -0.00197
Au1 0.00111 -0.00146 0.00099
Au2 -0.00447 0.00170 -0.00459
Au3 0.01101 0.00836 -0.00702
Au4 -0.00150 0.00205 -0.00062
Au5 0.00158 -0.00049 -0.00242
Au6 -0.00351 -0.00176 -0.00024

Br5 moved by 0.00233 -0.01482 -0.00009
Br1 -0.00050 0.00005 -0.00014
Br2 -0.00094 0.00018 0.00040
Br3 -0.00387 -0.00294 -0.00501
Br4 0.00050 0.00087 -0.00253
Br5 -0.00157 0.05526 -0.00938
Br6 0.00074 -0.00125 0.00299
Br7 0.00137 0.00032 0.00230
Br8 -0.00108 -0.00710 -0.00227
Br9 -0.00058 0.00076 0.00132
Br10 0.00153 -0.00332 -0.00056
Br11 0.00072 0.00146 -0.00057
Br12 -0.00060 -0.00010 0.00063
Br13 -0.00431 -0.00415 0.00555
Br14 -0.00217 -0.00034 -0.00122
Br15 0.00027 -0.00018 0.00010
Br16 0.00194 0.00002 0.00107
Br17 0.00061 -0.00002 0.00025
Br18 0.00062 -0.00021 0.00046
Br19 0.00332 -0.00228 -0.00424
Br20 -0.00254 -0.00029 -0.00180
Br21 0.00049 -0.00050 0.00026
Br22 0.00212 0.00023 0.00119
Sm1 0.00019 0.00174 0.00114
Sm2 -0.00002 -0.00002 -0.00213
Sm3 0.00032 0.00001 -0.00179
Sm4 0.00012 -0.00125 0.00085
Sm5 -0.00789 -0.01611 -0.00371
Sm6 0.01470 -0.01264 0.00499
Sm7 0.00037 0.00015 -0.00186
Sm8 0.00018 0.00010 0.00011
Au1 -0.00014 -0.00098 0.00008
Au2 0.00149 -0.00082 0.00389
Au3 -0.00693 -0.00368 0.00505
Au4 0.00048 0.00037 -0.00047
Au5 0.00146 -0.00034 0.00312
Au6 -0.00042 -0.00300 0.00198

Br5 moved by -0.00231 -0.00246 0.01462
Br1 -0.00075 -0.00011 0.00089
Br2 -0.00096 0.00027 0.00082
Br3 -0.00071 0.00297 0.00647
Br4 0.00232 0.00106 -0.00133
Br5 0.01124 0.01881 -0.06557
Br6 0.00011 -0.00170 0.00379
Br7 0.00165 -0.00021 0.00202
Br8 -0.00233 -0.00061 -0.00306
Br9 -0.00059 0.00066 0.00227
Br10 0.00132 -0.00049 -0.00236
Br11 -0.00367 -0.00053 -0.00200
Br12 -0.00068 0.00047 0.00112
Br13 -0.00572 -0.00713 0.00677
Br14 -0.00216 -0.00026 -0.00099
Br15 0.00017 -0.00016 0.00062
Br16 0.00382 0.00111 0.00339
Br17 0.00052 -0.00007 0.00075
Br18 0.00049 -0.00020 0.00110
Br19 -0.00511 0.00435 0.00410
Br20 -0.00252 -0.00035 -0.00153
Br21 0.00033 -0.00054 0.00083
Br22 0.00181 0.00043 0.00118
Sm1 0.00184 0.00033 0.00134
Sm2 0.00013 -0.00001 -0.00353
Sm3 0.00062 0.00013 -0.00334
Sm4 0.00035 0.00010 0.00018
Sm5 0.00583 0.00721 0.00990
Sm6 0.00818 -0.00708 0.01013
Sm7 -0.00023 0.00035 -0.00263
Sm8 -0.00143 0.00047 -0.00159
Au1 -0.00023 -0.00162 -0.00045
Au2 0.00597 -0.00296 0.00808
Au3 -0.01819 -0.01304 0.01906
Au4 -0.00267 0.00019 0.00037
Au5 0.00261 0.00226 0.00077
Au6 -0.00136 -0.00412 0.00241

Br5 moved by 0.00231 0.00246 -0.01462
Br1 -0.00055 0.00013 -0.00094
Br2 -0.00037 0.00016 -0.00126
Br3 -0.00332 -0.00473 -0.00582
Br4 0.00168 0.00053 0.00051
Br5 -0.01711 -0.02009 0.06297
Br6 0.00453 0.00202 0.00008
Br7 0.00153 -0.00020 0.00229
Br8 -0.00085 0.00102 -0.00125
Br9 -0.00063 0.00003 -0.00158
Br10 -0.00009 -0.00021 0.00163
Br11 0.00465 0.00027 0.00020
Br12 -0.00032 -0.00021 0.00064
Br13 0.00434 0.00770 -0.00659
Br14 -0.00215 -0.00043 -0.00166
Br15 0.00052 -0.00022 -0.00067
Br16 0.00136 -0.00048 0.00037
Br17 0.00077 0.00005 -0.00068
Br18 0.00083 -0.00022 -0.00064
Br19 0.00431 -0.00386 -0.00396
Br20 -0.00262 -0.00026 -0.00219
Br21 0.00090 -0.00029 -0.00080
Br22 0.00249 0.00026 0.00147
Sm1 -0.00144 0.00000 0.00145
Sm2 -0.00050 -0.00032 0.00074
Sm3 -0.00001 0.00002 0.00029
Sm4 -0.00096 -0.00025 0.00286
Sm5 -0.00412 -0.00714 -0.00789
Sm6 -0.00946 0.00750 -0.00784
Sm7 0.00159 -0.00079 0.00044
Sm8 -0.00016 -0.00043 -0.00029
Au1 0.00122 -0.00081 0.00154
Au2 -0.00918 0.00399 -0.00903
Au3 0.02354 0.01877 -0.02215
Au4 0.00174 0.00223 -0.00147
Au5 0.00040 -0.00315 -0.00005
Au6 -0.00258 -0.00058 -0.00070

Br7 moved by 0.01500 0.00019 -0.00016
Br1 -0.00067 0.00006 0.00023
Br2 -0.00065 0.00017 0.00001
Br3 0.00116 -0.00052 -0.00019
Br4 0.00090 0.00096 0.00016
Br5 -0.00184 0.00014 -0.00176
Br6 0.00111 -0.00046 0.00089
Br7 -0.07559 -0.00632 -0.01644
Br8 -0.00117 0.00041 -0.00181
Br9 0.00999 0.00179 -0.00123
Br10 0.00031 -0.00041 -0.00043
Br11 0.00035 -0.00030 0.00031
Br12 0.00017 0.00004 -0.00143
Br13 -0.00064 0.00036 0.00013
Br14 -0.00090 0.00020 -0.00056
Br15 0.00009 0.00059 -0.00131
Br16 0.00258 0.00035 0.00196
Br17 0.00059 -0.00003 0.00033
Br18 0.00083 -0.00017 0.00038
Br19 -0.00040 0.00020 0.00030
Br20 -0.00255 -0.00029 -0.00212
Br21 0.00240 -0.00235 -0.00325
Br22 0.00218 0.00029 0.00146
Sm1 0.00021 0.00015 0.00093
Sm2 -0.00026 -0.00001 -0.00118
Sm3 0.00014 -0.00007 -0.00125
Sm4 -0.00031 -0.00009 0.00070
Sm5 0.00075 0.00068 0.00055
Sm6 -0.00098 -0.00056 0.00080
Sm7 0.02359 0.02317 0.00431
Sm8 0.03419 -0.01960 0.00765
Au1 0.00055 -0.00135 0.00199
Au2 -0.00185 0.00047 0.00039
Au3 0.00165 0.00145 -0.00156
Au4 0.00424 0.00385 0.00973
Au5 0.00203 -0.00053 0.00004
Au6 -0.00218 -0.00229 0.00127

Br7 moved by -0.01500 -0.00019 0.00016
Br1 -0.00062 -0.00004 -0.00030
Br2 -0.00067 0.00026 -0.00045
Br3 -0.00522 -0.00112 0.00106
Br4 0.00308 0.00066 -0.00101
Br5 -0.00277 -0.00043 -0.00213
Br6 0.00351 0.00078 0.00300
Br7 0.07685 0.00624 0.02002
Br8 -0.00200 0.00000 -0.00249
Br9 -0.01112 -0.00103 0.00186
Br10 0.00090 -0.00029 -0.00026
Br11 0.00064 0.00004 -0.00208
Br12 -0.00115 0.00021 0.00317
Br13 -0.00058 0.00047 -0.00015
Br14 -0.00343 -0.00091 -0.00213
Br15 0.00057 -0.00099 0.00127
Br16 0.00256 0.00026 0.00176
Br17 0.00071 0.00001 -0.00027
Br18 0.00048 -0.00025 0.00007
Br19 -0.00030 0.00018 -0.00025
Br20 -0.00260 -0.00032 -0.00161
Br21 -0.00119 0.00150 0.00323
Br22 0.00212 0.00041 0.00120
Sm1 0.00017 0.00018 0.00184
Sm2 -0.00008 -0.00032 -0.00158
Sm3 0.00050 0.00023 -0.00178
Sm4 -0.00029 -0.00007 0.00234
Sm5 0.00087 -0.00074 0.00130
Sm6 -0.00035 0.00103 0.00137
Sm7 -0.02182 -0.02264 -0.00627
Sm8 -0.03427 0.01835 -0.00896
Au1 0.00044 -0.00110 -0.00089
Au2 -0.00115 0.00043 -0.00109
Au3 0.00225 0.00331 -0.00022
Au4 -0.00527 -0.00141 -0.01071
Au5 0.00100 -0.00038 0.00067
Au6 -0.00173 -0.00249 0.00048

Br7 moved by -0.00233 0.01482 0.00009
Br1 -0.00067 0.00006 0.00007
Br2 -0.00066 0.00016 -0.00014
Br3 -0.00325 -0.00043 -0.00273
Br4 0.00006 0.00346 -0.00540
Br5 -0.00262 -0.00076 -0.00211
Br6 0.00111 0.00726 0.00224
Br7 0.00668 -0.05514 0.00223
Br8 -0.00145 0.00062 -0.00170
Br9 -0.00170 -0.00178 0.00055
Br10 0.00063 0.00007 -0.00035
Br11 0.00055 -0.00044 0.00004
Br12 -0.00073 0.00406 0.00100
Br13 -0.00060 0.00035 0.00002
Br14 -0.00180 -0.00010 -0.00093
Br15 0.00301 0.00305 -0.00406
Br16 0.00255 0.00042 0.00188
Br17 0.00089 0.00002 -0.00027
Br18 0.00037 -0.00029 0.00082
Br19 -0.00037 0.00024 0.00005
Br20 -0.00253 -0.00022 -0.00168
Br21 -0.00332 0.00208 0.00479
Br22 0.00217 0.00022 0.00140
Sm1 0.00031 0.00027 0.00110
Sm2 -0.00041 0.00150 -0.00152
Sm3 0.00059 -0.00187 -0.00164
Sm4 -0.00040 -0.00019 0.00127
Sm5 0.00132 0.00039 0.00212
Sm6 -0.00083 -0.00021 0.00097
Sm7 0.01542 0.02012 0.00028
Sm8 -0.01633 0.01572 -0.00504
Au1 0.00009 -0.00015 0.00191
Au2 -0.00099 0.00053 -0.00013
Au3 0.00248 0.00375 0.00047
Au4 0.00145 0.00042 0.00143
Au5 0.00143 -0.00071 0.00173
Au6 -0.00245 -0.00245 0.00132

Br7 moved by 0.00233 -0.01482 -0.00009
Br1 -0.00063 -0.00004 -0.00013
Br2 -0.00066 0.00026 -0.00031
Br3 -0.00071 -0.00113 0.00360
Br4 0.00396 -0.00190 0.00466
Br5 -0.00200 0.00046 -0.00178
Br6 0.00356 -0.00703 0.00165
Br7 -0.00580 0.05446 0.00156
Br8 -0.00173 -0.00021 -0.00259
Br9 0.00043 0.00246 0.00015
Br10 0.00059 -0.00076 -0.00034
Br11 0.00044 0.00018 -0.00181
Br12 -0.00025 -0.00378 0.00072
Br13 -0.00062 0.00048 -0.00004
Br14 -0.00250 -0.00058 -0.00173
Br15 -0.00228 -0.00341 0.00394
Br16 0.00258 0.00019 0.00184
Br17 0.00041 -0.00004 0.00032
Br18 0.00096 -0.00013 -0.00037
Br19 -0.00032 0.00014 0.00000
Br20 -0.00260 -0.00040 -0.00204
Br21 0.00459 -0.00292 -0.00484
Br22 0.00214 0.00047 0.00126
Sm1 0.00006 0.00006 0.00167
Sm2 0.00003 -0.00182 -0.00127
Sm3 0.00001 0.00202 -0.00139
Sm4 -0.00021 0.00004 0.00178
Sm5 0.00028 -0.00046 -0.00027
Sm6 -0.00050 0.00069 0.00119
Sm7 -0.01310 -0.01948 -0.00226
Sm8 0.01591 -0.01643 0.00352
Au1 0.00088 -0.00229 -0.00080
Au2 -0.00201 0.00038 -0.00058
Au3 0.00143 0.00102 -0.00223
Au4 -0.00246 0.00197 -0.00254
Au5 0.00159 -0.00017 -0.00098
Au6 -0.00146 -0.00229 0.00044

Br7 moved by -0.00231 -0.00246 0.01462
Br1 -0.00081 0.00004 0.00082
Br2 -0.00077 0.00015 0.00048
Br3 -0.00270 -0.00145 0.00125
Br4 0.00457 -0.00338 0.00493
Br5 -0.00209 -0.00021 -0.00207
Br6 0.00274 -0.00079 0.00120
Br7 -0.00398 0.00762 -0.03406
Br8 -0.00136 0.00060 -0.00263
Br9 -0.00404 0.00003 -0.00072
Br10 0.00063 -0.00047 0.00021
Br11 0.00039 -0.00036 0.00183
Br12 -0.00009 -0.00038 -0.00077
Br13 -0.00069 0.00031 0.00056
Br14 -0.00144 0.00007 -0.00024
Br15 -0.00317 -0.00549 0.00451
Br16 0.00258 0.00039 0.00220
Br17 0.00034 0.00002 0.00106
Br18 0.00052 -0.00032 0.00119
Br19 -0.00046 0.00015 0.00084
Br20 -0.00292 -0.00024 -0.00197
Br21 -0.00382 0.00321 0.00415
Br22 0.00217 0.00020 0.00172
Sm1 0.00047 0.00019 -0.00041
Sm2 0.00071 -0.00008 -0.00286
Sm3 0.00187 0.00048 -0.00179
Sm4 -0.00011 -0.00008 -0.00082
Sm5 -0.00083 0.00144 0.00003
Sm6 -0.00190 -0.00236 0.00102
Sm7 0.00197 0.00211 0.00520
Sm8 0.00720 -0.00742 0.00633
Au1 0.00019 -0.00133 -0.00083
Au2 -0.00153 0.00048 0.00024
Au3 0.00126 0.00380 0.00129
Au4 0.00636 0.00537 0.00626
Au5 0.00093 -0.00009 0.00030
Au6 -0.00220 -0.00219 0.00155

Br7 moved by 0.00231 0.00246 -0.01462
Br1 -0.00049 -0.00002 -0.00088
Br2 -0.00055 0.00028 -0.00093
Br3 -0.00136 -0.00017 -0.00041
Br4 -0.00050 0.00479 -0.00559
Br5 -0.00251 -0.00009 -0.00182
Br6 0.00188 0.00110 0.00269
Br7 0.00697 -0.00798 0.03818
Br8 -0.00181 -0.00018 -0.00168
Br9 0.00284 0.00066 0.00144
Br10 0.00059 -0.00022 -0.00090
Br11 0.00060 0.00009 -0.00357
Br12 -0.00092 0.00063 0.00255
Br13 -0.00053 0.00053 -0.00059
Br14 -0.00289 -0.00078 -0.00244
Br15 0.00396 0.00528 -0.00471
Br16 0.00256 0.00022 0.00152
Br17 0.00096 -0.00005 -0.00101
Br18 0.00080 -0.00010 -0.00074
Br19 -0.00024 0.00023 -0.00079
Br20 -0.00220 -0.00037 -0.00175
Br21 0.00514 -0.00414 -0.00421
Br22 0.00213 0.00049 0.00093
Sm1 -0.00010 0.00014 0.00318
Sm2 -0.00108 -0.00024 0.00007
Sm3 -0.00128 -0.00034 -0.00127
Sm4 -0.00049 -0.00007 0.00386
Sm5 0.00241 -0.00148 0.00185
Sm6 0.00056 0.00280 0.00118
Sm7 -0.00075 -0.00266 -0.00742
Sm8 -0.00884 0.00750 -0.00828
Au1 0.00077 -0.00110 0.00190
Au2 -0.00147 0.00043 -0.00094
Au3 0.00262 0.00100 -0.00300
Au4 -0.00712 -0.00282 -0.00707
Au5 0.00208 -0.00078 0.00043
Au6 -0.00171 -0.00257 0.00021

Br9 moved by 0.01500 0.00019 -0.00016
Br1 -0.00081 -0.00005 -0.00073
Br2 -0.00080 0.00018 -0.00042
Br3 -0.00263 -0.00308 0.00300
Br4 0.00205 0.00123 -0.00079
Br5 -0.00233 -0.00018 -0.00195
Br6 0.00324 -0.00060 0.00270
Br7 0.01210 0.00033 0.00044
Br8 -0.00188 0.00018 -0.00218
Br9 -0.06391 0.00461 0.01483
Br10 0.00060 -0.00032 -0.00095
Br11 0.00058 -0.00013 -0.00126
Br12 -0.00138 -0.00128 0.00178
Br13 -0.00057 0.00043 -0.00027
Br14 0.00014 -0.00484 -0.00655
Br15 0.00413 -0.00473 0.00504
Br16 0.00251 0.00030 0.00171
Br17 0.00040 0.00028 -0.00018
Br18 0.00057 -0.00052 -0.00004
Br19 -0.00030 0.00019 -0.00026
Br20 -0.00238 0.00366 -0.00555
Br21 0.00283 0.00491 0.00496
Br22 0.00210 0.00033 0.00120
Sm1 0.00029 0.00001 0.00222
Sm2 0.00430 -0.00014 0.00599
Sm3 0.00332 0.00086 -0.00186
Sm4 -0.00023 0.00009 0.00228
Sm5 0.00138 0.00007 0.00133
Sm6 -0.00011 0.00006 0.00134
Sm7 0.02426 -0.01482 -0.01110
Sm8 0.01332 0.01271 -0.00974
Au1 0.00081 -0.00121 -0.00021
Au2 -0.00246 0.00005 -0.00313
Au3 0.00183 0.00235 -0.00088
Au4 -0.00053 0.00133 -0.00111
Au5 0.00142 -0.00062 -0.00123
Au6 -0.00185 -0.00163 0.00157

Br9 moved by -0.01500 -0.00019 0.00016
Br1 -0.00049 0.00007 0.00067
Br2 -0.00052 0.00024 -0.00001
Br3 -0.00140 0.00148 -0.00217
Br4 0.00196 0.00037 -0.00004
Br5 -0.00228 -0.00012 -0.00194
Br6 0.00137 0.00092 0.00118
Br7 -0.00902 -0.00081 0.00396
Br8 -0.00129 0.00023 -0.00211
Br9 0.06368 -0.00433 -0.01478
Br10 0.00062 -0.00037 0.00026
Br11 0.00041 -0.00014 -0.00049
Br12 0.00039 0.00155 -0.00004
Br13 -0.00066 0.00040 0.00025
Br14 -0.00443 0.00408 0.00380
Br15 -0.00351 0.00443 -0.00519
Br16 0.00262 0.00031 0.00201
Br17 0.00090 -0.00031 0.00025
Br18 0.00075 0.00010 0.00050
Br19 -0.00039 0.00019 0.00033
Br20 -0.00279 -0.00424 0.00179
Br21 -0.00161 -0.00579 -0.00498
Br22 0.00221 0.00036 0.00145
Sm1 0.00009 0.00032 0.00054
Sm2 -0.00456 -0.00017 -0.00879
Sm3 -0.00267 -0.00071 -0.00118
Sm4 -0.00037 -0.00024 0.00074
Sm5 0.00022 -0.00012 0.00052
Sm6 -0.00124 0.00039 0.00081
Sm7 -0.02372 0.01533 0.00955
Sm8 -0.01504 -0.01312 0.00822
Au1 0.00017 -0.00123 0.00131
Au2 -0.00053 0.00083 0.00232
Au3 0.00207 0.00242 -0.00089
Au4 -0.00046 0.00111 0.00001
Au5 0.00160 -0.00029 0.00195
Au6 -0.00206 -0.00315 0.00019

Br9 moved by -0.00233 0.01482 0.00009
Br1 -0.00070 0.00029 0.00007
Br2 -0.00065 0.00017 -0.00019
Br3 -0.00264 0.00182 -0.00445
Br4 0.00287 0.00115 -0.00284
Br5 -0.00222 -0.00056 -0.00167
Br6 0.00138 0.00313 0.00203
Br7 0.00137 -0.00219 0.00200
Br8 -0.00161 0.00061 -0.00221
Br9 0.01535 -0.05905 -0.00477
Br10 0.00063 -0.00013 0.00001
Br11 0.00050 -0.00032 -0.00088
Br12 -0.00083 0.00551 0.00109
Br13 -0.00063 0.00041 0.00002
Br14 -0.00488 0.00276 0.00343
Br15 -0.00462 0.00377 -0.00505
Br16 0.00258 0.00032 0.00188
Br17 0.00088 -0.00011 0.00007
Br18 0.00042 -0.00052 0.00036
Br19 -0.00035 0.00019 0.00008
Br20 -0.00109 0.00393 -0.00656
Br21 0.00521 0.00619 0.00686
Br22 0.00215 0.00034 0.00137
Sm1 0.00029 0.00024 0.00103
Sm2 -0.00087 0.00429 -0.00218
Sm3 0.00104 -0.00317 -0.00191
Sm4 -0.00035 -0.00016 0.00148
Sm5 0.00059 -0.00017 0.00173
Sm6 -0.00060 0.00018 0.00064
Sm7 -0.01861 0.01599 0.00595
Sm8 0.00449 0.01335 -0.00527
Au1 0.00059 -0.00118 0.00085
Au2 -0.00150 0.00088 0.00378
Au3 0.00206 0.00253 -0.00111
Au4 -0.00062 0.00080 -0.00042
Au5 0.00137 -0.00049 0.00216
Au6 -0.00101 -0.00079 0.00265

Br9 moved by 0.00233 -0.01482 -0.00009
Br1 -0.00059 -0.00027 -0.00011
Br2 -0.00068 0.00026 -0.00024
Br3 -0.00135 -0.00344 0.00534
Br4 0.00112 0.00044 0.00206
Br5 -0.00240 0.00025 -0.00222
Br6 0.00322 -0.00282 0.00185
Br7 0.00184 0.00179 0.00228
Br8 -0.00157 -0.00020 -0.00209
Br9 -0.01492 0.05986 0.00467
Br10 0.00059 -0.00056 -0.00069
Br11 0.00049 0.00006 -0.00086
Br12 -0.00018 -0.00534 0.00065
Br13 -0.00060 0.00043 -0.00004
Br14 0.00062 -0.00345 -0.00616
Br15 0.00524 -0.00414 0.00490
Br16 0.00256 0.00029 0.00185
Br17 0.00042 0.00008 0.00000
Br18 0.00090 0.00011 0.00010
Br19 -0.00035 0.00018 -0.00002
Br20 -0.00400 -0.00451 0.00275
Br21 -0.00408 -0.00706 -0.00695
Br22 0.00216 0.00035 0.00129
Sm1 0.00009 0.00009 0.00170
Sm2 0.00048 -0.00462 -0.00066
Sm3 -0.00045 0.00332 -0.00112
Sm4 -0.00025 0.00001 0.00153
Sm5 0.00100 0.00012 0.00011
Sm6 -0.00075 0.00027 0.00150
Sm7 0.01891 -0.01575 -0.00754
Sm8 -0.00659 -0.01396 0.00392
Au1 0.00038 -0.00125 0.00026
Au2 -0.00152 -0.00002 -0.00452
Au3 0.00185 0.00224 -0.00066
Au4 -0.00035 0.00163 -0.00065
Au5 0.00165 -0.00041 -0.00143
Au6 -0.00287 -0.00397 -0.00085

Br9 moved by -0.00231 -0.00246 0.01462
Br1 -0.00065 -0.00004 0.00197
Br2 -0.00166 0.00005 0.00208
Br3 -0.00042 -0.00555 0.00709
Br4 0.00157 0.00081 0.00055
Br5 -0.00170 -0.00095 -0.00011
Br6 0.00095 -0.00018 -0.00042
Br7 -0.00179 0.00000 0.00115
Br8 -0.00161 0.00012 -0.00160
Br9 0.02255 0.00738 -0.06482
Br10 0.00003 -0.00013 0.00118
Br11 0.00002 -0.00016 0.00066
Br12 0.00071 -0.00048 -0.00221
Br13 -0.00105 0.00024 0.00167
Br14 -0.00638 0.00563 0.00382
Br15 0.00612 -0.00530 0.00171
Br16 0.00272 0.00032 0.00268
Br17 0.00104 -0.00129 0.00138
Br18 0.00075 0.00118 0.00153
Br19 -0.00070 0.00011 0.00176
Br20 -0.00470 -0.00815 0.00394
Br21 0.00417 0.00558 0.00098
Br22 0.00230 0.00038 0.00204
Sm1 0.00062 0.00018 -0.00295
Sm2 0.00151 -0.00085 0.00106
Sm3 -0.00054 0.00059 -0.00093
Sm4 0.00009 0.00008 -0.00290
Sm5 0.00136 0.00073 -0.00221
Sm6 0.00139 -0.00062 -0.00224
Sm7 -0.01212 0.00764 0.01375
Sm8 -0.01164 -0.01298 0.01553
Au1 0.00079 -0.00123 0.00042
Au2 -0.00448 0.00504 0.01058
Au3 0.00154 0.00242 -0.00099
Au4 -0.00078 0.00069 0.00100
Au5 0.00110 -0.00031 0.00046
Au6 -0.00111 -0.00092 0.00240

Br9 moved by 0.00231 0.00246 -0.01462
Br1 -0.00065 0.00006 -0.00204
Br2 0.00036 0.00038 -0.00255
Br3 -0.00350 0.00379 -0.00610
Br4 0.00241 0.00077 -0.00137
Br5 -0.00289 0.00065 -0.00376
Br6 0.00365 0.00046 0.00429
Br7 0.00496 -0.00039 0.00312
Br8 -0.00157 0.00029 -0.00271
Br9 -0.02294 -0.00627 0.06594
Br10 0.00119 -0.00055 -0.00190
Br11 0.00098 -0.00010 -0.00244
Br12 -0.00170 0.00076 0.00398
Br13 -0.00017 0.00059 -0.00171
Br14 0.00218 -0.00646 -0.00658
Br15 -0.00550 0.00495 -0.00175
Br16 0.00241 0.00029 0.00103
Br17 0.00024 0.00131 -0.00133
Br18 0.00057 -0.00164 -0.00109
Br19 0.00001 0.00027 -0.00171
Br20 -0.00036 0.00776 -0.00782
Br21 -0.00296 -0.00641 -0.00089
Br22 0.00200 0.00031 0.00061
Sm1 -0.00025 0.00015 0.00575
Sm2 -0.00205 0.00052 -0.00498
Sm3 0.00118 -0.00044 -0.00216
Sm4 -0.00070 -0.00023 0.00597
Sm5 0.00023 -0.00077 0.00408
Sm6 -0.00271 0.00107 0.00445
Sm7 0.01318 -0.00778 -0.01589
Sm8 0.00952 0.01220 -0.01699
Au1 0.00018 -0.00120 0.00066
Au2 0.00142 -0.00399 -0.01091
Au3 0.00235 0.00235 -0.00075
Au4 -0.00022 0.00173 -0.00205
Au5 0.00191 -0.00060 0.00022
Au6 -0.00276 -0.00382 -0.00064

Br11 moved by 0.01500 0.00019 -0.00016
Br1 -0.00072 -0.00042 -0.00032
Br2 -0.00096 0.00066 -0.00055
Br3 -0.00203 -0.00092 -0.00021
Br4 0.00080 0.00205 0.00131
Br5 0.00920 0.00148 -0.00418
Br6 0.00229 0.00025 0.00178
Br7 0.00143 -0.00019 0.00199
Br8 -0.00090 0.00011 -0.00162
Br9 -0.00053 0.00037 -0.00015
Br10 -0.00029 -0.00075 0.00071
Br11 -0.06008 -0.00302 0.00956
Br12 -0.00028 0.00004 0.00055
Br13 0.00549 -0.00650 0.00772
Br14 -0.00220 -0.00036 -0.00152
Br15 0.00041 -0.00017 -0.00036
Br16 0.00504 -0.00452 -0.00332
Br17 0.00049 -0.00001 -0.00020
Br18 0.00049 -0.00026 -0.00054
Br19 0.00086 0.00449 0.00400
Br20 -0.00263 -0.00030 -0.00199
Br21 0.00071 -0.00041 -0.00036
Br22 0.00257 0.00474 -0.00279
Sm1 0.00351 0.00131 0.00088
Sm2 -0.00015 -0.00002 -0.00048
Sm3 0.00037 -0.00007 -0.00061
Sm4 0.00441 0.00004 0.00960
Sm5 0.02025 -0.01043 -0.00995
Sm6 0.01184 0.01454 -0.00741
Sm7 0.00074 -0.00030 -0.00040
Sm8 -0.00039 0.00016 -0.00022
Au1 0.00004 -0.00152 -0.00126
Au2 -0.00144 0.00011 -0.00031
Au3 0.00284 0.00124 0.00165
Au4 -0.00126 0.00183 -0.00177
Au5 0.00187 -0.00089 0.00007
Au6 -0.00179 -0.00236 0.00070

Br11 moved by -0.01500 -0.00019 0.00016
Br1 -0.00057 0.00043 0.00025
Br2 -0.00036 -0.00022 0.00009
Br3 -0.00197 -0.00067 0.00103
Br4 0.00321 -0.00045 -0.00212
Br5 -0.01370 -0.00170 0.00020
Br6 0.00231 0.00005 0.00211
Br7 0.00175 -0.00022 0.00232
Br8 -0.00227 0.00029 -0.00268
Br9 -0.00069 0.00033 0.00084
Br10 0.00150 0.00007 -0.00139
Br11 0.06034 0.00294 -0.01075
Br12 -0.00072 0.00022 0.00120
Br13 -0.00660 0.00719 -0.00760
Br14 -0.00210 -0.00033 -0.00114
Br15 0.00028 -0.00021 0.00029
Br16 0.00008 0.00521 0.00715
Br17 0.00081 -0.00001 0.00025
Br18 0.00084 -0.00016 0.00098
Br19 -0.00157 -0.00409 -0.00392
Br20 -0.00250 -0.00031 -0.00173
Br21 0.00052 -0.00042 0.00038
Br22 0.00177 -0.00408 0.00549
Sm1 -0.00317 -0.00099 0.00190
Sm2 -0.00023 -0.00032 -0.00227
Sm3 0.00023 0.00023 -0.00241
Sm4 -0.00515 -0.00021 -0.00656
Sm5 -0.01809 0.00974 0.01121
Sm6 -0.01312 -0.01361 0.00929
Sm7 0.00061 -0.00014 -0.00174
Sm8 -0.00121 -0.00012 -0.00163
Au1 0.00093 -0.00093 0.00234
Au2 -0.00157 0.00080 -0.00039
Au3 0.00107 0.00353 -0.00342
Au4 0.00028 0.00059 0.00074
Au5 0.00114 -0.00001 0.00062
Au6 -0.00210 -0.00242 0.00107

Br11 moved by -0.00233 0.01482 0.00009
Br1 -0.00085 -0.00021 -0.00009
Br2 -0.00030 -0.00009 -0.00033
Br3 -0.00213 -0.00073 0.00192
Br4 0.00208 0.00267 0.00482
Br5 -0.00292 -0.00180 -0.00204
Br6 0.00223 0.00036 0.00234
Br7 0.00145 -0.00054 0.00188
Br8 -0.00182 0.00413 -0.00211
Br9 -0.00062 0.00015 0.00037
Br10 -0.00070 0.00488 -0.00051
Br11 0.00703 -0.06033 0.00320
Br12 -0.00063 0.00037 0.00064
Br13 -0.00783 0.00608 -0.00766
Br14 -0.00216 -0.00031 -0.00135
Br15 0.00034 -0.00021 -0.00005
Br16 -0.00049 0.00399 0.00686
Br17 0.00060 -0.00008 0.00003
Br18 0.00063 0.00010 0.00016
Br19 0.00341 0.00631 0.00565
Br20 -0.00256 -0.00035 -0.00188
Br21 0.00059 -0.00039 -0.00002
Br22 0.00380 0.00448 -0.00368
Sm1 0.00055 -0.00352 0.00174
Sm2 -0.00029 -0.00024 -0.00117
Sm3 0.00037 0.00013 -0.00143
Sm4 -0.00092 0.00497 0.00222
Sm5 -0.00820 0.00914 0.00557
Sm6 0.01100 0.01916 -0.00597
Sm7 0.00084 0.00003 -0.00083
Sm8 -0.00047 0.00006 -0.00169
Au1 0.00027 0.00004 -0.00006
Au2 -0.00149 0.00074 -0.00111
Au3 0.00023 0.00311 -0.00315
Au4 0.00012 0.00103 -0.00321
Au5 0.00118 -0.00051 0.00003
Au6 -0.00235 -0.00265 0.00092

Br11 moved by 0.00233 -0.01482 -0.00009
Br1 -0.00044 0.00021 0.00002
Br2 -0.00102 0.00053 -0.00013
Br3 -0.00185 -0.00084 -0.00113
Br4 0.00191 -0.00110 -0.00571
Br5 -0.00173 0.00148 -0.00181
Br6 0.00238 -0.00006 0.00154
Br7 0.00172 0.00013 0.00242
Br8 -0.00133 -0.00371 -0.00217
Br9 -0.00060 0.00054 0.00032
Br10 0.00195 -0.00566 -0.00018
Br11 -0.00753 0.05968 -0.00419
Br12 -0.00036 -0.00011 0.00110
Br13 0.00673 -0.00527 0.00777
Br14 -0.00214 -0.00038 -0.00131
Br15 0.00035 -0.00017 -0.00002
Br16 0.00556 -0.00336 -0.00305
Br17 0.00070 0.00006 0.00000
Br18 0.00069 -0.00052 0.00027
Br19 -0.00402 -0.00588 -0.00549
Br20 -0.00258 -0.00027 -0.00185
Br21 0.00063 -0.00044 0.00003
Br22 0.00045 -0.00381 0.00642
Sm1 -0.00016 0.00384 0.00103
Sm2 -0.00009 -0.00009 -0.00157
Sm3 0.00023 0.00003 -0.00157
Sm4 0.00031 -0.00511 0.00087
Sm5 0.01045 -0.00967 -0.00424
Sm6 -0.01163 -0.01778 0.00758
Sm7 0.00051 -0.00048 -0.00131
Sm8 -0.00112 -0.00001 -0.00016
Au1 0.00070 -0.00247 0.00113
Au2 -0.00152 0.00016 0.00038
Au3 0.00365 0.00166 0.00134
Au4 -0.00108 0.00138 0.00214
Au5 0.00183 -0.00038 0.00067
Au6 -0.00155 -0.00211 0.00085

Br11 moved by -0.00231 -0.00246 0.01462
Br1 -0.00061 0.00170 0.00146
Br2 -0.00015 -0.00128 0.00114
Br3 -0.00244 -0.00090 0.00063
Br4 0.00281 0.00557 0.00618
Br5 -0.00531 -0.00063 -0.00286
Br6 0.00227 0.00033 0.00218
Br7 0.00281 0.00092 0.00527
Br8 -0.00392 -0.00062 -0.00430
Br9 -0.00098 0.00030 0.00192
Br10 0.00184 -0.00076 -0.00342
Br11 0.01878 0.01554 -0.07211
Br12 -0.00081 -0.00017 0.00266
Br13 0.00664 -0.00561 0.00263
Br14 -0.00199 -0.00032 -0.00044
Br15 -0.00002 -0.00022 0.00179
Br16 -0.00156 0.00638 0.00651
Br17 -0.00047 -0.00018 0.00254
Br18 0.00068 -0.00029 0.00224
Br19 0.00252 0.00524 0.00019
Br20 -0.00239 -0.00027 -0.00112
Br21 0.00018 -0.00050 0.00164
Br22 -0.00061 -0.00835 0.00789
Sm1 -0.00066 0.00039 0.00216
Sm2 0.00022 0.00012 -0.00595
Sm3 0.00074 -0.00003 -0.00613
Sm4 0.00219 -0.00016 0.01157
Sm5 -0.00983 0.00495 0.01431
Sm6 -0.01192 -0.01467 0.01697
Sm7 0.00132 0.00143 -0.00472
Sm8 0.00031 -0.00057 -0.00391
Au1 0.00041 -0.00137 0.00203
Au2 -0.00100 0.00032 -0.00003
Au3 0.00456 0.00052 0.00147
Au4 -0.00360 -0.00398 0.00846
Au5 0.00172 -0.00068 0.00059
Au6 -0.00172 -0.00216 0.00053

Br11 moved by 0.00231 0.00246 -0.01462
Br1 -0.00068 -0.00164 -0.00151
Br2 -0.00116 0.00167 -0.00158
Br3 -0.00155 -0.00069 0.00020
Br4 0.00116 -0.00416 -0.00712
Br5 0.00070 0.00032 -0.00100
Br6 0.00234 -0.00004 0.00171
Br7 0.00034 -0.00135 -0.00101
Br8 0.00076 0.00104 0.00001
Br9 -0.00024 0.00039 -0.00121
Br10 -0.00063 0.00008 0.00271
Br11 -0.01864 -0.01613 0.06941
Br12 -0.00019 0.00044 -0.00089
Br13 -0.00778 0.00640 -0.00268
Br14 -0.00232 -0.00038 -0.00221
Br15 0.00071 -0.00016 -0.00184
Br16 0.00661 -0.00563 -0.00270
Br17 0.00175 0.00016 -0.00246
Br18 0.00065 -0.00014 -0.00178
Br19 -0.00320 -0.00486 -0.00018
Br20 -0.00274 -0.00034 -0.00260
Br21 0.00105 -0.00033 -0.00160
Br22 0.00482 0.00880 -0.00505
Sm1 0.00099 -0.00007 0.00067
Sm2 -0.00059 -0.00044 0.00315
Sm3 -0.00013 0.00018 0.00307
Sm4 -0.00259 0.00005 -0.00704
Sm5 0.01183 -0.00539 -0.01264
Sm6 0.01101 0.01589 -0.01501
Sm7 0.00002 -0.00191 0.00254
Sm8 -0.00192 0.00065 0.00203
Au1 0.00056 -0.00107 -0.00092
Au2 -0.00202 0.00060 -0.00069
Au3 -0.00074 0.00429 -0.00327
Au4 0.00270 0.00656 -0.00985
Au5 0.00129 -0.00021 0.00012
Au6 -0.00218 -0.00260 0.00123

Br13 moved by 0.01500 0.00019 -0.00016
Br1 -0.00128 -0.00033 -0.00089
Br2 -0.00115 0.00059 -0.00578
Br3 -0.00208 -0.00076 0.00024
Br4 0.00178 0.00080 -0.00052
Br5 -0.00081 0.00395 -0.00636
Br6 0.00254 0.00031 0.00171
Br7 0.00156 -0.00020 0.00206
Br8 0.00021 -0.00353 -0.00713
Br9 -0.00057 0.00034 -0.00012
Br10 0.00283 0.00466 0.00456
Br11 0.00647 -0.00637 0.00624
Br12 -0.00040 0.00013 0.00043
Br13 -0.06295 -0.00192 0.01717
Br14 -0.00215 -0.00033 -0.00155
Br15 0.00043 -0.00017 -0.00049
Br16 0.00413 -0.00027 0.00344
Br17 0.00076 0.00022 -0.00095
Br18 0.00074 -0.00036 -0.00037
Br19 -0.00167 -0.00125 0.00090
Br20 -0.00258 -0.00032 -0.00204
Br21 0.00071 -0.00039 -0.00039
Br22 0.01403 0.00163 0.00012
Sm1 0.01502 0.01235 -0.00785
Sm2 -0.00028 -0.00019 -0.00054
Sm3 0.00017 0.00007 -0.00043
Sm4 0.01875 -0.00889 -0.00857
Sm5 0.00509 -0.00037 0.00629
Sm6 0.00150 0.00116 0.00078
Sm7 0.00082 -0.00016 -0.00041
Sm8 -0.00074 -0.00008 -0.00031
Au1 0.00061 -0.00122 0.00089
Au2 -0.00153 0.00042 -0.00034
Au3 0.00131 0.00218 0.00003
Au4 -0.00061 0.00129 -0.00070
Au5 0.00146 -0.00057 0.00009
Au6 -0.00210 -0.00243 0.00081

Br13 moved by -0.01500 -0.00019 0.00016
Br1 0.00000 0.00035 0.00084
Br2 -0.00012 -0.00016 0.00530
Br3 -0.00193 -0.00084 0.00059
Br4 0.00223 0.00079 -0.00029
Br5 -0.00383 -0.00423 0.00244
Br6 0.00208 -0.00001 0.00218
Br7 0.00162 -0.00021 0.00225
Br8 -0.00339 0.00389 0.00274
Br9 -0.00065 0.00036 0.00082
Br10 -0.00162 -0.00541 -0.00529
Br11 -0.00559 0.00624 -0.00813
Br12 -0.00059 0.00013 0.00133
Br13 0.06273 0.00254 -0.01773
Br14 -0.00216 -0.00036 -0.00110
Br15 0.00026 -0.00021 0.00043
Br16 0.00101 0.00090 0.00028
Br17 0.00054 -0.00024 0.00101
Br18 0.00059 -0.00006 0.00082
Br19 0.00098 0.00162 -0.00086
Br20 -0.00256 -0.00030 -0.00168
Br21 0.00052 -0.00044 0.00042
Br22 -0.00983 -0.00101 0.00263
Sm1 -0.01483 -0.01254 0.01093
Sm2 -0.00010 -0.00014 -0.00224
Sm3 0.00043 0.00008 -0.00262
Sm4 -0.02008 0.00947 0.01216
Sm5 -0.00342 0.00032 -0.00452
Sm6 -0.00282 -0.00071 0.00137
Sm7 0.00053 -0.00028 -0.00175
Sm8 -0.00085 0.00013 -0.00155
Au1 0.00037 -0.00122 0.00021
Au2 -0.00149 0.00048 -0.00037
Au3 0.00258 0.00259 -0.00178
Au4 -0.00036 0.00115 -0.00039
Au5 0.00155 -0.00034 0.00062
Au6 -0.00180 -0.00234 0.00094

Br13 moved by -0.00233 0.01482 0.00009
Br1 -0.00098 0.00201 -0.00006
Br2 -0.00012 -0.00335 -0.00029
Br3 -0.00197 -0.00083 0.00049
Br4 0.00199 0.00059 -0.00037
Br5 0.00061 0.00428 -0.00747
Br6 0.00249 0.00024 0.00192
Br7 0.00154 -0.00028 0.00204
Br8 -0.00375 0.00299 0.00240
Br9 -0.00061 0.00034 0.00026
Br10 0.00552 0.00630 0.00701
Br11 -0.00738 0.00546 -0.00846
Br12 -0.00051 0.00016 0.00088
Br13 0.00845 -0.04899 0.00158
Br14 -0.00220 -0.00040 -0.00125
Br15 0.00037 -0.00019 0.00024
Br16 0.00168 0.00600 0.00188
Br17 0.00015 -0.00039 0.00146
Br18 0.00133 -0.00042 -0.00140
Br19 -0.00147 0.00781 0.00015
Br20 -0.00251 -0.00033 -0.00197
Br21 0.00061 -0.00040 -0.00037
Br22 0.00175 -0.00272 0.00120
Sm1 0.00527 0.01115 -0.00419
Sm2 -0.00028 0.00036 -0.00124
Sm3 0.00038 -0.00053 -0.00140
Sm4 -0.00884 0.00947 0.00725
Sm5 -0.00009 0.00447 0.00031
Sm6 -0.00043 -0.00253 0.00077
Sm7 0.00075 -0.00038 -0.00107
Sm8 -0.00085 0.00005 -0.00082
Au1 0.00048 -0.00124 0.00021
Au2 -0.00168 0.00049 -0.00016
Au3 0.00131 0.00225 -0.00003
Au4 -0.00027 0.00137 -0.00040
Au5 0.00128 -0.00052 -0.00003
Au6 -0.00204 -0.00230 0.00094

Br13 moved by 0.00233 -0.01482 -0.00009
Br1 -0.00032 -0.00199 0.00001
Br2 -0.00117 0.00378 -0.00022
Br3 -0.00204 -0.00077 0.00035
Br4 0.00203 0.00100 -0.00044
Br5 -0.00516 -0.00454 0.00348
Br6 0.00212 0.00006 0.00198
Br7 0.00164 -0.00013 0.00227
Br8 0.00062 -0.00257 -0.00678
Br9 -0.00061 0.00035 0.00045
Br10 -0.00441 -0.00704 -0.00783
Br11 0.00823 -0.00572 0.00657
Br12 -0.00049 0.00010 0.00089
Br13 -0.00819 0.05005 -0.00188
Br14 -0.00211 -0.00029 -0.00140
Br15 0.00032 -0.00019 -0.00029
Br16 0.00344 -0.00539 0.00183
Br17 0.00113 0.00036 -0.00137
Br18 -0.00002 0.00000 0.00189
Br19 0.00075 -0.00747 -0.00011
Br20 -0.00262 -0.00029 -0.00174
Br21 0.00061 -0.00044 0.00041
Br22 0.00260 0.00343 0.00143
Sm1 -0.00545 -0.01157 0.00741
Sm2 -0.00010 -0.00069 -0.00156
Sm3 0.00023 0.00068 -0.00167
Sm4 0.00749 -0.00906 -0.00377
Sm5 0.00166 -0.00453 0.00138
Sm6 -0.00093 0.00297 0.00140
Sm7 0.00060 -0.00007 -0.00111
Sm8 -0.00074 0.00000 -0.00106
Au1 0.00049 -0.00120 0.00089
Au2 -0.00134 0.00042 -0.00055
Au3 0.00259 0.00251 -0.00173
Au4 -0.00070 0.00107 -0.00069
Au5 0.00173 -0.00038 0.00075
Au6 -0.00186 -0.00247 0.00082

Br13 moved by -0.00231 -0.00246 0.01462
Br1 -0.00039 -0.00024 0.00049
Br2 -0.01254 -0.00115 0.02640
Br3 -0.00252 -0.00087 0.00148
Br4 0.00278 0.00088 0.00016
Br5 -0.00624 -0.00747 0.00480
Br6 0.00190 -0.00019 0.00270
Br7 0.00174 -0.00014 0.00279
Br8 -0.00467 0.00458 0.00232
Br9 -0.00085 0.00033 0.00209
Br10 0.00416 0.00519 0.00053
Br11 0.00821 -0.00632 0.00184
Br12 -0.00086 0.00004 0.00250
Br13 0.02618 0.01369 -0.06120
Br14 -0.00206 -0.00105 -0.00058
Br15 -0.00009 0.00005 0.00123
Br16 0.00006 -0.00096 -0.00056
Br17 0.00044 0.00014 0.00055
Br18 0.00038 -0.00036 0.00119
Br19 0.00092 -0.00061 -0.00221
Br20 -0.00269 0.00037 -0.00108
Br21 0.00022 -0.00088 0.00135
Br22 -0.00173 0.00026 0.00078
Sm1 -0.00885 -0.00833 0.01667
Sm2 0.00257 0.00039 -0.00632
Sm3 0.00095 0.00022 -0.00424
Sm4 -0.00826 0.00211 0.01495
Sm5 0.00087 -0.00048 -0.00289
Sm6 -0.00067 0.00031 0.00223
Sm7 0.00072 -0.00036 -0.00388
Sm8 -0.00068 0.00030 -0.00350
Au1 0.00019 -0.00122 0.00079
Au2 -0.00144 0.00059 -0.00027
Au3 0.00267 0.00260 -0.00180
Au4 -0.00033 0.00114 -0.00046
Au5 0.00167 -0.00036 0.00062
Au6 -0.00177 -0.00219 0.00050

Br13 moved by 0.00231 0.00246 -0.01462
Br1 -0.00091 0.00026 -0.00057
Br2 0.01085 0.00155 -0.02594
Br3 -0.00146 -0.00072 -0.00068
Br4 0.00120 0.00071 -0.00099
Br5 0.00175 0.00739 -0.00889
Br6 0.00272 0.00049 0.00118
Br7 0.00143 -0.00026 0.00151
Br8 0.00158 -0.00428 -0.00672
Br9 -0.00036 0.00036 -0.00140
Br10 -0.00296 -0.00589 -0.00118
Br11 -0.00731 0.00610 -0.00357
Br12 -0.00014 0.00023 -0.00076
Br13 -0.02632 -0.01257 0.06080
Br14 -0.00224 0.00035 -0.00207
Br15 0.00078 -0.00042 -0.00131
Br16 0.00507 0.00154 0.00426
Br17 0.00087 -0.00016 -0.00053
Br18 0.00095 -0.00007 -0.00077
Br19 -0.00160 0.00099 0.00229
Br20 -0.00245 -0.00097 -0.00265
Br21 0.00101 0.00004 -0.00134
Br22 0.00605 0.00045 0.00186
Sm1 0.00874 0.00796 -0.01363
Sm2 -0.00291 -0.00072 0.00357
Sm3 -0.00035 -0.00006 0.00125
Sm4 0.00733 -0.00198 -0.01183
Sm5 0.00064 0.00043 0.00420
Sm6 -0.00066 0.00015 -0.00012
Sm7 0.00063 -0.00008 0.00174
Sm8 -0.00091 -0.00025 0.00167
Au1 0.00079 -0.00122 0.00030
Au2 -0.00158 0.00031 -0.00044
Au3 0.00122 0.00217 0.00005
Au4 -0.00065 0.00130 -0.00064
Au5 0.00134 -0.00055 0.00008
Au6 -0.00214 -0.00258 0.00126

Br14 moved by 0.01500 0.00019 -0.00016
Br1 -0.00221 -0.00176 -0.00214
Br2 -0.00236 0.00017 -0.00003
Br3 -0.00201 -0.00081 0.00040
Br4 0.00206 0.00078 -0.00038
Br5 -0.00231 -0.00013 -0.00195
Br6 0.00237 0.00019 0.00161
Br7 0.00287 0.00035 0.00320
Br8 -0.00156 0.00022 -0.00213
Br9 0.00166 -0.00205 -0.00405
Br10 0.00056 -0.00037 -0.00022
Br11 0.00045 -0.00015 -0.00073
Br12 -0.00002 0.00203 -0.00171
Br13 -0.00060 0.00037 0.00006
Br14 -0.08298 -0.00278 -0.01425
Br15 0.00187 -0.00078 -0.00256
Br16 0.00212 0.00029 0.00204
Br17 0.00065 -0.00084 0.00330
Br18 0.00425 0.00073 0.00478
Br19 -0.00036 0.00025 -0.00010
Br20 -0.00492 -0.00211 -0.00270
Br21 0.01248 0.00097 -0.00182
Br22 0.00175 0.00017 0.00150
Sm1 0.00158 0.00013 0.00121
Sm2 0.03780 -0.01948 0.00812
Sm3 0.02627 0.02416 0.00637
Sm4 0.00107 0.00048 0.00134
Sm5 0.00079 0.00005 0.00075
Sm6 -0.00073 0.00015 0.00102
Sm7 0.00041 -0.00035 -0.00038
Sm8 -0.00104 0.00009 -0.00036
Au1 0.00051 -0.00118 0.00055
Au2 -0.00145 0.00042 -0.00030
Au3 0.00196 0.00241 -0.00089
Au4 -0.00045 0.00124 -0.00081
Au5 0.00151 -0.00046 0.00035
Au6 -0.00202 -0.00241 0.00091

Br14 moved by -0.01500 -0.00019 0.00016
Br1 0.00090 0.00183 0.00214
Br2 0.00106 0.00021 -0.00036
Br3 -0.00199 -0.00078 0.00042
Br4 0.00194 0.00081 -0.00043
Br5 -0.00230 -0.00017 -0.00194
Br6 0.00224 0.00011 0.00228
Br7 0.00033 -0.00075 0.00114
Br8 -0.00162 0.00019 -0.00217
Br9 -0.00287 0.00277 0.00479
Br10 0.00066 -0.00033 -0.00048
Br11 0.00054 -0.00012 -0.00103
Br12 -0.00092 -0.00175 0.00344
Br13 -0.00062 0.00047 -0.00008
Br14 0.08081 0.00168 0.01223
Br15 -0.00118 0.00042 0.00251
Br16 0.00302 0.00032 0.00168
Br17 0.00063 0.00085 -0.00328
Br18 -0.00300 -0.00118 -0.00441
Br19 -0.00034 0.00013 0.00016
Br20 -0.00022 0.00149 -0.00102
Br21 -0.01136 -0.00187 0.00191
Br22 0.00256 0.00052 0.00115
Sm1 -0.00122 0.00020 0.00156
Sm2 -0.03973 0.02065 -0.01137
Sm3 -0.02608 -0.02511 -0.00967
Sm4 -0.00170 -0.00063 0.00170
Sm5 0.00080 -0.00010 0.00110
Sm6 -0.00063 0.00029 0.00114
Sm7 0.00091 -0.00011 -0.00178
Sm8 -0.00059 -0.00004 -0.00150
Au1 0.00047 -0.00125 0.00054
Au2 -0.00157 0.00049 -0.00041
Au3 0.00194 0.00236 -0.00087
Au4 -0.00052 0.00120 -0.00028
Au5 0.00150 -0.00045 0.00036
Au6 -0.00189 -0.00236 0.00085

Br14 moved by -0.00233 0.01482 0.00009
Br1 -0.00061 0.00455 0.00797
Br2 -0.00214 0.00459 -0.00828
Br3 -0.00198 -0.00090 0.00038
Br4 0.00200 0.00079 -0.00039
Br5 -0.00226 -0.00015 -0.00185
Br6 0.00235 0.00027 0.00211
Br7 0.00194 0.00003 0.00257
Br8 -0.00165 0.00007 -0.00233
Br9 -0.00540 0.00313 0.00696
Br10 0.00060 -0.00035 -0.00034
Br11 0.00049 -0.00010 -0.00087
Br12 0.00361 0.00466 -0.00587
Br13 -0.00060 0.00038 -0.00074
Br14 0.01043 -0.06394 -0.00091
Br15 -0.00073 0.00529 0.00020
Br16 0.00261 0.00051 0.00181
Br17 -0.00021 0.00529 0.00006
Br18 0.00112 -0.00298 0.00023
Br19 -0.00035 0.00014 0.00074
Br20 -0.00415 0.00949 -0.00183
Br21 0.00012 -0.00350 -0.00007
Br22 0.00204 0.00050 0.00140
Sm1 -0.00010 0.00228 0.00138
Sm2 -0.02206 0.01470 -0.00774
Sm3 0.01502 0.01798 0.00370
Sm4 0.00011 -0.00268 0.00152
Sm5 0.00077 0.00013 0.00114
Sm6 -0.00066 -0.00004 0.00083
Sm7 0.00089 -0.00227 -0.00109
Sm8 -0.00110 0.00188 -0.00066
Au1 0.00075 -0.00107 0.00050
Au2 -0.00174 0.00053 -0.00042
Au3 0.00191 0.00239 -0.00085
Au4 -0.00042 0.00124 -0.00059
Au5 0.00139 -0.00045 0.00040
Au6 -0.00198 -0.00239 0.00092

Br14 moved by 0.00233 -0.01482 -0.00009
Br1 -0.00068 -0.00456 -0.00815
Br2 0.00082 -0.00413 0.00771
Br3 -0.00202 -0.00069 0.00044
Br4 0.00200 0.00080 -0.00043
Br5 -0.00235 -0.00015 -0.00204
Br6 0.00226 0.00004 0.00178
Br7 0.00123 -0.00045 0.00173
Br8 -0.00152 0.00034 -0.00197
Br9 0.00412 -0.00242 -0.00616
Br10 0.00062 -0.00034 -0.00036
Br11 0.00051 -0.00017 -0.00089
Br12 -0.00467 -0.00442 0.00773
Br13 -0.00062 0.00045 0.00071
Br14 -0.01211 0.06362 -0.00094
Br15 0.00141 -0.00566 -0.00022
Br16 0.00253 0.00010 0.00191
Br17 0.00152 -0.00531 -0.00004
Br18 0.00025 0.00257 0.00024
Br19 -0.00035 0.00024 -0.00069
Br20 -0.00102 -0.01011 -0.00190
Br21 0.00116 0.00268 0.00010
Br22 0.00227 0.00019 0.00125
Sm1 0.00048 -0.00195 0.00138
Sm2 0.02023 -0.01412 0.00457
Sm3 -0.01551 -0.01910 -0.00711
Sm4 -0.00073 0.00252 0.00152
Sm5 0.00083 -0.00018 0.00073
Sm6 -0.00069 0.00048 0.00133
Sm7 0.00046 0.00183 -0.00108
Sm8 -0.00049 -0.00184 -0.00118
Au1 0.00022 -0.00137 0.00059
Au2 -0.00128 0.00037 -0.00029
Au3 0.00199 0.00237 -0.00091
Au4 -0.00056 0.00120 -0.00050
Au5 0.00163 -0.00045 0.00031
Au6 -0.00192 -0.00238 0.00084

Br14 moved by -0.00231 -0.00246 0.01462
Br1 -0.00043 0.00538 0.00618
Br2 0.00159 -0.00606 0.00805
Br3 -0.00199 -0.00081 0.00055
Br4 0.00195 0.00074 -0.00017
Br5 -0.00236 -0.00026 -0.00165
Br6 0.00195 0.00021 0.00179
Br7 0.00209 0.00017 0.00322
Br8 -0.00145 0.00031 -0.00170
Br9 -0.00532 0.00428 0.00518
Br10 0.00050 -0.00033 0.00033
Br11 0.00033 -0.00019 -0.00006
Br12 -0.00523 -0.00668 0.00745
Br13 -0.00083 0.00047 0.00081
Br14 -0.00258 0.00860 -0.03829
Br15 0.00168 -0.00072 -0.00162
Br16 0.00284 0.00022 0.00203
Br17 0.00055 -0.00070 -0.00133
Br18 0.00452 0.00074 0.00290
Br19 -0.00049 0.00007 0.00068
Br20 -0.00269 -0.00168 -0.00209
Br21 -0.00267 -0.00047 -0.00043
Br22 0.00241 0.00045 0.00147
Sm1 0.00030 -0.00006 -0.00027
Sm2 0.00517 -0.00456 0.00568
Sm3 -0.00013 0.00035 0.00394
Sm4 -0.00155 0.00004 0.00016
Sm5 0.00089 0.00000 -0.00022
Sm6 -0.00059 0.00024 -0.00022
Sm7 0.00171 0.00024 -0.00081
Sm8 -0.00013 -0.00003 -0.00177
Au1 0.00035 -0.00134 0.00062
Au2 -0.00158 0.00050 -0.00030
Au3 0.00202 0.00247 -0.00108
Au4 -0.00047 0.00116 -0.00033
Au5 0.00156 -0.00041 0.00053
Au6 -0.00192 -0.00235 0.00081

Br14 moved by 0.00231 0.00246 -0.01462
Br1 -0.00086 -0.00551 -0.00637
Br2 -0.00298 0.00671 -0.00875
Br3 -0.00200 -0.00078 0.00026
Br4 0.00205 0.00085 -0.00065
Br5 -0.00225 -0.00004 -0.00224
Br6 0.00266 0.00009 0.00209
Br7 0.00112 -0.00057 0.00111
Br8 -0.00172 0.00010 -0.00261
Br9 0.00400 -0.00347 -0.00437
Br10 0.00071 -0.00037 -0.00102
Br11 0.00066 -0.00008 -0.00169
Br12 0.00410 0.00673 -0.00550
Br13 -0.00040 0.00036 -0.00084
Br14 -0.00174 -0.00939 0.03556
Br15 -0.00098 0.00036 0.00154
Br16 0.00229 0.00039 0.00170
Br17 0.00075 0.00067 0.00142
Br18 -0.00325 -0.00118 -0.00248
Br19 -0.00020 0.00031 -0.00062
Br20 -0.00246 0.00106 -0.00163
Br21 0.00389 -0.00036 0.00044
Br22 0.00189 0.00024 0.00118
Sm1 0.00007 0.00039 0.00301
Sm2 -0.00539 0.00416 -0.00833
Sm3 0.00092 -0.00001 -0.00689
Sm4 0.00097 -0.00020 0.00287
Sm5 0.00070 -0.00005 0.00208
Sm6 -0.00076 0.00020 0.00237
Sm7 -0.00035 -0.00068 -0.00133
Sm8 -0.00147 0.00008 -0.00007
Au1 0.00063 -0.00109 0.00047
Au2 -0.00143 0.00040 -0.00041
Au3 0.00189 0.00230 -0.00068
Au4 -0.00051 0.00128 -0.00076
Au5 0.00146 -0.00049 0.00019
Au6 -0.00198 -0.00242 0.00096

Br15 moved by 0.01500 0.00019 -0.00016
Br1 -0.00064 -0.00014 -0.00050
Br2 -0.00056 0.00048 -0.00120
Br3 -0.00220 -0.00089 0.00073
Br4 0.00170 0.00080 -0.00083
Br5 -0.00224 -0.00006 -0.00211
Br6 0.00462 -0.00318 -0.00303
Br7 0.00132 0.00252 -0.00119
Br8 -0.00164 0.00017 -0.00229
Br9 0.00326 -0.00401 0.00615
Br10 0.00066 -0.00034 -0.00072
Br11 0.00056 -0.00012 -0.00126
Br12 0.00072 0.00410 0.00474
Br13 -0.00053 0.00046 -0.00045
Br14 -0.00058 -0.00113 0.00017
Br15 -0.05919 0.00024 0.01467
Br16 0.00257 0.00032 0.00166
Br17 0.00014 0.00054 -0.00584
Br18 0.00009 -0.00064 -0.00056
Br19 -0.00027 0.00018 -0.00032
Br20 0.00960 0.00127 -0.00333
Br21 -0.00072 -0.00165 0.00091
Br22 0.00215 0.00034 0.00117
Sm1 0.00007 0.00016 0.00236
Sm2 0.02024 -0.01029 -0.01225
Sm3 0.01349 0.01071 -0.00911
Sm4 -0.00035 -0.00010 0.00225
Sm5 0.00100 -0.00008 0.00148
Sm6 -0.00060 0.00030 0.00173
Sm7 0.00628 -0.00012 0.00825
Sm8 0.00194 0.00070 -0.00134
Au1 0.00045 -0.00133 0.00018
Au2 -0.00182 0.00045 -0.00089
Au3 0.00191 0.00231 -0.00078
Au4 -0.00047 0.00128 -0.00032
Au5 0.00136 -0.00046 0.00054
Au6 -0.00229 -0.00280 0.00134

Br15 moved by -0.01500 -0.00019 0.00016
Br1 -0.00066 0.00016 0.00045
Br2 -0.00076 -0.00005 0.00075
Br3 -0.00180 -0.00071 0.00009
Br4 0.00231 0.00079 0.00002
Br5 -0.00238 -0.00024 -0.00178
Br6 -0.00002 0.00354 0.00701
Br7 0.00189 -0.00295 0.00553
Br8 -0.00154 0.00024 -0.00202
Br9 -0.00439 0.00462 -0.00535
Br10 0.00056 -0.00036 0.00002
Br11 0.00043 -0.00014 -0.00050
Br12 -0.00172 -0.00380 -0.00297
Br13 -0.00070 0.00038 0.00042
Br14 -0.00373 0.00042 -0.00282
Br15 0.05896 -0.00036 -0.01407
Br16 0.00257 0.00029 0.00206
Br17 0.00110 -0.00056 0.00593
Br18 0.00122 0.00021 0.00099
Br19 -0.00042 0.00019 0.00037
Br20 -0.01461 -0.00180 -0.00047
Br21 0.00194 0.00083 -0.00087
Br22 0.00216 0.00036 0.00149
Sm1 0.00030 0.00017 0.00043
Sm2 -0.01986 0.00921 0.00890
Sm3 -0.01273 -0.01010 0.00581
Sm4 -0.00025 -0.00005 0.00079
Sm5 0.00059 0.00003 0.00038
Sm6 -0.00075 0.00015 0.00044
Sm7 -0.00504 -0.00034 -0.01042
Sm8 -0.00356 -0.00065 -0.00051
Au1 0.00052 -0.00112 0.00090
Au2 -0.00120 0.00046 0.00017
Au3 0.00199 0.00246 -0.00098
Au4 -0.00051 0.00116 -0.00078
Au5 0.00166 -0.00045 0.00016
Au6 -0.00160 -0.00196 0.00042

Br15 moved by -0.00233 0.01482 0.00009
Br1 -0.00013 -0.00018 -0.00126
Br2 -0.00117 -0.00018 0.00115
Br3 -0.00200 -0.00051 0.00046
Br4 0.00200 0.00088 -0.00038
Br5 -0.00235 -0.00018 -0.00189
Br6 -0.00066 0.00275 0.00690
Br7 0.00230 0.00272 -0.00207
Br8 -0.00157 0.00026 -0.00216
Br9 -0.00577 0.00426 -0.00587
Br10 0.00060 -0.00034 -0.00037
Br11 0.00051 -0.00015 -0.00085
Br12 0.00361 0.00631 0.00727
Br13 -0.00061 0.00041 0.00030
Br14 -0.00306 0.00516 -0.00131
Br15 0.00979 -0.04492 -0.00192
Br16 0.00253 0.00027 0.00196
Br17 0.00127 -0.00336 -0.00022
Br18 0.00039 0.00159 0.00024
Br19 -0.00037 0.00021 -0.00022
Br20 -0.00298 -0.00312 -0.00205
Br21 -0.00068 0.00718 0.00007
Br22 0.00221 0.00031 0.00124
Sm1 0.00025 -0.00036 0.00131
Sm2 -0.00846 0.00866 0.00427
Sm3 0.00464 0.00897 -0.00609
Sm4 -0.00041 0.00036 0.00147
Sm5 0.00077 0.00005 0.00084
Sm6 -0.00069 0.00027 0.00107
Sm7 -0.00022 0.00544 -0.00086
Sm8 -0.00025 -0.00290 -0.00089
Au1 0.00023 -0.00140 0.00019
Au2 -0.00121 0.00047 0.00012
Au3 0.00195 0.00242 -0.00092
Au4 -0.00036 0.00113 -0.00004
Au5 0.00161 -0.00048 0.00004
Au6 -0.00173 -0.00201 0.00049

Br15 moved by 0.00233 -0.01482 -0.00009
Br1 -0.00115 0.00019 0.00117
Br2 -0.00014 0.00062 -0.00163
Br3 -0.00200 -0.00108 0.00037
Br4 0.00200 0.00071 -0.00044
Br5 -0.00226 -0.00012 -0.00200
Br6 0.00520 -0.00243 -0.00292
Br7 0.00083 -0.00315 0.00644
Br8 -0.00161 0.00015 -0.00215
Br9 0.00464 -0.00358 0.00668
Br10 0.00062 -0.00035 -0.00034
Br11 0.00049 -0.00012 -0.00092
Br12 -0.00450 -0.00599 -0.00540
Br13 -0.00061 0.00042 -0.00034
Br14 -0.00123 -0.00585 -0.00133
Br15 -0.01043 0.04435 0.00226
Br16 0.00260 0.00034 0.00176
Br17 0.00000 0.00333 0.00036
Br18 0.00093 -0.00201 0.00020
Br19 -0.00032 0.00017 0.00026
Br20 -0.00219 0.00249 -0.00164
Br21 0.00193 -0.00804 -0.00003
Br22 0.00209 0.00038 0.00141
Sm1 0.00012 0.00068 0.00149
Sm2 0.00882 -0.00949 -0.00749
Sm3 -0.00354 -0.00813 0.00267
Sm4 -0.00019 -0.00052 0.00160
Sm5 0.00082 -0.00010 0.00104
Sm6 -0.00066 0.00017 0.00112
Sm7 0.00157 -0.00587 -0.00128
Sm8 -0.00133 0.00295 -0.00099
Au1 0.00074 -0.00104 0.00088
Au2 -0.00181 0.00043 -0.00085
Au3 0.00195 0.00235 -0.00084
Au4 -0.00061 0.00131 -0.00106
Au5 0.00140 -0.00043 0.00065
Au6 -0.00217 -0.00275 0.00127

Br15 moved by -0.00231 -0.00246 0.01462
Br1 -0.00091 -0.00014 0.00093
Br2 -0.00087 0.00032 0.00042
Br3 -0.00203 -0.00086 0.00075
Br4 0.00215 0.00061 0.00015
Br5 -0.00245 -0.00032 -0.00132
Br6 -0.00097 0.00408 0.00622
Br7 0.00032 -0.00541 0.00725
Br8 -0.00130 0.00026 -0.00125
Br9 0.00464 -0.00365 0.00216
Br10 0.00033 -0.00035 0.00141
Br11 0.00019 -0.00021 0.00094
Br12 0.00243 0.00450 0.00093
Br13 -0.00106 0.00059 0.00125
Br14 -0.00477 -0.00126 -0.00359
Br15 0.02187 0.00736 -0.07821
Br16 0.00267 -0.00035 0.00262
Br17 -0.01095 -0.00186 0.02639
Br18 0.00090 -0.00035 0.00081
Br19 -0.00068 -0.00010 0.00140
Br20 -0.00657 -0.00059 -0.00241
Br21 0.00189 -0.00116 -0.00224
Br22 0.00202 0.00103 0.00212
Sm1 0.00085 0.00035 -0.00142
Sm2 -0.00751 0.00141 0.01106
Sm3 -0.00603 -0.00474 0.01113
Sm4 0.00230 0.00018 -0.00350
Sm5 0.00094 -0.00001 -0.00169
Sm6 -0.00069 0.00022 -0.00168
Sm7 0.00382 -0.00104 0.01603
Sm8 -0.00144 0.00054 0.00016
Au1 0.00076 -0.00035 0.00166
Au2 -0.00091 0.00001 0.00044
Au3 0.00228 0.00257 -0.00133
Au4 -0.00043 0.00077 0.00015
Au5 0.00117 0.00002 0.00155
Au6 -0.00196 -0.00208 0.00072

Br15 moved by 0.00231 0.00246 -0.01462
Br1 -0.00040 0.00016 -0.00096
Br2 -0.00046 0.00010 -0.00083
Br3 -0.00196 -0.00073 0.00006
Br4 0.00185 0.00098 -0.00096
Br5 -0.00217 0.00002 -0.00256
Br6 0.00550 -0.00367 -0.00223
Br7 0.00280 0.00483 -0.00279
Br8 -0.00187 0.00015 -0.00304
Br9 -0.00579 0.00432 -0.00149
Br10 0.00089 -0.00034 -0.00210
Br11 0.00081 -0.00006 -0.00269
Br12 -0.00341 -0.00422 0.00077
Br13 -0.00016 0.00024 -0.00126
Br14 0.00047 0.00060 0.00095
Br15 -0.02240 -0.00809 0.07747
Br16 0.00247 0.00097 0.00111
Br17 0.01264 0.00189 -0.02727
Br18 0.00042 -0.00007 -0.00035
Br19 -0.00002 0.00049 -0.00133
Br20 0.00140 -0.00004 -0.00129
Br21 -0.00067 0.00034 0.00224
Br22 0.00229 -0.00035 0.00054
Sm1 -0.00047 -0.00002 0.00415
Sm2 0.00746 -0.00201 -0.01392
Sm3 0.00702 0.00548 -0.01439
Sm4 -0.00293 -0.00034 0.00651
Sm5 0.00065 -0.00004 0.00353
Sm6 -0.00066 0.00022 0.00382
Sm7 -0.00219 0.00064 -0.01660
Sm8 -0.00019 -0.00049 -0.00196
Au1 0.00022 -0.00207 -0.00054
Au2 -0.00209 0.00088 -0.00113
Au3 0.00162 0.00219 -0.00044
Au4 -0.00055 0.00166 -0.00123
Au5 0.00184 -0.00091 -0.00082
Au6 -0.00194 -0.00268 0.00104

Br16 moved by 0.01500 0.00019 -0.00016
Br1 0.00295 0.00095 0.00469
Br2 -0.00057 -0.00055 0.00317
Br3 -0.00195 -0.00075 0.00050
Br4 0.00201 0.00078 -0.00054
Br5 -0.00078 0.00070 -0.00033
Br6 0.00229 0.00012 0.00198
Br7 0.00160 -0.00022 0.00216
Br8 -0.00157 0.00025 -0.00251
Br9 -0.00066 0.00035 0.00049
Br10 0.00084 0.00127 -0.00242
Br11 0.00295 -0.00281 -0.00512
Br12 -0.00056 0.00013 0.00104
Br13 0.00091 -0.00016 -0.00243
Br14 -0.00260 -0.00037 -0.00112
Br15 0.00035 -0.00023 0.00005
Br16 -0.07777 -0.00245 -0.01346
Br17 -0.00096 0.00012 0.00003
Br18 -0.00082 -0.00200 -0.00190
Br19 0.01182 0.00172 -0.00193
Br20 -0.00296 -0.00048 -0.00169
Br21 0.00060 -0.00036 -0.00011
Br22 -0.00019 -0.00148 0.00052
Sm1 0.02528 0.02533 0.01001
Sm2 0.00126 0.00039 -0.00164
Sm3 0.00167 0.00002 -0.00175
Sm4 0.03714 -0.02034 0.01142
Sm5 0.00030 -0.00021 0.00159
Sm6 -0.00060 0.00034 0.00199
Sm7 0.00067 -0.00021 -0.00130
Sm8 -0.00082 0.00002 -0.00105
Au1 0.00048 -0.00123 0.00055
Au2 -0.00147 0.00045 -0.00044
Au3 0.00204 0.00245 -0.00117
Au4 -0.00043 0.00121 -0.00050
Au5 0.00153 -0.00040 0.00039
Au6 -0.00196 -0.00236 0.00083

Br16 moved by -0.01500 -0.00019 0.00016
Br1 -0.00418 -0.00090 -0.00466
Br2 -0.00074 0.00095 -0.00359
Br3 -0.00205 -0.00084 0.00032
Br4 0.00198 0.00081 -0.00028
Br5 -0.00386 -0.00102 -0.00361
Br6 0.00232 0.00018 0.00190
Br7 0.00157 -0.00019 0.00214
Br8 -0.00162 0.00016 -0.00180
Br9 -0.00056 0.00035 0.00020
Br10 0.00033 -0.00198 0.00175
Br11 -0.00197 0.00251 0.00333
Br12 -0.00043 0.00014 0.00072
Br13 -0.00213 0.00097 0.00241
Br14 -0.00170 -0.00032 -0.00153
Br15 0.00035 -0.00015 -0.00011
Br16 0.08093 0.00347 0.01654
Br17 0.00224 -0.00010 -0.00003
Br18 0.00215 0.00153 0.00230
Br19 -0.01239 -0.00125 0.00192
Br20 -0.00217 -0.00013 -0.00203
Br21 0.00062 -0.00047 0.00013
Br22 0.00451 0.00218 0.00214
Sm1 -0.02457 -0.02396 -0.00697
Sm2 -0.00162 -0.00072 -0.00114
Sm3 -0.00106 0.00014 -0.00128
Sm4 -0.03631 0.01874 -0.00790
Sm5 0.00133 0.00017 0.00026
Sm6 -0.00071 0.00010 0.00018
Sm7 0.00069 -0.00023 -0.00087
Sm8 -0.00078 0.00003 -0.00081
Au1 0.00050 -0.00121 0.00054
Au2 -0.00155 0.00045 -0.00027
Au3 0.00186 0.00231 -0.00059
Au4 -0.00055 0.00123 -0.00059
Au5 0.00149 -0.00050 0.00032
Au6 -0.00194 -0.00241 0.00093

Br16 moved by -0.00233 0.01482 0.00009
Br1 -0.00028 -0.00274 -0.00011
Br2 -0.00147 0.00574 -0.00010
Br3 -0.00198 -0.00080 0.00038
Br4 0.00200 0.00097 -0.00039
Br5 -0.00170 0.00013 -0.00118
Br6 0.00229 0.00014 0.00189
Br7 0.00163 -0.00008 0.00227
Br8 -0.00158 0.00029 -0.00201
Br9 -0.00061 0.00036 0.00034
Br10 0.00436 0.00427 -0.00672
Br11 -0.00467 0.00318 0.00558
Br12 -0.00049 0.00009 0.00088
Br13 -0.00149 0.00611 -0.00009
Br14 -0.00210 -0.00014 -0.00141
Br15 0.00035 -0.00021 -0.00071
Br16 0.01140 -0.06391 -0.00019
Br17 -0.00062 0.00389 -0.00717
Br18 0.00067 0.00384 0.00763
Br19 -0.00071 -0.00261 -0.00014
Br20 -0.00268 -0.00014 -0.00178
Br21 0.00061 -0.00045 0.00071
Br22 0.00063 0.01016 0.00137
Sm1 0.01608 0.01984 0.00780
Sm2 0.00019 -0.00263 -0.00140
Sm3 -0.00001 0.00205 -0.00153
Sm4 -0.01981 0.01294 -0.00407
Sm5 0.00102 -0.00222 0.00082
Sm6 -0.00099 0.00212 0.00126
Sm7 0.00068 -0.00006 -0.00085
Sm8 -0.00079 -0.00008 -0.00112
Au1 0.00047 -0.00118 0.00057
Au2 -0.00143 0.00047 -0.00040
Au3 0.00198 0.00242 -0.00089
Au4 -0.00065 0.00111 -0.00050
Au5 0.00163 -0.00047 0.00040
Au6 -0.00193 -0.00238 0.00086

Br16 moved by 0.00233 -0.01482 -0.00009
Br1 -0.00107 0.00275 0.00002
Br2 0.00013 -0.00532 -0.00031
Br3 -0.00202 -0.00080 0.00044
Br4 0.00200 0.00062 -0.00043
Br5 -0.00291 -0.00042 -0.00271
Br6 0.00232 0.00016 0.00200
Br7 0.00155 -0.00033 0.00204
Br8 -0.00160 0.00012 -0.00229
Br9 -0.00061 0.00034 0.00036
Br10 -0.00309 -0.00492 0.00592
Br11 0.00573 -0.00347 -0.00744
Br12 -0.00051 0.00017 0.00087
Br13 0.00028 -0.00528 0.00003
Br14 -0.00221 -0.00056 -0.00124
Br15 0.00034 -0.00017 0.00065
Br16 -0.00885 0.06411 0.00308
Br17 0.00192 -0.00394 0.00734
Br18 0.00065 -0.00424 -0.00707
Br19 -0.00004 0.00297 0.00019
Br20 -0.00246 -0.00047 -0.00193
Br21 0.00061 -0.00038 -0.00068
Br22 0.00371 -0.00946 0.00130
Sm1 -0.01461 -0.01819 -0.00460
Sm2 -0.00055 0.00231 -0.00138
Sm3 0.00061 -0.00190 -0.00150
Sm4 0.02063 -0.01401 0.00751
Sm5 0.00058 0.00217 0.00104
Sm6 -0.00036 -0.00167 0.00087
Sm7 0.00067 -0.00039 -0.00131
Sm8 -0.00080 0.00013 -0.00073
Au1 0.00051 -0.00126 0.00052
Au2 -0.00158 0.00043 -0.00030
Au3 0.00192 0.00236 -0.00087
Au4 -0.00032 0.00133 -0.00059
Au5 0.00139 -0.00044 0.00031
Au6 -0.00197 -0.00239 0.00090

Br16 moved by -0.00231 -0.00246 0.01462
Br1 0.00332 0.00093 0.00281
Br2 -0.00078 -0.00055 -0.00164
Br3 -0.00201 -0.00084 0.00079
Br4 0.00201 0.00068 0.00006
Br5 -0.00121 0.00064 -0.00047
Br6 0.00223 0.00008 0.00225
Br7 0.00168 -0.00019 0.00249
Br8 -0.00185 0.00032 -0.00223
Br9 -0.00074 0.00033 0.00112
Br10 -0.00345 -0.00645 0.00543
Br11 -0.00415 0.00380 0.00325
Br12 -0.00061 0.00010 0.00156
Br13 0.00077 -0.00015 -0.00168
Br14 -0.00190 -0.00040 -0.00116
Br15 0.00016 -0.00012 0.00080
Br16 0.00022 0.00764 -0.03347
Br17 0.00274 -0.00588 0.00783
Br18 0.00086 0.00488 0.00619
Br19 -0.00386 -0.00004 -0.00044
Br20 -0.00231 -0.00020 -0.00171
Br21 0.00045 -0.00057 0.00065
Br22 0.00202 -0.00102 0.00110
Sm1 0.00019 0.00117 0.00717
Sm2 -0.00142 -0.00001 -0.00265
Sm3 0.00041 -0.00016 -0.00320
Sm4 0.00527 -0.00441 0.00893
Sm5 0.00206 0.00036 0.00061
Sm6 -0.00011 0.00007 0.00006
Sm7 0.00072 -0.00026 -0.00239
Sm8 -0.00071 0.00011 -0.00212
Au1 0.00050 -0.00121 0.00084
Au2 -0.00149 0.00051 -0.00021
Au3 0.00188 0.00238 -0.00116
Au4 -0.00045 0.00122 -0.00046
Au5 0.00150 -0.00049 0.00037
Au6 -0.00192 -0.00231 0.00067

Br16 moved by 0.00231 0.00246 -0.01462
Br1 -0.00456 -0.00090 -0.00284
Br2 -0.00055 0.00099 0.00116
Br3 -0.00199 -0.00075 0.00002
Br4 0.00199 0.00091 -0.00088
Br5 -0.00344 -0.00097 -0.00346
Br6 0.00238 0.00022 0.00164
Br7 0.00150 -0.00022 0.00181
Br8 -0.00133 0.00008 -0.00207
Br9 -0.00048 0.00036 -0.00042
Br10 0.00478 0.00596 -0.00630
Br11 0.00524 -0.00417 -0.00509
Br12 -0.00038 0.00016 0.00020
Br13 -0.00200 0.00096 0.00168
Br14 -0.00240 -0.00030 -0.00149
Br15 0.00054 -0.00026 -0.00086
Br16 0.00496 -0.00690 0.03727
Br17 -0.00138 0.00565 -0.00754
Br18 0.00046 -0.00516 -0.00561
Br19 0.00317 0.00041 0.00052
Br20 -0.00283 -0.00041 -0.00201
Br21 0.00078 -0.00027 -0.00063
Br22 0.00230 0.00172 0.00156
Sm1 0.00000 -0.00103 -0.00450
Sm2 0.00103 -0.00032 -0.00011
Sm3 0.00020 0.00031 0.00019
Sm4 -0.00600 0.00431 -0.00601
Sm5 -0.00047 -0.00042 0.00124
Sm6 -0.00123 0.00038 0.00208
Sm7 0.00063 -0.00019 0.00023
Sm8 -0.00089 -0.00006 0.00027
Au1 0.00047 -0.00123 0.00025
Au2 -0.00153 0.00040 -0.00049
Au3 0.00202 0.00239 -0.00060
Au4 -0.00052 0.00122 -0.00063
Au5 0.00152 -0.00041 0.00034
Au6 -0.00198 -0.00246 0.00109

Sm1 moved by 0.01500 0.00019 -0.00016
Br1 0.00960 -0.00223 0.00414
Br2 0.00695 0.00288 0.00255
Br3 -0.00193 -0.00080 0.00074
Br4 0.00213 0.00074 -0.00011
Br5 -0.00306 -0.00031 -0.00041
Br6 0.00208 -0.00006 0.00222
Br7 0.00161 -0.00007 0.00249
Br8 -0.00166 -0.00001 -0.00126
Br9 -0.00052 0.00046 0.00088
Br10 0.00501 -0.00029 0.00211
Br11 0.00384 0.00070 -0.00103
Br12 -0.00046 0.00003 0.00134
Br13 0.01453 0.00869 -0.00571
Br14 -0.00075 -0.00040 -0.00098
Br15 0.00023 -0.00015 0.00066
Br16 0.02740 0.01948 0.00904
Br17 0.00313 0.00094 0.00151
Br18 0.01357 0.00105 -0.00286
Br19 0.02012 -0.00567 -0.00578
Br20 -0.00115 0.00026 -0.00277
Br21 0.00054 -0.00053 0.00286
Br22 0.04009 -0.01408 0.00996
Sm1 -0.09895 0.00365 0.00169
Sm2 -0.00480 -0.00571 -0.00396
Sm3 -0.00705 0.00384 -0.00258
Sm4 -0.02710 -0.01240 -0.00128
Sm5 -0.00068 -0.00093 -0.00304
Sm6 -0.00311 0.00060 -0.00640
Sm7 0.00048 -0.00027 -0.00200
Sm8 -0.00102 0.00003 -0.00238
Au1 0.00041 -0.00129 0.00066
Au2 -0.00150 0.00057 -0.00010
Au3 0.00228 0.00268 -0.00129
Au4 -0.00039 0.00140 -0.00028
Au5 0.00191 -0.00048 0.00064
Au6 -0.00179 -0.00232 0.00070

Sm1 moved by -0.01500 -0.00019 0.00016
Br1 -0.01077 0.00199 -0.00399
Br2 -0.00829 -0.00241 -0.00298
Br3 -0.00207 -0.00080 0.00008
Br4 0.00187 0.00086 -0.00071
Br5 -0.00155 0.00001 -0.00348
Br6 0.00253 0.00036 0.00167
Br7 0.00157 -0.00034 0.00182
Br8 -0.00151 0.00042 -0.00304
Br9 -0.00070 0.00023 -0.00017
Br10 -0.00375 -0.00041 -0.00285
Br11 -0.00285 -0.00097 -0.00067
Br12 -0.00054 0.00024 0.00042
Br13 -0.01551 -0.00736 0.00543
Br14 -0.00357 -0.00030 -0.00168
Br15 0.00046 -0.00023 -0.00073
Br16 -0.02256 -0.01972 -0.00554
Br17 -0.00184 -0.00096 -0.00148
Br18 -0.01271 -0.00155 0.00382
Br19 -0.01998 0.00533 0.00534
Br20 -0.00401 -0.00088 -0.00093
Br21 0.00069 -0.00031 -0.00282
Br22 -0.03729 0.01615 -0.00776
Sm1 0.10026 -0.00336 0.00170
Sm2 0.00447 0.00541 0.00118
Sm3 0.00769 -0.00370 -0.00045
Sm4 0.02656 0.01227 0.00443
Sm5 0.00226 0.00085 0.00488
Sm6 0.00174 -0.00014 0.00850
Sm7 0.00087 -0.00017 -0.00016
Sm8 -0.00058 0.00002 0.00051
Au1 0.00057 -0.00115 0.00043
Au2 -0.00151 0.00033 -0.00061
Au3 0.00162 0.00209 -0.00048
Au4 -0.00058 0.00104 -0.00081
Au5 0.00112 -0.00043 0.00008
Au6 -0.00211 -0.00244 0.00106

Sm1 moved by -0.00233 0.01482 0.00009
Br1 -0.00868 0.00718 -0.00599
Br2 0.00522 0.01143 0.00755
Br3 -0.00219 -0.00077 0.00042
Br4 0.00218 0.00095 -0.00073
Br5 -0.00263 -0.00176 -0.00236
Br6 0.00227 0.00003 0.00201
Br7 0.00157 -0.00012 0.00213
Br8 -0.00144 0.00192 -0.00190
Br9 -0.00077 0.00038 0.00025
Br10 -0.00005 0.00411 -0.00071
Br11 0.00114 -0.00376 -0.00099
Br12 -0.00035 0.00010 0.00109
Br13 0.00938 0.01287 -0.00342
Br14 -0.00243 0.00177 -0.00128
Br15 0.00037 -0.00072 -0.00005
Br16 0.02244 0.01946 0.00935
Br17 0.00116 -0.00401 -0.00018
Br18 -0.00023 0.00605 0.00068
Br19 -0.01288 0.00832 0.00222
Br20 -0.00221 -0.00278 -0.00187
Br21 0.00060 0.00013 0.00022
Br22 -0.02454 0.01444 -0.00588
Sm1 0.02101 -0.13232 -0.00076
Sm2 -0.00491 -0.00204 0.00412
Sm3 0.00495 0.00106 -0.00730
Sm4 -0.00927 0.05841 0.00191
Sm5 -0.00037 0.00022 -0.00527
Sm6 0.00089 -0.00022 0.00961
Sm7 0.00077 -0.00038 -0.00112
Sm8 -0.00083 0.00012 -0.00100
Au1 0.00042 -0.00111 0.00022
Au2 -0.00147 0.00035 -0.00058
Au3 0.00207 0.00229 -0.00077
Au4 -0.00049 0.00096 -0.00079
Au5 0.00124 -0.00020 0.00025
Au6 -0.00197 -0.00237 0.00092

Sm1 moved by 0.00233 -0.01482 -0.00009
Br1 0.00777 -0.00779 0.00653
Br2 -0.00635 -0.01026 -0.00736
Br3 -0.00181 -0.00083 0.00040
Br4 0.00182 0.00065 -0.00010
Br5 -0.00198 0.00146 -0.00153
Br6 0.00234 0.00027 0.00187
Br7 0.00161 -0.00028 0.00217
Br8 -0.00173 -0.00151 -0.00237
Br9 -0.00044 0.00031 0.00045
Br10 0.00132 -0.00479 -0.00007
Br11 -0.00017 0.00350 -0.00072
Br12 -0.00065 0.00017 0.00067
Br13 -0.01008 -0.01119 0.00298
Br14 -0.00186 -0.00246 -0.00139
Br15 0.00032 0.00034 -0.00002
Br16 -0.01826 -0.02013 -0.00601
Br17 0.00014 0.00399 0.00019
Br18 0.00155 -0.00648 -0.00016
Br19 0.01292 -0.00853 -0.00256
Br20 -0.00293 0.00216 -0.00184
Br21 0.00062 -0.00096 -0.00015
Br22 0.02753 -0.01285 0.00819
Sm1 -0.02021 0.13262 0.00380
Sm2 0.00451 0.00165 -0.00688
Sm3 -0.00440 -0.00086 0.00428
Sm4 0.00872 -0.05852 0.00115
Sm5 0.00194 -0.00032 0.00709
Sm6 -0.00226 0.00070 -0.00749
Sm7 0.00057 -0.00006 -0.00104
Sm8 -0.00077 -0.00008 -0.00087
Au1 0.00056 -0.00132 0.00087
Au2 -0.00155 0.00055 -0.00013
Au3 0.00183 0.00248 -0.00100
Au4 -0.00049 0.00147 -0.00030
Au5 0.00179 -0.00071 0.00046
Au6 -0.00193 -0.00239 0.00084

Sm1 moved by -0.00231 -0.00246 0.01462
Br1 0.00706 -0.00697 0.01945
Br2 0.00341 0.00725 0.01841
Br3 -0.00198 -0.00063 -0.00135
Br4 0.00210 0.00167 -0.00266
Br5 -0.00150 0.00048 -0.00207
Br6 0.00270 0.00101 -0.00006
Br7 0.00113 -0.00058 0.00017
Br8 -0.00142 -0.00012 -0.00380
Br9 0.00018 0.00014 -0.00399
Br10 0.00708 -0.00072 0.00290
Br11 -0.00070 0.00057 -0.00013
Br12 0.00030 0.00051 -0.00360
Br13 -0.01359 -0.00985 0.01388
Br14 -0.00255 -0.00071 -0.00307
Br15 0.00127 -0.00004 -0.00277
Br16 0.00307 0.00094 0.00769
Br17 0.00155 0.00068 0.00167
Br18 -0.01020 -0.00285 0.00661
Br19 -0.01191 0.00378 0.01213
Br20 -0.00315 -0.00004 -0.00300
Br21 0.00140 -0.00018 -0.00528
Br22 0.00910 -0.00375 0.00868
Sm1 0.01359 0.01927 -0.08601
Sm2 -0.00102 0.00614 0.00974
Sm3 0.00023 -0.00630 0.01118
Sm4 0.00299 -0.00745 -0.02238
Sm5 -0.00218 -0.00659 0.00804
Sm6 -0.00521 0.00566 0.00732
Sm7 -0.00011 0.00040 0.00637
Sm8 -0.00133 -0.00067 0.00647
Au1 0.00050 -0.00094 -0.00041
Au2 -0.00137 0.00023 -0.00130
Au3 0.00182 0.00195 -0.00058
Au4 -0.00084 0.00122 -0.00109
Au5 0.00186 -0.00057 0.00084
Au6 -0.00229 -0.00294 0.00199

Sm1 moved by 0.00231 0.00246 -0.01462
Br1 -0.00791 0.00629 -0.01882
Br2 -0.00460 -0.00633 -0.01847
Br3 -0.00202 -0.00096 0.00217
Br4 0.00189 -0.00008 0.00183
Br5 -0.00311 -0.00078 -0.00186
Br6 0.00192 -0.00070 0.00394
Br7 0.00205 0.00018 0.00413
Br8 -0.00176 0.00053 -0.00050
Br9 -0.00139 0.00056 0.00468
Br10 -0.00604 0.00004 -0.00476
Br11 0.00170 -0.00085 -0.00166
Br12 -0.00129 -0.00025 0.00535
Br13 0.01283 0.01136 -0.01420
Br14 -0.00176 0.00001 0.00041
Br15 -0.00058 -0.00034 0.00272
Br16 0.00217 -0.00028 -0.00392
Br17 -0.00026 -0.00069 -0.00159
Br18 0.01071 0.00227 -0.00525
Br19 0.01151 -0.00366 -0.01219
Br20 -0.00200 -0.00057 -0.00070
Br21 -0.00018 -0.00065 0.00533
Br22 -0.00478 0.00448 -0.00594
Sm1 -0.01362 -0.01909 0.08824
Sm2 0.00066 -0.00639 -0.01249
Sm3 0.00039 0.00638 -0.01417
Sm4 -0.00373 0.00728 0.02535
Sm5 0.00381 0.00661 -0.00620
Sm6 0.00392 -0.00529 -0.00515
Sm7 0.00146 -0.00085 -0.00853
Sm8 -0.00027 0.00072 -0.00833
Au1 0.00048 -0.00150 0.00149
Au2 -0.00165 0.00067 0.00059
Au3 0.00207 0.00281 -0.00116
Au4 -0.00013 0.00122 0.00000
Au5 0.00115 -0.00033 -0.00013
Au6 -0.00161 -0.00183 -0.00023

Sm3 moved by 0.01500 0.00019 -0.00016
Br1 0.01217 0.00120 -0.00313
Br2 0.00186 0.00108 0.00124
Br3 -0.00184 -0.00075 0.00061
Br4 0.00200 0.00072 -0.00010
Br5 -0.00245 -0.00020 -0.00164
Br6 0.00195 -0.00032 0.00249
Br7 0.00142 0.00003 0.00379
Br8 -0.00159 0.00011 -0.00195
Br9 0.00239 0.00154 0.00012
Br10 0.00068 -0.00039 0.00011
Br11 0.00056 -0.00005 -0.00037
Br12 0.00420 0.00030 0.00401
Br13 -0.00075 0.00046 0.00067
Br14 0.02426 0.01983 0.00565
Br15 0.01344 0.00599 -0.00366
Br16 0.00394 0.00023 0.00219
Br17 0.00826 0.00233 0.00245
Br18 0.01102 -0.00262 0.00484
Br19 -0.00037 0.00007 0.00273
Br20 0.03478 -0.01548 0.00736
Br21 0.01962 -0.00518 -0.00566
Br22 0.00354 0.00096 0.00037
Sm1 -0.00720 0.00382 0.00053
Sm2 -0.02704 -0.01275 -0.00418
Sm3 -0.09667 0.00479 -0.00520
Sm4 -0.00473 -0.00546 -0.00102
Sm5 0.00064 0.00011 0.00017
Sm6 -0.00102 0.00000 -0.00049
Sm7 -0.00098 -0.00163 -0.00595
Sm8 -0.00277 0.00081 -0.00634
Au1 0.00069 -0.00103 0.00075
Au2 -0.00131 0.00045 -0.00011
Au3 0.00207 0.00250 -0.00099
Au4 -0.00057 0.00119 -0.00052
Au5 0.00146 -0.00042 0.00060
Au6 -0.00165 -0.00225 0.00062

Sm3 moved by -0.01500 -0.00019 0.00016
Br1 -0.01301 -0.00112 0.00257
Br2 -0.00317 -0.00065 -0.00166
Br3 -0.00216 -0.00084 0.00021
Br4 0.00199 0.00087 -0.00072
Br5 -0.00216 -0.00010 -0.00225
Br6 0.00266 0.00063 0.00139
Br7 0.00175 -0.00044 0.00051
Br8 -0.00159 0.00030 -0.00235
Br9 -0.00360 -0.00085 0.00053
Br10 0.00054 -0.00031 -0.00081
Br11 0.00044 -0.00021 -0.00139
Br12 -0.00525 -0.00003 -0.00224
Br13 -0.00048 0.00037 -0.00070
Br14 -0.02819 -0.01961 -0.00809
Br15 -0.01296 -0.00680 0.00381
Br16 0.00120 0.00039 0.00153
Br17 -0.00695 -0.00240 -0.00241
Br18 -0.00980 0.00244 -0.00461
Br19 -0.00032 0.00032 -0.00269
Br20 -0.03853 0.01355 -0.01063
Br21 -0.01920 0.00505 0.00617
Br22 0.00079 -0.00027 0.00227
Sm1 0.00753 -0.00348 0.00223
Sm2 0.02660 0.01238 0.00130
Sm3 0.09631 -0.00476 0.00164
Sm4 0.00408 0.00529 0.00406
Sm5 0.00096 -0.00016 0.00169
Sm6 -0.00033 0.00045 0.00266
Sm7 0.00234 0.00122 0.00379
Sm8 0.00120 -0.00078 0.00452
Au1 0.00028 -0.00141 0.00034
Au2 -0.00170 0.00044 -0.00060
Au3 0.00183 0.00227 -0.00077
Au4 -0.00040 0.00125 -0.00057
Au5 0.00156 -0.00048 0.00011
Au6 -0.00225 -0.00253 0.00115

Sm3 moved by -0.00233 0.01482 0.00009
Br1 -0.00139 0.00621 -0.00037
Br2 -0.00020 -0.00373 -0.00023
Br3 -0.00220 -0.00075 0.00078
Br4 0.00217 0.00083 -0.00042
Br5 -0.00228 -0.00008 -0.00193
Br6 0.00265 0.00145 0.00226
Br7 0.00149 -0.00221 0.00196
Br8 -0.00160 0.00010 -0.00222
Br9 -0.00025 -0.00296 0.00049
Br10 0.00076 -0.00040 -0.00026
Br11 0.00034 -0.00012 -0.00110
Br12 -0.00117 0.00517 0.00123
Br13 -0.00058 -0.00020 -0.00009
Br14 0.01846 0.01958 0.00557
Br15 0.00820 0.00858 -0.00111
Br16 0.00226 0.00228 0.00188
Br17 0.00624 0.00981 0.00637
Br18 -0.00843 0.00871 -0.00735
Br19 -0.00037 0.00064 -0.00010
Br20 -0.02712 0.01195 -0.00880
Br21 -0.01199 0.00854 0.00314
Br22 0.00252 -0.00226 0.00125
Sm1 0.00500 0.00112 -0.00404
Sm2 -0.00899 0.05835 -0.00109
Sm3 0.02143 -0.12894 -0.00158
Sm4 -0.00485 -0.00129 0.00728
Sm5 0.00083 -0.00010 0.00098
Sm6 -0.00071 0.00030 0.00118
Sm7 -0.00082 -0.00023 -0.00949
Sm8 0.00044 -0.00060 0.00518
Au1 0.00061 -0.00092 0.00071
Au2 -0.00135 0.00027 -0.00022
Au3 0.00196 0.00234 -0.00093
Au4 -0.00039 0.00111 -0.00021
Au5 0.00145 -0.00032 0.00054
Au6 -0.00211 -0.00224 0.00077

Sm3 moved by 0.00233 -0.01482 -0.00009
Br1 0.00009 -0.00620 0.00024
Br2 -0.00113 0.00416 -0.00017
Br3 -0.00180 -0.00083 0.00005
Br4 0.00182 0.00076 -0.00040
Br5 -0.00233 -0.00022 -0.00196
Br6 0.00196 -0.00114 0.00159
Br7 0.00168 0.00180 0.00234
Br8 -0.00157 0.00031 -0.00208
Br9 -0.00095 0.00366 0.00016
Br10 0.00045 -0.00030 -0.00044
Br11 0.00065 -0.00015 -0.00065
Br12 0.00010 -0.00491 0.00060
Br13 -0.00064 0.00103 0.00007
Br14 -0.02182 -0.01902 -0.00789
Br15 -0.00794 -0.00974 0.00138
Br16 0.00286 -0.00167 0.00185
Br17 -0.00512 -0.01055 -0.00693
Br18 0.00935 -0.00849 0.00716
Br19 -0.00033 -0.00026 0.00012
Br20 0.02327 -0.01345 0.00544
Br21 0.01248 -0.00874 -0.00271
Br22 0.00179 0.00295 0.00139
Sm1 -0.00459 -0.00083 0.00680
Sm2 0.00855 -0.05865 -0.00170
Sm3 -0.02125 0.12892 -0.00160
Sm4 0.00428 0.00120 -0.00425
Sm5 0.00077 0.00004 0.00088
Sm6 -0.00063 0.00015 0.00099
Sm7 0.00219 -0.00017 0.00736
Sm8 -0.00200 0.00061 -0.00701
Au1 0.00036 -0.00152 0.00038
Au2 -0.00166 0.00063 -0.00049
Au3 0.00195 0.00243 -0.00083
Au4 -0.00058 0.00133 -0.00088
Au5 0.00156 -0.00058 0.00017
Au6 -0.00179 -0.00253 0.00100

Sm3 moved by -0.00231 -0.00246 0.01462
Br1 -0.00970 -0.00239 0.00441
Br2 0.00030 0.00090 0.00141
Br3 -0.00178 -0.00119 -0.00203
Br4 0.00201 0.00102 -0.00201
Br5 -0.00175 0.00021 -0.00367
Br6 0.00321 0.00083 0.00073
Br7 0.00189 0.00000 0.00167
Br8 -0.00240 -0.00013 -0.00471
Br9 -0.00152 0.00023 0.00086
Br10 0.00127 -0.00022 -0.00474
Br11 0.00133 0.00008 -0.00536
Br12 0.00682 0.00116 0.01188
Br13 0.00044 0.00081 -0.00266
Br14 -0.00239 -0.00056 0.00405
Br15 -0.01060 -0.00861 0.01168
Br16 0.00213 -0.00004 0.00006
Br17 0.00430 0.00545 0.01737
Br18 0.00876 -0.00722 0.02009
Br19 0.00032 0.00020 -0.00533
Br20 0.00453 -0.00406 0.00590
Br21 -0.01102 0.00300 0.01309
Br22 0.00166 0.00064 0.00011
Sm1 -0.00013 -0.00652 0.01394
Sm2 0.00309 -0.00743 -0.02523
Sm3 0.01000 0.02019 -0.09208
Sm4 -0.00119 0.00629 0.01272
Sm5 -0.00010 -0.00025 0.00745
Sm6 -0.00082 -0.00006 0.00956
Sm7 -0.00186 -0.00656 0.00720
Sm8 -0.00596 0.00490 0.00488
Au1 0.00113 -0.00078 0.00024
Au2 -0.00199 0.00044 -0.00121
Au3 0.00151 0.00180 0.00039
Au4 -0.00039 0.00142 -0.00206
Au5 0.00116 -0.00060 -0.00046
Au6 -0.00227 -0.00292 0.00185

Sm3 moved by 0.00231 0.00246 -0.01462
Br1 0.00917 0.00255 -0.00536
Br2 -0.00162 -0.00048 -0.00188
Br3 -0.00222 -0.00040 0.00285
Br4 0.00199 0.00057 0.00119
Br5 -0.00286 -0.00051 -0.00022
Br6 0.00141 -0.00053 0.00316
Br7 0.00129 -0.00041 0.00267
Br8 -0.00077 0.00054 0.00040
Br9 0.00030 0.00046 -0.00013
Br10 -0.00006 -0.00048 0.00405
Br11 -0.00034 -0.00034 0.00361
Br12 -0.00761 -0.00085 -0.00863
Br13 -0.00167 0.00002 0.00263
Br14 -0.00201 -0.00019 -0.00676
Br15 0.01094 0.00767 -0.01149
Br16 0.00301 0.00066 0.00366
Br17 -0.00311 -0.00595 -0.01770
Br18 -0.00792 0.00752 -0.02039
Br19 -0.00101 0.00018 0.00537
Br20 -0.00966 0.00340 -0.00970
Br21 0.01196 -0.00356 -0.01295
Br22 0.00266 0.00005 0.00252
Sm1 0.00048 0.00692 -0.01121
Sm2 -0.00333 0.00712 0.02253
Sm3 -0.00908 -0.02005 0.08931
Sm4 0.00057 -0.00651 -0.00970
Sm5 0.00169 0.00020 -0.00559
Sm6 -0.00052 0.00050 -0.00740
Sm7 0.00317 0.00602 -0.00935
Sm8 0.00430 -0.00478 -0.00674
Au1 -0.00016 -0.00166 0.00085
Au2 -0.00103 0.00046 0.00050
Au3 0.00239 0.00297 -0.00215
Au4 -0.00058 0.00102 0.00096
Au5 0.00185 -0.00030 0.00117
Au6 -0.00163 -0.00184 -0.00009

Sm5 moved by 0.01500 0.00019 -0.00016
Br1 -0.00050 0.00011 -0.00001
Br2 -0.00025 0.00021 -0.00062
Br3 0.01471 0.00337 -0.00882
Br4 0.03363 0.00521 0.00969
Br5 0.01504 0.01145 0.00789
Br6 0.00239 -0.00080 0.00115
Br7 0.00152 0.00031 0.00060
Br8 0.03331 -0.01114 0.00976
Br9 -0.00002 0.00021 0.00104
Br10 0.01477 0.00757 -0.00779
Br11 0.01933 -0.00612 -0.00983
Br12 -0.00008 0.00053 0.00218
Br13 0.00358 0.00025 0.00085
Br14 -0.00216 -0.00038 -0.00122
Br15 0.00055 -0.00018 0.00018
Br16 0.00205 0.00041 0.00311
Br17 0.00058 -0.00004 0.00044
Br18 0.00065 -0.00020 0.00061
Br19 0.00241 0.00113 -0.00005
Br20 -0.00259 -0.00030 -0.00176
Br21 0.00066 -0.00047 0.00016
Br22 0.00193 0.00002 0.00193
Sm1 -0.00127 -0.00112 -0.00229
Sm2 -0.00040 -0.00022 -0.00206
Sm3 0.00014 0.00009 -0.00253
Sm4 -0.00228 0.00078 -0.00389
Sm5 -0.11088 0.00078 0.00157
Sm6 -0.01894 -0.00964 0.00293
Sm7 -0.00188 -0.00264 -0.00096
Sm8 -0.01007 -0.00039 0.00322
Au1 0.00278 -0.00476 -0.00207
Au2 -0.00263 0.00173 -0.00034
Au3 0.00423 0.00426 -0.00368
Au4 0.00061 0.00019 -0.00138
Au5 0.00050 0.00180 0.00076
Au6 -0.00144 -0.00201 0.00125

Sm5 moved by -0.01500 -0.00019 0.00016
Br1 -0.00079 -0.00009 -0.00005
Br2 -0.00109 0.00021 0.00020
Br3 -0.01837 -0.00482 0.00908
Br4 -0.03119 -0.00382 -0.01156
Br5 -0.01923 -0.01104 -0.01151
Br6 0.00222 0.00112 0.00273
Br7 0.00165 -0.00073 0.00371
Br8 -0.03501 0.01038 -0.01354
Br9 -0.00119 0.00047 -0.00035
Br10 -0.01375 -0.00867 0.00736
Br11 -0.01895 0.00648 0.00862
Br12 -0.00091 -0.00026 -0.00042
Br13 -0.00483 0.00057 -0.00072
Br14 -0.00215 -0.00031 -0.00143
Br15 0.00014 -0.00019 -0.00024
Br16 0.00308 0.00020 0.00062
Br17 0.00072 0.00002 -0.00039
Br18 0.00067 -0.00023 -0.00017
Br19 -0.00309 -0.00076 0.00006
Br20 -0.00255 -0.00031 -0.00196
Br21 0.00057 -0.00036 -0.00013
Br22 0.00236 0.00067 0.00072
Sm1 0.00166 0.00150 0.00508
Sm2 0.00003 -0.00011 -0.00072
Sm3 0.00046 0.00007 -0.00050
Sm4 0.00170 -0.00098 0.00697
Sm5 0.11260 -0.00053 0.00044
Sm6 0.01754 0.01005 -0.00086
Sm7 0.00322 0.00220 -0.00120
Sm8 0.00851 0.00045 -0.00509
Au1 -0.00179 0.00224 0.00303
Au2 -0.00040 -0.00081 -0.00040
Au3 -0.00032 0.00053 0.00192
Au4 -0.00164 0.00233 0.00024
Au5 0.00255 -0.00273 -0.00006
Au6 -0.00243 -0.00276 0.00053

Sm5 moved by -0.00233 0.01482 0.00009
Br1 -0.00068 -0.00039 0.00012
Br2 -0.00072 0.00056 -0.00003
Br3 -0.00175 0.00045 -0.00008
Br4 -0.00005 0.00186 -0.00058
Br5 0.00994 0.01650 0.00938
Br6 0.00114 0.00003 0.00228
Br7 0.00232 0.00027 0.00408
Br8 -0.02529 0.01464 -0.01212
Br9 -0.00060 0.00025 0.00098
Br10 0.01059 0.01370 -0.00704
Br11 -0.01288 0.00896 0.00585
Br12 -0.00043 0.00013 0.00008
Br13 -0.00165 0.00488 0.00009
Br14 -0.00208 -0.00017 -0.00128
Br15 0.00027 -0.00012 -0.00005
Br16 0.00249 -0.00193 0.00167
Br17 0.00082 0.00002 0.00017
Br18 0.00046 -0.00026 0.00038
Br19 -0.00007 -0.00278 0.00019
Br20 -0.00257 -0.00041 -0.00181
Br21 0.00050 -0.00040 0.00024
Br22 0.00223 0.00227 0.00149
Sm1 -0.00055 0.00051 -0.00483
Sm2 -0.00016 -0.00005 -0.00194
Sm3 0.00046 0.00003 -0.00154
Sm4 0.00084 -0.00070 0.00737
Sm5 0.01962 -0.09957 -0.00587
Sm6 -0.00523 0.03684 0.00291
Sm7 0.00132 0.00528 -0.00113
Sm8 0.00032 -0.00535 -0.00139
Au1 -0.00600 0.00348 0.00465
Au2 0.00266 0.00111 0.00093
Au3 0.00419 0.00389 -0.00498
Au4 -0.00320 -0.00122 0.00333
Au5 0.00565 0.00104 -0.00123
Au6 -0.00190 -0.00333 -0.00028

Sm5 moved by 0.00233 -0.01482 -0.00009
Br1 -0.00062 0.00041 -0.00019
Br2 -0.00062 -0.00014 -0.00041
Br3 -0.00237 -0.00207 0.00084
Br4 0.00413 -0.00026 -0.00034
Br5 -0.01385 -0.01589 -0.01289
Br6 0.00349 0.00026 0.00159
Br7 0.00087 -0.00065 0.00024
Br8 0.02333 -0.01500 0.00818
Br9 -0.00062 0.00046 -0.00028
Br10 -0.00991 -0.01512 0.00683
Br11 0.01322 -0.00867 -0.00710
Br12 -0.00057 0.00013 0.00168
Br13 0.00040 -0.00406 -0.00008
Br14 -0.00222 -0.00052 -0.00137
Br15 0.00043 -0.00026 -0.00001
Br16 0.00264 0.00254 0.00207
Br17 0.00048 -0.00004 -0.00012
Br18 0.00086 -0.00016 0.00006
Br19 -0.00062 0.00316 -0.00016
Br20 -0.00256 -0.00020 -0.00191
Br21 0.00072 -0.00043 -0.00022
Br22 0.00206 -0.00158 0.00115
Sm1 0.00094 -0.00016 0.00763
Sm2 -0.00021 -0.00027 -0.00083
Sm3 0.00014 0.00013 -0.00149
Sm4 -0.00143 0.00054 -0.00430
Sm5 -0.01885 0.09990 0.00649
Sm6 0.00389 -0.03650 -0.00069
Sm7 0.00002 -0.00574 -0.00110
Sm8 -0.00191 0.00539 -0.00042
Au1 0.00718 -0.00617 -0.00387
Au2 -0.00563 -0.00021 -0.00164
Au3 -0.00029 0.00087 0.00320
Au4 0.00211 0.00371 -0.00446
Au5 -0.00268 -0.00199 0.00189
Au6 -0.00199 -0.00142 0.00205

Sm5 moved by -0.00231 -0.00246 0.01462
Br1 -0.00057 0.00004 -0.00220
Br2 0.00111 0.00052 -0.00465
Br3 -0.01923 -0.00599 0.01714
Br4 0.01276 0.00343 0.00918
Br5 -0.00357 0.00012 0.00479
Br6 0.00206 -0.00074 0.00113
Br7 0.00110 0.00074 0.00132
Br8 0.00446 -0.00327 0.00549
Br9 -0.00036 0.00125 -0.00282
Br10 -0.01240 -0.01052 0.01624
Br11 -0.01118 0.00288 0.01219
Br12 0.00008 -0.00057 -0.00219
Br13 0.00408 0.00001 -0.00253
Br14 -0.00235 -0.00019 -0.00250
Br15 0.00084 -0.00021 -0.00259
Br16 0.00332 0.00065 0.00148
Br17 0.00110 -0.00008 -0.00275
Br18 0.00114 0.00004 -0.00254
Br19 -0.00128 0.00049 0.00101
Br20 -0.00269 -0.00049 -0.00313
Br21 0.00120 -0.00019 -0.00250
Br22 0.00273 0.00043 0.00049
Sm1 -0.00316 -0.00640 0.00847
Sm2 -0.00148 -0.00049 0.00595
Sm3 -0.00036 -0.00001 0.00506
Sm4 -0.00546 0.00504 0.00736
Sm5 0.01764 0.01070 -0.06946
Sm6 0.00433 -0.00402 -0.01824
Sm7 0.00146 -0.00095 0.00312
Sm8 0.00485 0.00106 0.01610
Au1 -0.00175 0.00388 0.00355
Au2 -0.00185 -0.00188 0.00002
Au3 0.00168 0.00276 -0.00460
Au4 -0.00012 0.00133 -0.00085
Au5 0.00266 0.00162 0.00131
Au6 -0.00077 -0.00103 0.00216

Sm5 moved by 0.00231 0.00246 -0.01462
Br1 -0.00073 -0.00002 0.00215
Br2 -0.00243 -0.00010 0.00421
Br3 0.01627 0.00470 -0.01765
Br4 -0.00897 -0.00189 -0.01003
Br5 -0.00109 -0.00045 -0.00872
Br6 0.00255 0.00105 0.00276
Br7 0.00208 -0.00116 0.00296
Br8 -0.00765 0.00367 -0.00985
Br9 -0.00085 -0.00056 0.00352
Br10 0.01311 0.00903 -0.01654
Br11 0.01183 -0.00279 -0.01376
Br12 -0.00107 0.00084 0.00395
Br13 -0.00521 0.00080 0.00311
Br14 -0.00196 -0.00050 -0.00015
Br15 -0.00014 -0.00017 0.00253
Br16 0.00182 -0.00004 0.00228
Br17 0.00020 0.00006 0.00281
Br18 0.00018 -0.00046 0.00299
Br19 0.00058 -0.00010 -0.00094
Br20 -0.00244 -0.00012 -0.00059
Br21 0.00003 -0.00064 0.00253
Br22 0.00159 0.00026 0.00217
Sm1 0.00350 0.00665 -0.00568
Sm2 0.00111 0.00016 -0.00873
Sm3 0.00097 0.00016 -0.00810
Sm4 0.00479 -0.00513 -0.00434
Sm5 -0.01595 -0.01035 0.07196
Sm6 -0.00561 0.00444 0.02046
Sm7 -0.00013 0.00051 -0.00529
Sm8 -0.00657 -0.00101 -0.01830
Au1 0.00280 -0.00647 -0.00259
Au2 -0.00116 0.00278 -0.00074
Au3 0.00222 0.00199 0.00292
Au4 -0.00087 0.00114 -0.00031
Au5 0.00034 -0.00252 -0.00062
Au6 -0.00313 -0.00374 -0.00040

Sm6 moved by 0.01500 0.00019 -0.00016
Br1 -0.00010 0.00010 -0.00078
Br2 -0.00056 0.00026 -0.00019
Br3 0.00060 -0.00125 0.00057
Br4 0.00425 0.00108 -0.00061
Br5 0.02009 -0.01311 0.00844
Br6 0.00116 0.00026 0.00089
Br7 0.00125 -0.00042 0.00075
Br8 0.02139 0.01883 0.00593
Br9 -0.00003 0.00050 0.00259
Br10 0.02415 -0.01489 -0.01188
Br11 0.01294 0.01341 -0.00864
Br12 -0.00043 0.00031 0.00164
Br13 0.00156 0.00098 0.00039
Br14 -0.00220 -0.00034 -0.00124
Br15 0.00042 -0.00020 -0.00001
Br16 0.00262 0.00002 0.00240
Br17 0.00067 0.00000 0.00034
Br18 0.00063 -0.00023 0.00051
Br19 0.00523 0.00021 0.00383
Br20 -0.00258 -0.00031 -0.00181
Br21 0.00075 -0.00032 0.00012
Br22 0.00190 0.00049 0.00238
Sm1 -0.00220 0.00130 -0.00346
Sm2 -0.00038 -0.00009 -0.00227
Sm3 -0.00003 -0.00001 -0.00183
Sm4 -0.00193 -0.00174 -0.00177
Sm5 -0.01750 -0.00708 0.00208
Sm6 -0.09233 0.00315 -0.00104
Sm7 -0.00445 0.00002 0.00095
Sm8 -0.00337 0.00034 -0.00053
Au1 0.00050 0.00287 -0.00427
Au2 0.00497 -0.00523 -0.01142
Au3 0.00259 0.00276 -0.00570
Au4 0.00550 0.01099 0.00981
Au5 0.01440 -0.01081 0.01197
Au6 0.00052 -0.00187 0.00184

Sm6 moved by -0.01500 -0.00019 0.00016
Br1 -0.00121 -0.00008 0.00074
Br2 -0.00076 0.00016 -0.00026
Br3 -0.00459 -0.00032 0.00028
Br4 -0.00026 0.00055 -0.00019
Br5 -0.02373 0.01182 -0.01200
Br6 0.00343 0.00002 0.00302
Br7 0.00191 0.00001 0.00352
Br8 -0.02420 -0.01760 -0.01012
Br9 -0.00119 0.00019 -0.00191
Br10 -0.02379 0.01513 0.01168
Br11 -0.01205 -0.01413 0.00705
Br12 -0.00056 -0.00004 0.00011
Br13 -0.00279 -0.00015 -0.00046
Br14 -0.00210 -0.00035 -0.00142
Br15 0.00027 -0.00018 -0.00006
Br16 0.00250 0.00060 0.00131
Br17 0.00062 -0.00002 -0.00029
Br18 0.00069 -0.00020 -0.00007
Br19 -0.00597 0.00016 -0.00374
Br20 -0.00256 -0.00031 -0.00192
Br21 0.00047 -0.00051 -0.00010
Br22 0.00240 0.00020 0.00028
Sm1 0.00261 -0.00100 0.00627
Sm2 0.00001 -0.00024 -0.00049
Sm3 0.00064 0.00017 -0.00120
Sm4 0.00135 0.00161 0.00482
Sm5 0.01906 0.00703 -0.00028
Sm6 0.09103 -0.00315 0.00317
Sm7 0.00583 -0.00047 -0.00314
Sm8 0.00179 -0.00029 -0.00134
Au1 0.00039 -0.00534 0.00531
Au2 -0.00800 0.00604 0.01044
Au3 0.00136 0.00207 0.00395
Au4 -0.00646 -0.00873 -0.01112
Au5 -0.01170 0.01023 -0.01177
Au6 -0.00443 -0.00289 -0.00007

Sm6 moved by -0.00233 0.01482 0.00009
Br1 -0.00060 0.00030 -0.00019
Br2 -0.00057 -0.00015 -0.00042
Br3 -0.00215 0.00117 0.00053
Br4 0.00198 0.00280 -0.00001
Br5 -0.01565 0.01307 -0.01048
Br6 0.00325 -0.00012 0.00275
Br7 0.00082 -0.00073 -0.00049
Br8 0.01782 0.02125 0.00663
Br9 -0.00087 0.00025 -0.00093
Br10 -0.01868 0.01586 0.00953
Br11 0.01176 0.01791 -0.00926
Br12 -0.00057 0.00034 0.00247
Br13 0.00001 -0.00228 -0.00029
Br14 -0.00221 -0.00062 -0.00139
Br15 0.00041 -0.00013 -0.00002
Br16 0.00265 0.00226 0.00194
Br17 0.00048 -0.00001 -0.00010
Br18 0.00087 -0.00021 0.00010
Br19 -0.00116 0.00587 -0.00036
Br20 -0.00256 -0.00014 -0.00188
Br21 0.00065 -0.00058 -0.00018
Br22 0.00210 -0.00175 0.00128
Sm1 0.00098 -0.00043 0.00776
Sm2 -0.00020 -0.00035 -0.00061
Sm3 0.00012 0.00013 -0.00175
Sm4 -0.00153 -0.00005 -0.00458
Sm5 -0.00655 0.03625 0.00059
Sm6 0.01833 -0.12806 -0.00279
Sm7 0.00182 -0.00726 -0.00092
Sm8 -0.00286 0.00511 -0.00124
Au1 0.00790 0.00590 -0.01136
Au2 -0.01145 0.00278 0.01027
Au3 -0.00041 0.00157 0.00368
Au4 0.01116 0.00932 0.00677
Au5 -0.01195 0.00223 -0.00669
Au6 -0.00315 -0.00150 0.00163

Sm6 moved by 0.00233 -0.01482 -0.00009
Br1 -0.00072 -0.00029 0.00015
Br2 -0.00074 0.00058 -0.00004
Br3 -0.00182 -0.00271 0.00032
Br4 0.00201 -0.00120 -0.00077
Br5 0.01195 -0.01403 0.00681
Br6 0.00136 0.00042 0.00112
Br7 0.00234 0.00033 0.00476
Br8 -0.02009 -0.01974 -0.01073
Br9 -0.00035 0.00044 0.00159
Br10 0.01890 -0.01583 -0.00973
Br11 -0.01142 -0.01914 0.00798
Br12 -0.00043 -0.00008 -0.00071
Br13 -0.00123 0.00311 0.00024
Br14 -0.00209 -0.00007 -0.00127
Br15 0.00028 -0.00025 -0.00004
Br16 0.00247 -0.00165 0.00175
Br17 0.00082 -0.00001 0.00015
Br18 0.00045 -0.00021 0.00034
Br19 0.00042 -0.00548 0.00045
Br20 -0.00258 -0.00047 -0.00184
Br21 0.00057 -0.00026 0.00020
Br22 0.00220 0.00244 0.00138
Sm1 -0.00056 0.00071 -0.00493
Sm2 -0.00017 0.00002 -0.00215
Sm3 0.00049 0.00002 -0.00129
Sm4 0.00095 -0.00005 0.00767
Sm5 0.00813 -0.03623 0.00111
Sm6 -0.01955 0.12815 0.00481
Sm7 -0.00047 0.00680 -0.00129
Sm8 0.00127 -0.00505 -0.00061
Au1 -0.00683 -0.00820 0.01205
Au2 0.00848 -0.00186 -0.01118
Au3 0.00430 0.00318 -0.00551
Au4 -0.01229 -0.00702 -0.00812
Au5 0.01476 -0.00312 0.00718
Au6 -0.00079 -0.00324 0.00014

Sm6 moved by -0.00231 -0.00246 0.01462
Br1 0.00120 0.00029 -0.00465
Br2 -0.00059 0.00030 -0.00270
Br3 -0.00276 -0.00044 0.00340
Br4 0.00170 -0.00033 0.00299
Br5 -0.00199 -0.00382 0.00628
Br6 0.00366 0.00115 0.00083
Br7 0.00148 -0.00024 0.00264
Br8 -0.00359 -0.00439 0.00244
Br9 -0.00044 -0.00004 -0.00325
Br10 -0.01070 0.00487 0.01428
Br11 -0.01173 -0.01398 0.01541
Br12 0.00011 0.00042 -0.00300
Br13 -0.00137 0.00040 0.00103
Br14 -0.00220 -0.00055 -0.00269
Br15 0.00092 -0.00011 -0.00268
Br16 0.00341 0.00037 0.00093
Br17 0.00116 0.00029 -0.00299
Br18 0.00116 -0.00030 -0.00283
Br19 0.00821 0.00084 0.01826
Br20 -0.00279 -0.00013 -0.00318
Br21 0.00121 -0.00027 -0.00266
Br22 0.00289 0.00077 0.00154
Sm1 -0.00683 0.00734 0.00753
Sm2 -0.00097 -0.00036 0.00595
Sm3 -0.00106 -0.00010 0.00680
Sm4 -0.00439 -0.00889 0.00917
Sm5 0.00695 -0.00255 -0.01792
Sm6 0.00955 0.01724 -0.12174
Sm7 0.00347 0.00133 0.00742
Sm8 0.00015 -0.00087 0.00327
Au1 -0.00669 -0.01791 0.01630
Au2 -0.01592 0.01309 0.02309
Au3 0.00369 0.00457 -0.00531
Au4 0.00974 0.01408 0.01314
Au5 0.01650 -0.00903 0.01125
Au6 -0.00314 -0.00302 0.00164

Sm6 moved by 0.00231 0.00246 -0.01462
Br1 -0.00250 -0.00028 0.00458
Br2 -0.00073 0.00013 0.00224
Br3 -0.00121 -0.00109 -0.00256
Br4 0.00229 0.00195 -0.00376
Br5 -0.00261 0.00353 -0.01022
Br6 0.00093 -0.00085 0.00303
Br7 0.00167 -0.00018 0.00159
Br8 0.00037 0.00480 -0.00677
Br9 -0.00078 0.00072 0.00388
Br10 0.01168 -0.00531 -0.01494
Br11 0.01234 0.01303 -0.01698
Br12 -0.00111 -0.00015 0.00473
Br13 0.00015 0.00044 -0.00104
Br14 -0.00210 -0.00014 0.00002
Br15 -0.00023 -0.00027 0.00260
Br16 0.00174 0.00024 0.00278
Br17 0.00014 -0.00031 0.00303
Br18 0.00016 -0.00012 0.00326
Br19 -0.00856 -0.00041 -0.01656
Br20 -0.00234 -0.00048 -0.00055
Br21 0.00002 -0.00056 0.00268
Br22 0.00142 -0.00007 0.00114
Sm1 0.00712 -0.00692 -0.00473
Sm2 0.00059 0.00003 -0.00868
Sm3 0.00166 0.00025 -0.00980
Sm4 0.00374 0.00863 -0.00607
Sm5 -0.00527 0.00249 0.01984
Sm6 -0.01056 -0.01651 0.12495
Sm7 -0.00216 -0.00180 -0.00968
Sm8 -0.00176 0.00093 -0.00513
Au1 0.00786 0.01632 -0.01615
Au2 0.01357 -0.01279 -0.02498
Au3 0.00024 0.00018 0.00361
Au4 -0.01099 -0.01206 -0.01457
Au5 -0.01400 0.00838 -0.01088
Au6 -0.00080 -0.00174 0.00010

Au1 moved by 0.01500 0.00019 -0.00016
Br1 -0.00064 -0.00001 -0.00003
Br2 -0.00065 0.00024 -0.00027
Br3 -0.00261 0.00364 0.00017
Br4 0.00454 -0.00016 -0.00086
Br5 -0.00149 0.00060 -0.00241
Br6 0.00491 -0.00042 -0.00007
Br7 0.00164 -0.00058 0.00180
Br8 0.00311 0.00286 0.00599
Br9 -0.00027 0.00051 0.00074
Br10 0.00058 -0.00049 -0.00067
Br11 0.00008 -0.00040 -0.00108
Br12 -0.00130 0.00065 -0.00252
Br13 -0.00050 0.00043 -0.00030
Br14 -0.00214 -0.00008 -0.00143
Br15 0.00032 -0.00045 0.00021
Br16 0.00256 0.00028 0.00187
Br17 0.00065 -0.00008 0.00002
Br18 0.00063 -0.00016 0.00023
Br19 -0.00033 0.00031 0.00010
Br20 -0.00250 -0.00046 -0.00184
Br21 0.00049 -0.00021 0.00019
Br22 0.00219 0.00042 0.00136
Sm1 0.00010 0.00009 0.00138
Sm2 -0.00010 -0.00015 -0.00173
Sm3 0.00051 0.00023 -0.00080
Sm4 -0.00039 0.00000 0.00163
Sm5 0.00306 -0.00620 -0.00198
Sm6 -0.00068 0.00786 -0.00542
Sm7 0.00660 0.01238 0.01249
Sm8 0.00030 -0.00252 -0.00082
Au1 -0.15631 -0.02940 0.02381
Au2 -0.00538 -0.01367 0.00071
Au3 0.00309 -0.00117 -0.00034
Au4 0.00023 0.00448 -0.00095
Au5 0.09214 0.03130 -0.01247
Au6 0.04755 -0.00967 -0.01669

Au1 moved by -0.01500 -0.00019 0.00016
Br1 -0.00066 0.00003 -0.00003
Br2 -0.00067 0.00019 -0.00017
Br3 -0.00154 -0.00545 0.00071
Br4 -0.00061 0.00194 0.00007
Br5 -0.00318 -0.00092 -0.00145
Br6 -0.00024 0.00073 0.00388
Br7 0.00155 0.00020 0.00249
Br8 -0.00636 -0.00243 -0.01019
Br9 -0.00094 0.00020 -0.00004
Br10 0.00064 -0.00020 0.00001
Br11 0.00094 0.00013 -0.00066
Br12 0.00029 -0.00041 0.00435
Br13 -0.00073 0.00040 0.00028
Br14 -0.00216 -0.00062 -0.00123
Br15 0.00037 0.00007 -0.00025
Br16 0.00258 0.00033 0.00185
Br17 0.00065 0.00006 0.00004
Br18 0.00069 -0.00027 0.00022
Br19 -0.00036 0.00007 -0.00005
Br20 -0.00263 -0.00015 -0.00188
Br21 0.00074 -0.00061 -0.00016
Br22 0.00211 0.00027 0.00129
Sm1 0.00027 0.00025 0.00139
Sm2 -0.00028 -0.00018 -0.00105
Sm3 0.00009 -0.00008 -0.00225
Sm4 -0.00022 -0.00016 0.00140
Sm5 -0.00157 0.00633 0.00400
Sm6 -0.00066 -0.00755 0.00771
Sm7 -0.00535 -0.01313 -0.01500
Sm8 -0.00201 0.00264 -0.00109
Au1 0.16059 0.03063 -0.02247
Au2 0.00215 0.01472 -0.00139
Au3 0.00083 0.00585 -0.00142
Au4 -0.00122 -0.00206 -0.00011
Au5 -0.09503 -0.03441 0.01424
Au6 -0.04806 0.00358 0.01699

Au1 moved by -0.00233 0.01482 0.00009
Br1 -0.00059 0.00002 -0.00019
Br2 -0.00067 0.00021 -0.00029
Br3 0.01475 0.02258 -0.00449
Br4 -0.00024 0.00176 0.00010
Br5 -0.00163 -0.00039 -0.00217
Br6 0.00306 0.00126 0.00160
Br7 0.00144 0.00093 0.00223
Br8 0.00036 -0.00064 0.00113
Br9 -0.00066 0.00036 0.00027
Br10 0.00072 -0.00072 -0.00087
Br11 0.00025 0.00112 -0.00083
Br12 0.00019 -0.00004 -0.00378
Br13 -0.00063 0.00039 0.00003
Br14 -0.00212 -0.00024 -0.00141
Br15 0.00026 -0.00035 0.00076
Br16 0.00256 0.00034 0.00187
Br17 0.00058 -0.00007 0.00004
Br18 0.00067 -0.00017 0.00012
Br19 -0.00029 0.00009 -0.00042
Br20 -0.00259 -0.00039 -0.00188
Br21 0.00069 -0.00029 -0.00005
Br22 0.00217 0.00036 0.00127
Sm1 0.00013 0.00027 0.00167
Sm2 -0.00002 -0.00039 -0.00135
Sm3 0.00046 0.00038 -0.00112
Sm4 -0.00031 -0.00020 0.00166
Sm5 -0.00312 0.00533 0.00701
Sm6 0.00304 0.00659 -0.01305
Sm7 0.00942 0.00732 0.01309
Sm8 -0.00206 -0.00216 -0.00149
Au1 -0.00435 -0.08908 -0.00606
Au2 -0.01327 0.04517 0.00125
Au3 0.00091 0.00373 -0.00232
Au4 0.00256 0.00466 -0.00021
Au5 0.01651 -0.00480 -0.00214
Au6 -0.02818 -0.00294 0.01000

Au1 moved by 0.00233 -0.01482 -0.00009
Br1 -0.00071 0.00000 0.00013
Br2 -0.00065 0.00022 -0.00015
Br3 -0.01811 -0.02259 0.00506
Br4 0.00419 -0.00021 -0.00091
Br5 -0.00299 0.00007 -0.00171
Br6 0.00151 -0.00098 0.00233
Br7 0.00172 -0.00131 0.00206
Br8 -0.00356 0.00093 -0.00546
Br9 -0.00056 0.00033 0.00041
Br10 0.00050 0.00003 0.00016
Br11 0.00074 -0.00138 -0.00091
Br12 -0.00117 0.00025 0.00562
Br13 -0.00059 0.00044 -0.00005
Br14 -0.00218 -0.00046 -0.00124
Br15 0.00044 -0.00003 -0.00083
Br16 0.00258 0.00027 0.00185
Br17 0.00071 0.00005 0.00002
Br18 0.00065 -0.00026 0.00033
Br19 -0.00040 0.00029 0.00049
Br20 -0.00255 -0.00022 -0.00184
Br21 0.00053 -0.00055 0.00008
Br22 0.00214 0.00033 0.00139
Sm1 0.00025 0.00006 0.00110
Sm2 -0.00036 0.00007 -0.00143
Sm3 0.00014 -0.00023 -0.00195
Sm4 -0.00029 0.00005 0.00136
Sm5 0.00454 -0.00518 -0.00481
Sm6 -0.00454 -0.00641 0.01574
Sm7 -0.00843 -0.00805 -0.01567
Sm8 0.00038 0.00226 -0.00043
Au1 0.00326 0.08843 0.00755
Au2 0.01121 -0.04718 -0.00216
Au3 0.00302 0.00103 0.00056
Au4 -0.00359 -0.00228 -0.00086
Au5 -0.01295 0.00415 0.00276
Au6 0.02513 -0.00192 -0.00861

Au1 moved by -0.00231 -0.00246 0.01462
Br1 -0.00075 -0.00001 0.00037
Br2 -0.00072 0.00021 0.00008
Br3 -0.00635 -0.00837 -0.00264
Br4 0.00197 -0.00007 -0.00217
Br5 -0.00109 0.00043 -0.00246
Br6 0.00137 -0.00004 0.00319
Br7 0.00296 0.00123 0.00132
Br8 0.00738 0.00340 0.00484
Br9 -0.00141 0.00049 0.00007
Br10 0.00006 -0.00023 0.00126
Br11 -0.00114 -0.00118 0.00021
Br12 -0.00155 -0.00275 0.01062
Br13 -0.00029 0.00013 0.00028
Br14 -0.00216 -0.00046 -0.00123
Br15 0.00003 -0.00051 0.00077
Br16 0.00258 0.00033 0.00215
Br17 0.00052 0.00004 0.00048
Br18 0.00063 -0.00027 0.00057
Br19 -0.00013 0.00072 0.00091
Br20 -0.00254 -0.00021 -0.00176
Br21 0.00048 -0.00036 0.00008
Br22 0.00188 0.00024 0.00149
Sm1 0.00032 -0.00014 0.00036
Sm2 0.00002 -0.00033 -0.00187
Sm3 0.00043 0.00019 -0.00198
Sm4 -0.00028 0.00027 0.00002
Sm5 -0.00152 0.00412 0.00390
Sm6 -0.00575 -0.01490 0.01850
Sm7 0.00826 0.00489 0.01090
Sm8 -0.00166 0.00458 -0.00070
Au1 0.05164 0.01616 -0.04805
Au2 0.00086 -0.00090 -0.00602
Au3 0.00165 0.00241 -0.00124
Au4 -0.00152 0.00034 -0.00125
Au5 -0.03299 -0.01161 0.00156
Au6 -0.02120 0.00219 0.00746

Au1 moved by 0.00231 0.00246 -0.01462
Br1 -0.00055 0.00003 -0.00042
Br2 -0.00060 0.00022 -0.00052
Br3 0.00229 0.00682 0.00354
Br4 0.00207 0.00168 0.00135
Br5 -0.00349 -0.00074 -0.00142
Br6 0.00325 0.00038 0.00067
Br7 0.00019 -0.00166 0.00300
Br8 -0.01027 -0.00287 -0.00882
Br9 0.00019 0.00020 0.00061
Br10 0.00114 -0.00045 -0.00192
Br11 0.00209 0.00088 -0.00196
Br12 0.00059 0.00311 -0.00913
Br13 -0.00093 0.00070 -0.00031
Br14 -0.00215 -0.00024 -0.00142
Br15 0.00066 0.00014 -0.00084
Br16 0.00256 0.00028 0.00157
Br17 0.00078 -0.00006 -0.00043
Br18 0.00070 -0.00015 -0.00012
Br19 -0.00056 -0.00033 -0.00084
Br20 -0.00260 -0.00040 -0.00196
Br21 0.00076 -0.00048 -0.00005
Br22 0.00242 0.00045 0.00117
Sm1 0.00005 0.00046 0.00241
Sm2 -0.00040 0.00000 -0.00090
Sm3 0.00017 -0.00004 -0.00110
Sm4 -0.00032 -0.00042 0.00301
Sm5 0.00305 -0.00399 -0.00186
Sm6 0.00422 0.01460 -0.01547
Sm7 -0.00718 -0.00572 -0.01337
Sm8 0.00002 -0.00447 -0.00126
Au1 -0.05055 -0.01773 0.04883
Au2 -0.00391 0.00203 0.00529
Au3 0.00223 0.00236 -0.00053
Au4 0.00058 0.00213 0.00015
Au5 0.03559 0.01063 -0.00128
Au6 0.01790 -0.00736 -0.00568

Au2 moved by 0.01500 0.00019 -0.00016
Br1 -0.00065 0.00003 0.00001
Br2 -0.00064 0.00020 -0.00018
Br3 0.00030 -0.00407 -0.00119
Br4 0.00152 -0.00215 -0.00061
Br5 -0.00165 -0.00306 0.00536
Br6 0.00118 0.00006 0.00291
Br7 0.00120 0.00025 0.00211
Br8 -0.00107 0.00018 -0.00266
Br9 -0.00160 0.00020 -0.00288
Br10 0.00054 -0.00053 -0.00080
Br11 0.00056 -0.00010 -0.00035
Br12 -0.00013 -0.00013 0.00111
Br13 -0.00063 0.00024 0.00003
Br14 -0.00210 -0.00057 -0.00143
Br15 0.00004 0.00006 0.00055
Br16 0.00261 0.00039 0.00190
Br17 0.00057 0.00004 0.00015
Br18 0.00065 -0.00027 0.00028
Br19 -0.00051 0.00028 -0.00034
Br20 -0.00255 -0.00018 -0.00185
Br21 0.00057 -0.00065 0.00013
Br22 0.00216 0.00022 0.00136
Sm1 0.00019 0.00021 0.00155
Sm2 0.00020 -0.00038 -0.00100
Sm3 0.00048 0.00026 -0.00194
Sm4 -0.00036 -0.00014 0.00116
Sm5 -0.00037 0.00398 0.00106
Sm6 0.00575 -0.00874 -0.01441
Sm7 0.01353 -0.01150 0.01416
Sm8 -0.00188 0.00410 0.00078
Au1 -0.00318 -0.01362 0.00033
Au2 -0.17335 -0.03764 0.02360
Au3 0.02503 0.00270 0.01100
Au4 0.09010 0.02983 -0.01559
Au5 0.00579 -0.00328 0.00034
Au6 0.03768 0.04378 -0.02466

Au2 moved by -0.01500 -0.00019 0.00016
Br1 -0.00064 -0.00001 -0.00007
Br2 -0.00068 0.00023 -0.00027
Br3 -0.00443 0.00239 0.00204
Br4 0.00244 0.00357 -0.00020
Br5 -0.00315 0.00270 -0.00917
Br6 0.00345 0.00026 0.00097
Br7 0.00194 -0.00067 0.00213
Br8 -0.00210 0.00021 -0.00165
Br9 0.00035 0.00052 0.00364
Br10 0.00070 -0.00019 0.00011
Br11 0.00043 -0.00016 -0.00141
Br12 -0.00086 0.00040 0.00065
Br13 -0.00059 0.00059 -0.00005
Br14 -0.00221 -0.00013 -0.00122
Br15 0.00065 -0.00044 -0.00062
Br16 0.00253 0.00022 0.00182
Br17 0.00073 -0.00006 -0.00010
Br18 0.00067 -0.00016 0.00016
Br19 -0.00019 0.00011 0.00039
Br20 -0.00259 -0.00043 -0.00187
Br21 0.00065 -0.00019 -0.00011
Br22 0.00215 0.00047 0.00130
Sm1 0.00018 0.00013 0.00123
Sm2 -0.00059 0.00005 -0.00177
Sm3 0.00012 -0.00011 -0.00109
Sm4 -0.00025 -0.00001 0.00188
Sm5 0.00192 -0.00404 0.00085
Sm6 -0.00721 0.00936 0.01702
Sm7 -0.01266 0.01139 -0.01695
Sm8 0.00019 -0.00405 -0.00267
Au1 0.00442 0.01117 0.00072
Au2 0.17452 0.03802 -0.02532
Au3 -0.01948 0.00225 -0.01189
Au4 -0.09711 -0.02964 0.01560
Au5 -0.00290 0.00247 0.00039
Au6 -0.04039 -0.04623 0.02553

Au2 moved by -0.00233 0.01482 0.00009
Br1 -0.00068 0.00000 0.00008
Br2 -0.00070 0.00021 -0.00012
Br3 -0.01621 0.01245 0.00362
Br4 0.00166 0.00222 -0.00064
Br5 -0.00425 0.00129 -0.00664
Br6 -0.00009 -0.00037 0.00404
Br7 0.00167 -0.00020 0.00221
Br8 -0.00174 -0.00007 -0.00176
Br9 -0.00082 0.00078 0.00548
Br10 0.00046 -0.00039 -0.00016
Br11 0.00013 0.00011 -0.00113
Br12 -0.00100 0.00005 0.00051
Br13 -0.00064 0.00048 0.00012
Br14 -0.00220 -0.00024 -0.00125
Br15 0.00038 -0.00021 -0.00056
Br16 0.00257 0.00031 0.00191
Br17 0.00070 -0.00004 0.00003
Br18 0.00064 -0.00018 0.00030
Br19 -0.00032 0.00014 0.00056
Br20 -0.00252 -0.00033 -0.00190
Br21 0.00051 -0.00047 0.00005
Br22 0.00215 0.00037 0.00136
Sm1 0.00031 0.00008 0.00115
Sm2 -0.00028 0.00012 -0.00152
Sm3 0.00028 -0.00013 -0.00149
Sm4 -0.00027 0.00007 0.00145
Sm5 0.00219 0.00022 -0.00110
Sm6 -0.00728 0.00307 0.01630
Sm7 -0.01201 0.00262 -0.01393
Sm8 0.00159 0.00121 0.00154
Au1 -0.01388 0.04611 0.00422
Au2 -0.01079 -0.10409 0.00760
Au3 0.00413 -0.00005 0.00463
Au4 0.01749 -0.00262 -0.00423
Au5 -0.00207 0.00156 0.00083
Au6 0.04090 0.03592 -0.02156

Au2 moved by 0.00233 -0.01482 -0.00009
Br1 -0.00061 0.00002 -0.00015
Br2 -0.00062 0.00022 -0.00033
Br3 0.01276 -0.01490 -0.00289
Br4 0.00233 -0.00056 -0.00017
Br5 -0.00037 -0.00156 0.00284
Br6 0.00475 0.00062 -0.00016
Br7 0.00151 -0.00021 0.00211
Br8 -0.00144 0.00048 -0.00251
Br9 -0.00042 -0.00003 -0.00482
Br10 0.00077 -0.00032 -0.00053
Br11 0.00085 -0.00035 -0.00065
Br12 0.00000 0.00023 0.00124
Br13 -0.00059 0.00036 -0.00015
Br14 -0.00211 -0.00045 -0.00140
Br15 0.00032 -0.00017 0.00050
Br16 0.00257 0.00030 0.00181
Br17 0.00060 0.00003 0.00002
Br18 0.00068 -0.00025 0.00014
Br19 -0.00037 0.00023 -0.00050
Br20 -0.00262 -0.00028 -0.00183
Br21 0.00072 -0.00036 -0.00003
Br22 0.00216 0.00033 0.00129
Sm1 0.00007 0.00025 0.00164
Sm2 -0.00010 -0.00045 -0.00123
Sm3 0.00032 0.00029 -0.00154
Sm4 -0.00034 -0.00022 0.00160
Sm5 -0.00062 -0.00027 0.00299
Sm6 0.00576 -0.00260 -0.01382
Sm7 0.01303 -0.00305 0.01146
Sm8 -0.00323 -0.00122 -0.00347
Au1 0.01409 -0.04566 -0.00299
Au2 0.00671 0.10111 -0.00765
Au3 -0.00036 0.00482 -0.00643
Au4 -0.01814 0.00535 0.00306
Au5 0.00500 -0.00244 -0.00008
Au6 -0.04305 -0.03927 0.02262

Au2 moved by -0.00231 -0.00246 0.01462
Br1 -0.00078 -0.00002 0.00033
Br2 -0.00069 0.00021 0.00005
Br3 -0.00044 -0.00311 -0.00207
Br4 0.00197 0.00257 -0.00106
Br5 0.00155 -0.00357 0.00613
Br6 0.00220 -0.00256 0.00122
Br7 0.00236 0.00004 0.00291
Br8 -0.00197 0.00155 -0.00202
Br9 -0.00295 0.00386 0.01085
Br10 -0.00094 0.00123 -0.00017
Br11 0.00059 -0.00091 -0.00072
Br12 -0.00074 -0.00016 0.00102
Br13 -0.00059 0.00063 0.00007
Br14 -0.00210 -0.00038 -0.00127
Br15 -0.00012 0.00016 0.00072
Br16 0.00248 0.00023 0.00196
Br17 0.00054 -0.00008 0.00044
Br18 0.00060 -0.00020 0.00052
Br19 -0.00012 -0.00010 0.00119
Br20 -0.00254 -0.00027 -0.00183
Br21 0.00038 -0.00078 0.00014
Br22 0.00215 0.00040 0.00149
Sm1 0.00041 -0.00001 0.00046
Sm2 0.00003 -0.00023 -0.00094
Sm3 0.00050 0.00025 -0.00224
Sm4 -0.00007 0.00013 0.00086
Sm5 0.00079 0.00047 0.00186
Sm6 -0.01155 0.01043 0.02579
Sm7 0.01190 -0.00359 0.01012
Sm8 -0.00060 -0.00242 -0.00090
Au1 0.00442 -0.00473 -0.00521
Au2 0.05434 0.03473 -0.06196
Au3 0.00244 0.00407 -0.00474
Au4 -0.03334 -0.00794 0.00130
Au5 0.00128 0.00019 -0.00059
Au6 -0.03139 -0.03009 0.01626

Au2 moved by 0.00231 0.00246 -0.01462
Br1 -0.00052 0.00004 -0.00038
Br2 -0.00063 0.00021 -0.00050
Br3 -0.00360 0.00162 0.00284
Br4 0.00204 -0.00102 0.00022
Br5 -0.00604 0.00318 -0.00982
Br6 0.00248 0.00293 0.00263
Br7 0.00081 -0.00046 0.00140
Br8 -0.00120 -0.00111 -0.00228
Br9 0.00180 -0.00330 -0.01051
Br10 0.00211 -0.00189 -0.00053
Br11 0.00040 0.00063 -0.00104
Br12 -0.00025 0.00043 0.00072
Br13 -0.00063 0.00021 -0.00010
Br14 -0.00221 -0.00031 -0.00138
Br15 0.00081 -0.00054 -0.00078
Br16 0.00266 0.00038 0.00176
Br17 0.00076 0.00006 -0.00038
Br18 0.00072 -0.00023 -0.00007
Br19 -0.00057 0.00047 -0.00110
Br20 -0.00259 -0.00034 -0.00189
Br21 0.00085 -0.00004 -0.00012
Br22 0.00216 0.00029 0.00117
Sm1 -0.00003 0.00033 0.00230
Sm2 -0.00041 -0.00009 -0.00189
Sm3 0.00010 -0.00010 -0.00080
Sm4 -0.00054 -0.00028 0.00218
Sm5 0.00080 -0.00054 0.00003
Sm6 0.00966 -0.00944 -0.02258
Sm7 -0.01099 0.00336 -0.01257
Sm8 -0.00103 0.00239 -0.00102
Au1 -0.00340 0.00211 0.00629
Au2 -0.05707 -0.03535 0.06118
Au3 0.00142 0.00078 0.00292
Au4 0.03193 0.01031 -0.00273
Au5 0.00176 -0.00109 0.00127
Au6 0.02844 0.02641 -0.01445

Au3 moved by 0.01500 0.00019 -0.00016
Br1 -0.00066 0.00001 0.00018
Br2 -0.00074 0.00021 0.00004
Br3 -0.00067 0.00252 0.00125
Br4 0.00153 -0.00032 -0.00038
Br5 0.00422 0.01001 -0.02058
Br6 0.00350 -0.00119 0.00248
Br7 0.00125 0.00029 0.00147
Br8 -0.00182 -0.00032 -0.00253
Br9 -0.00074 0.00044 -0.00008
Br10 0.00070 0.00061 0.00068
Br11 0.00138 -0.00172 0.00168
Br12 -0.00033 -0.00026 0.00109
Br13 -0.00125 -0.00034 0.00052
Br14 -0.00214 -0.00038 -0.00126
Br15 0.00031 -0.00019 0.00031
Br16 0.00266 0.00035 0.00181
Br17 0.00060 -0.00001 0.00024
Br18 0.00063 -0.00023 0.00043
Br19 -0.00071 0.00036 0.00000
Br20 -0.00258 -0.00028 -0.00182
Br21 0.00047 -0.00053 0.00016
Br22 0.00209 0.00031 0.00134
Sm1 0.00052 0.00034 0.00134
Sm2 -0.00002 -0.00016 -0.00172
Sm3 0.00042 0.00010 -0.00197
Sm4 0.00000 -0.00019 0.00122
Sm5 0.00312 0.00267 0.00151
Sm6 0.00007 -0.00214 0.00264
Sm7 0.00314 -0.00103 -0.00205
Sm8 -0.00028 0.00016 0.00039
Au1 0.00159 -0.00206 0.00028
Au2 0.01975 0.00595 0.00428
Au3 -0.11567 -0.03144 0.03033
Au4 0.04921 -0.01893 -0.01707
Au5 0.04123 0.05020 -0.01688
Au6 -0.01078 -0.01281 0.01069

Au3 moved by -0.01500 -0.00019 0.00016
Br1 -0.00063 0.00001 -0.00024
Br2 -0.00058 0.00022 -0.00049
Br3 -0.00330 -0.00416 -0.00047
Br4 0.00245 0.00190 -0.00043
Br5 -0.00916 -0.01077 0.01747
Br6 0.00108 0.00152 0.00138
Br7 0.00189 -0.00070 0.00281
Br8 -0.00136 0.00076 -0.00176
Br9 -0.00048 0.00026 0.00075
Br10 0.00049 -0.00129 -0.00136
Br11 -0.00041 0.00143 -0.00341
Br12 -0.00065 0.00051 0.00068
Br13 0.00002 0.00118 -0.00055
Br14 -0.00217 -0.00031 -0.00139
Br15 0.00039 -0.00018 -0.00037
Br16 0.00247 0.00026 0.00191
Br17 0.00070 -0.00001 -0.00019
Br18 0.00069 -0.00020 0.00001
Br19 0.00001 0.00002 0.00006
Br20 -0.00256 -0.00033 -0.00190
Br21 0.00076 -0.00030 -0.00014
Br22 0.00222 0.00039 0.00131
Sm1 -0.00015 -0.00001 0.00145
Sm2 -0.00035 -0.00017 -0.00104
Sm3 0.00018 0.00005 -0.00107
Sm4 -0.00061 0.00004 0.00184
Sm5 -0.00149 -0.00271 0.00034
Sm6 -0.00136 0.00255 -0.00049
Sm7 -0.00180 0.00056 -0.00013
Sm8 -0.00130 -0.00008 -0.00224
Au1 -0.00059 -0.00033 0.00082
Au2 -0.02449 -0.00532 -0.00578
Au3 0.11638 0.03593 -0.02957
Au4 -0.04675 0.01998 0.01449
Au5 -0.03690 -0.04871 0.01661
Au6 0.00735 0.00805 -0.00892

Au3 moved by -0.00233 0.01482 0.00009
Br1 -0.00068 -0.00003 0.00021
Br2 -0.00069 0.00023 -0.00002
Br3 -0.00252 0.00483 0.00108
Br4 0.00162 0.00236 -0.00057
Br5 0.00517 0.00576 -0.01238
Br6 0.00112 0.00084 -0.00003
Br7 0.00072 0.00094 0.00373
Br8 -0.00145 0.00023 -0.00189
Br9 -0.00062 0.00047 0.00047
Br10 0.00135 0.00122 0.00139
Br11 -0.00079 0.00066 -0.00327
Br12 -0.00048 -0.00007 0.00103
Br13 -0.00071 0.00037 0.00007
Br14 -0.00213 -0.00033 -0.00125
Br15 0.00028 -0.00017 0.00010
Br16 0.00262 0.00034 0.00188
Br17 0.00064 -0.00001 0.00021
Br18 0.00063 -0.00022 0.00045
Br19 -0.00071 0.00047 0.00033
Br20 -0.00254 -0.00030 -0.00178
Br21 0.00059 -0.00032 0.00019
Br22 0.00214 0.00035 0.00136
Sm1 0.00042 0.00009 0.00100
Sm2 -0.00016 -0.00014 -0.00189
Sm3 0.00040 0.00005 -0.00203
Sm4 -0.00022 0.00011 0.00107
Sm5 0.00227 0.00136 0.00182
Sm6 -0.00041 -0.00018 0.00297
Sm7 0.00079 0.00085 -0.00134
Sm8 -0.00048 -0.00090 0.00015
Au1 -0.00317 -0.00028 0.00019
Au2 -0.00460 -0.00279 0.00018
Au3 -0.01260 -0.07485 0.03892
Au4 -0.01425 0.00274 0.00536
Au5 0.04010 0.03709 -0.01161
Au6 -0.01164 0.01924 -0.02612

Au3 moved by 0.00233 -0.01482 -0.00009
Br1 -0.00061 0.00005 -0.00027
Br2 -0.00064 0.00020 -0.00042
Br3 -0.00150 -0.00650 -0.00030
Br4 0.00240 -0.00077 -0.00025
Br5 -0.01003 -0.00591 0.00858
Br6 0.00351 -0.00053 0.00389
Br7 0.00247 -0.00136 0.00054
Br8 -0.00173 0.00019 -0.00241
Br9 -0.00060 0.00022 0.00023
Br10 -0.00013 -0.00190 -0.00206
Br11 0.00179 -0.00092 0.00151
Br12 -0.00051 0.00034 0.00073
Br13 -0.00052 0.00045 -0.00009
Br14 -0.00218 -0.00037 -0.00141
Br15 0.00041 -0.00021 -0.00016
Br16 0.00252 0.00027 0.00184
Br17 0.00066 0.00000 -0.00015
Br18 0.00070 -0.00021 0.00000
Br19 0.00001 -0.00008 -0.00027
Br20 -0.00260 -0.00031 -0.00194
Br21 0.00064 -0.00051 -0.00016
Br22 0.00217 0.00035 0.00130
Sm1 -0.00004 0.00024 0.00177
Sm2 -0.00021 -0.00018 -0.00089
Sm3 0.00021 0.00011 -0.00101
Sm4 -0.00039 -0.00026 0.00197
Sm5 -0.00065 -0.00136 0.00008
Sm6 -0.00089 0.00058 -0.00082
Sm7 0.00057 -0.00131 -0.00081
Sm8 -0.00111 0.00095 -0.00203
Au1 0.00415 -0.00215 0.00089
Au2 0.00164 0.00372 -0.00087
Au3 0.01478 0.07726 -0.03842
Au4 0.01379 -0.00026 -0.00672
Au5 -0.03520 -0.03662 0.01164
Au6 0.00713 -0.02319 0.02650

Au3 moved by -0.00231 -0.00246 0.01462
Br1 -0.00060 0.00003 -0.00056
Br2 -0.00052 0.00023 -0.00084
Br3 -0.00299 -0.00087 0.00046
Br4 0.00182 0.00091 0.00020
Br5 -0.01123 -0.01038 0.02239
Br6 0.00309 -0.00067 0.00367
Br7 0.00114 0.00072 0.00424
Br8 -0.00119 0.00079 -0.00132
Br9 -0.00058 0.00009 0.00023
Br10 0.00113 0.00104 0.00111
Br11 0.00308 -0.00182 0.00151
Br12 -0.00071 0.00024 0.00045
Br13 0.00037 0.00154 -0.00075
Br14 -0.00217 -0.00032 -0.00155
Br15 0.00046 -0.00021 -0.00054
Br16 0.00225 0.00024 0.00153
Br17 0.00070 0.00001 -0.00047
Br18 0.00071 -0.00021 -0.00030
Br19 0.00022 -0.00020 -0.00015
Br20 -0.00262 -0.00033 -0.00210
Br21 0.00057 -0.00036 -0.00042
Br22 0.00219 0.00040 0.00126
Sm1 -0.00030 0.00019 0.00169
Sm2 -0.00038 -0.00016 -0.00016
Sm3 0.00017 0.00001 -0.00012
Sm4 -0.00061 -0.00025 0.00255
Sm5 -0.00256 -0.00515 -0.00424
Sm6 -0.00561 0.00450 -0.00407
Sm7 0.00116 0.00061 0.00021
Sm8 -0.00056 -0.00095 -0.00020
Au1 0.00144 -0.00254 0.00015
Au2 0.00607 0.00715 -0.00218
Au3 0.05328 0.06295 -0.07077
Au4 -0.02293 0.01090 0.00640
Au5 -0.03516 -0.04039 0.01259
Au6 0.01085 -0.02772 0.03012

Au3 moved by 0.00231 0.00246 -0.01462
Br1 -0.00069 -0.00002 0.00051
Br2 -0.00080 0.00020 0.00040
Br3 -0.00098 -0.00066 0.00036
Br4 0.00218 0.00070 -0.00102
Br5 0.00524 0.00921 -0.02487
Br6 0.00156 0.00102 0.00019
Br7 0.00204 -0.00116 0.00002
Br8 -0.00200 -0.00037 -0.00299
Br9 -0.00064 0.00060 0.00044
Br10 0.00008 -0.00174 -0.00181
Br11 -0.00206 0.00154 -0.00327
Br12 -0.00028 0.00002 0.00132
Br13 -0.00161 -0.00071 0.00072
Br14 -0.00213 -0.00038 -0.00110
Br15 0.00024 -0.00016 0.00049
Br16 0.00288 0.00037 0.00219
Br17 0.00059 -0.00003 0.00053
Br18 0.00061 -0.00021 0.00075
Br19 -0.00092 0.00058 0.00021
Br20 -0.00251 -0.00028 -0.00162
Br21 0.00065 -0.00047 0.00045
Br22 0.00211 0.00030 0.00140
Sm1 0.00068 0.00013 0.00108
Sm2 0.00001 -0.00017 -0.00261
Sm3 0.00043 0.00015 -0.00293
Sm4 0.00001 0.00010 0.00049
Sm5 0.00419 0.00512 0.00611
Sm6 0.00431 -0.00407 0.00624
Sm7 0.00021 -0.00107 -0.00235
Sm8 -0.00103 0.00098 -0.00168
Au1 -0.00043 0.00013 0.00094
Au2 -0.00909 -0.00628 0.00155
Au3 -0.04880 -0.05978 0.06883
Au4 0.02251 -0.00869 -0.00742
Au5 0.03923 0.04060 -0.01169
Au6 -0.01578 0.02447 -0.02985
```

### The modes' shifts

Each relaxed mode's eigenvector was applied to the two cells' dynamical matrices, which gives its frequency in each to first order and keeps the modes paired. The bulk modulus from the two cells is 0.5354/0.02400 = 22.3 GPa. For the highest mode the slope is (184.42 − 181.64)/0.5354 = 5.19 cm⁻¹ per GPa, and its Grüneisen parameter, the modulus times the slope over the frequency, is 22.3 × 5.19/183.1 = 0.63. An error bar is half the difference between the slopes from squeezing and from stretching, so it holds both the noise and the curvature.

| cm⁻¹ | Symmetry | Squeezed | Stretched | Slope (cm⁻¹ per GPa) | Grüneisen parameter | Kinetic energy and motion |
| --- | --- | --- | --- | --- | --- | --- |
| 21.38 | Ag | 21.12 | 21.68 | -1.06 ± 0.13 | -1.11 | Br 50%, Sm 38% |
| 23.93 | Au | 24.48 | 23.52 | 1.79 ± 0.23 | 1.67 | Au 48%, Br 31%, Sm 21% |
| 25.91 | Ag | 25.90 | 26.09 | -0.35 ± 0.34 | -0.30 | Br 36%, Sm 36%, Au 29% |
| 29.44 | Ag | 29.57 | 29.57 | 0.01 ± 0.49 | 0.00 | Au 92% |
| 29.85 | Au | 30.04 | 29.69 | 0.64 ± 0.06 | 0.48 | Au 42%, Br 32%, Sm 26% |
| 33.44 | Au | 34.18 | 32.92 | 2.36 ± 0.35 | 1.57 | Au 34%, Sm 34%, Br 33% |
| 36.46 | Au | 36.34 | 36.67 | -0.62 ± 0.19 | -0.38 | Au 34%, Sm 33%, Br 33% |
| 37.28 | Au | 38.15 | 36.65 | 2.79 ± 0.37 | 1.67 | Au 68%, Br 19% |
| 41.11 | Ag | 40.77 | 41.50 | -1.37 ± 0.14 | -0.74 | Au 37%, Sm 35%, Br 29% |
| 47.30 | Ag | 47.99 | 46.69 | 2.44 ± 0.10 | 1.15 | Au 48%, Br 30%, Sm 22% |
| 47.94 | Au | 48.61 | 47.32 | 2.41 ± 0.04 | 1.12 | Br 46%, Sm 28%, Au 26% |
| 52.52 | Ag | 52.66 | 52.40 | 0.49 ± 0.05 | 0.21 | Sm 49%, Br 46% |
| 52.85 | Au | 53.16 | 52.59 | 1.08 ± 0.06 | 0.45 | Sm 46%, Br 40% |
| 54.32 | Au | 54.77 | 53.91 | 1.60 ± 0.04 | 0.66 | Au 38%, Br 33%, Sm 29% |
| 56.00 | Au | 56.85 | 55.27 | 2.95 ± 0.12 | 1.18 | Au 59%, Br 22%, Sm 20% |
| 57.00 | Ag | 57.57 | 56.54 | 1.91 ± 0.15 | 0.75 | Sm 39%, Br 37%, Au 25% |
| 58.21 | Ag | 59.17 | 57.40 | 3.31 ± 0.18 | 1.27 | Au 55%, Sm 23%, Br 21% |
| 58.85 | Au | 59.11 | 58.63 | 0.90 ± 0.04 | 0.34 | Sm 42%, Br 39%, Au 19% |
| 64.17 | Ag | 65.07 | 63.31 | 3.29 ± 0.03 | 1.15 | Br 60%, Sm 24%, Au 16% |
| 64.63 | Ag | 65.14 | 64.17 | 1.81 ± 0.06 | 0.63 | Br 37%, Au 35%, Sm 28% |
| 68.23 | Au | 68.98 | 67.52 | 2.72 ± 0.02 | 0.89 | Br 70%, Sm 26% |
| 68.87 | Ag | 69.82 | 67.96 | 3.48 ± 0.01 | 1.13 | Br 44%, Sm 30%, Au 26% |
| 69.45 | Ag | 69.93 | 69.00 | 1.74 ± 0.04 | 0.56 | Br 42%, Sm 41%, Au 17% |
| 71.02 | Ag | 71.82 | 70.24 | 2.94 ± 0.04 | 0.92 | Au 53%, Sm 24%, Br 23% |
| 71.94 | Au | 72.60 | 71.29 | 2.45 ± 0.03 | 0.76 | Br 56%, Sm 22%, Au 21% |
| 72.14 | Ag | 72.77 | 71.52 | 2.34 ± 0.05 | 0.72 | Br 44%, Au 33%, Sm 23% |
| 74.15 | Au | 75.20 | 73.09 | 3.95 ± 0.12 | 1.19 | Au 64%, Br 26% |
| 75.84 | Ag | 77.11 | 74.55 | 4.80 ± 0.16 | 1.41 | Au 50%, Sm 25%, Br 25% |
| 78.85 | Ag | 79.47 | 78.25 | 2.28 ± 0.04 | 0.64 | Br 66%, Sm 32% |
| 78.94 | Au | 79.67 | 78.21 | 2.73 ± 0.05 | 0.77 | Br 71%, Sm 26% |
| 80.92 | Ag | 82.02 | 79.89 | 3.97 ± 0.02 | 1.10 | Br 75% |
| 83.49 | Au | 84.54 | 82.56 | 3.71 ± 0.12 | 0.99 | Br 88% |
| 83.90 | Ag | 84.83 | 82.99 | 3.43 ± 0.05 | 0.91 | Br 85% |
| 86.23 | Au | 87.20 | 85.29 | 3.55 ± 0.04 | 0.92 | Br 83% |
| 87.60 | Ag | 88.73 | 86.53 | 4.11 ± 0.01 | 1.05 | Br 69%, Sm 27% |
| 88.60 | Au | 89.72 | 87.51 | 4.14 ± 0.07 | 1.04 | Br 84% |
| 89.55 | Ag | 90.66 | 88.54 | 3.96 ± 0.08 | 0.99 | Br 62%, Sm 34% |
| 90.50 | Au | 91.52 | 89.49 | 3.78 ± 0.07 | 0.93 | Br 80%, Sm 16% |
| 90.94 | Ag | 91.69 | 90.20 | 2.77 ± 0.06 | 0.68 | Br 77% |
| 92.88 | Au | 94.17 | 91.64 | 4.72 ± 0.06 | 1.13 | Br 76%, Sm 23% |
| 95.49 | Ag | 96.45 | 94.56 | 3.52 ± 0.04 | 0.82 | Br 62%, Sm 34% |
| 96.16 | Au | 97.11 | 95.23 | 3.53 ± 0.05 | 0.82 | Br 71%, Sm 27% |
| 97.97 | Ag | 99.24 | 96.68 | 4.78 ± 0.15 | 1.09 | Br 60%, Au 20%, Sm 20% |
| 98.74 | Ag | 99.59 | 97.87 | 3.22 ± 0.10 | 0.73 | Br 77%, Sm 18% |
| 99.48 | Au | 100.48 | 98.50 | 3.70 ± 0.08 | 0.83 | Br 55%, Au 35% |
| 101.06 | Au | 102.10 | 100.07 | 3.79 ± 0.01 | 0.84 | Br 65%, Sm 31% |
| 101.99 | Ag | 102.75 | 101.23 | 2.84 ± 0.06 | 0.62 | Br 84% |
| 105.25 | Ag | 105.89 | 104.63 | 2.35 ± 0.05 | 0.50 | Br 92% |
| 108.63 | Au | 109.79 | 107.50 | 4.27 ± 0.06 | 0.88 | Br 88% |
| 109.00 | Ag | 109.90 | 108.12 | 3.32 ± 0.08 | 0.68 | Br 82% |
| 109.66 | Au | 110.91 | 108.42 | 4.66 ± 0.10 | 0.95 | Br 81% |
| 110.11 | Au | 110.79 | 109.43 | 2.55 ± 0.08 | 0.52 | Br 69%, Sm 18% |
| 110.80 | Ag | 111.61 | 110.00 | 3.01 ± 0.06 | 0.61 | Br 79%, Sm 18% |
| 112.44 | Au | 113.48 | 111.43 | 3.82 ± 0.06 | 0.76 | Br 67%, Sm 23% |
| 113.12 | Ag | 114.03 | 112.13 | 3.55 ± 0.27 | 0.70 | Br 48%, Au 46% |
| 113.63 | Au | 114.94 | 112.34 | 4.84 ± 0.10 | 0.95 | Br 87% |
| 115.53 | Ag | 116.77 | 114.36 | 4.49 ± 0.01 | 0.87 | Br 72%, Sm 24% |
| 115.64 | Ag | 116.51 | 114.70 | 3.38 ± 0.22 | 0.65 | Br 68%, Au 28% |
| 115.68 | Au | 116.85 | 114.57 | 4.26 ± 0.01 | 0.82 | Br 71%, Sm 23% |
| 119.54 | Ag | 120.54 | 118.52 | 3.77 ± 0.13 | 0.70 | Br 80% |
| 120.21 | Au | 121.50 | 118.95 | 4.75 ± 0.09 | 0.88 | Br 80% |
| 121.78 | Au | 123.24 | 120.35 | 5.41 ± 0.10 | 0.99 | Br 80% |
| 122.65 | Ag | 123.93 | 121.38 | 4.76 ± 0.10 | 0.87 | Br 74%, Sm 20% |
| 124.15 | Au | 125.56 | 122.76 | 5.24 ± 0.09 | 0.94 | Br 61%, Sm 27% |
| 124.58 | Ag | 125.75 | 123.45 | 4.29 ± 0.05 | 0.77 | Br 86% |
| 125.24 | Au | 126.81 | 123.67 | 5.85 ± 0.15 | 1.04 | Br 65%, Sm 23% |
| 127.28 | Ag | 128.14 | 126.42 | 3.21 ± 0.11 | 0.56 | Br 85% |
| 128.32 | Au | 129.36 | 127.28 | 3.89 ± 0.11 | 0.68 | Br 81%, Sm 16% |
| 128.95 | Au | 130.32 | 127.55 | 5.18 ± 0.18 | 0.90 | Br 66%, Sm 31% |
| 130.16 | Au | 131.05 | 129.29 | 3.28 ± 0.05 | 0.56 | Br 89% |
| 130.80 | Ag | 132.36 | 129.31 | 5.70 ± 0.04 | 0.97 | Br 83%, Sm 16% |
| 131.07 | Au | 132.09 | 130.07 | 3.78 ± 0.09 | 0.64 | Br 89% |
| 131.93 | Ag | 133.01 | 130.86 | 4.03 ± 0.08 | 0.68 | Br 76%, Sm 19% |
| 132.69 | Ag | 133.87 | 131.52 | 4.39 ± 0.10 | 0.74 | Br 77%, Sm 21% |
| 134.80 | Ag | 136.07 | 133.55 | 4.71 ± 0.10 | 0.78 | Br 83% |
| 136.34 | Au | 137.83 | 134.91 | 5.46 ± 0.05 | 0.89 | Br 83% |
| 136.88 | Ag | 138.62 | 135.15 | 6.47 ± 0.16 | 1.06 | Br 83% |
| 137.84 | Au | 138.93 | 136.72 | 4.13 ± 0.15 | 0.67 | Br 84% |
| 138.79 | Au | 140.25 | 137.28 | 5.55 ± 0.24 | 0.89 | Br 62%, Sm 23% |
| 139.85 | Ag | 141.22 | 138.48 | 5.11 ± 0.15 | 0.82 | Br 72%, Sm 26% |
| 141.62 | Ag | 142.86 | 140.37 | 4.64 ± 0.13 | 0.73 | Br 76%, Sm 21% |
| 143.78 | Au | 145.16 | 142.42 | 5.11 ± 0.12 | 0.79 | Br 70%, Sm 24% |
| 146.09 | Au | 147.92 | 144.24 | 6.88 ± 0.23 | 1.05 | Br 60%, Au 27% |
| 146.54 | Ag | 147.83 | 145.25 | 4.83 ± 0.14 | 0.73 | Br 80% |
| 147.98 | Au | 149.44 | 146.50 | 5.50 ± 0.21 | 0.83 | Br 73%, Sm 18% |
| 148.56 | Ag | 150.83 | 146.30 | 8.46 ± 0.21 | 1.27 | Br 86% |
| 150.75 | Au | 152.41 | 149.08 | 6.23 ± 0.20 | 0.92 | Br 76% |
| 156.02 | Ag | 157.37 | 154.69 | 5.00 ± 0.11 | 0.71 | Br 75%, Sm 24% |
| 157.07 | Ag | 158.67 | 155.49 | 5.95 ± 0.13 | 0.85 | Br 62%, Sm 25% |
| 158.65 | Au | 159.92 | 157.34 | 4.82 ± 0.18 | 0.68 | Br 71%, Sm 18% |
| 159.14 | Ag | 160.28 | 158.00 | 4.25 ± 0.11 | 0.60 | Br 82%, Sm 17% |
| 159.58 | Au | 160.90 | 158.27 | 4.91 ± 0.13 | 0.69 | Br 66%, Sm 22% |
| 163.63 | Ag | 165.36 | 161.93 | 6.40 ± 0.12 | 0.87 | Br 63%, Sm 35% |
| 164.82 | Ag | 166.39 | 163.23 | 5.89 ± 0.18 | 0.80 | Br 56%, Sm 28%, Au 16% |
| 166.11 | Au | 167.77 | 164.47 | 6.17 ± 0.12 | 0.83 | Br 55%, Sm 34% |
| 170.06 | Ag | 171.00 | 169.12 | 3.51 ± 0.10 | 0.46 | Br 65%, Sm 31% |
| 172.16 | Au | 173.42 | 170.88 | 4.75 ± 0.16 | 0.62 | Br 62%, Au 21%, Sm 17% |
| 172.32 | Ag | 173.71 | 170.98 | 5.11 ± 0.03 | 0.66 | Br 60%, Sm 37% |
| 174.11 | Au | 175.07 | 173.16 | 3.56 ± 0.09 | 0.46 | Br 63%, Sm 33% |
| 176.05 | Ag | 177.30 | 174.77 | 4.74 ± 0.20 | 0.60 | Br 47%, Sm 28%, Au 25% |
| 176.94 | Au | 178.28 | 175.55 | 5.09 ± 0.25 | 0.64 | Au 49%, Sm 26%, Br 24% |
| 178.04 | Au | 178.89 | 177.19 | 3.18 ± 0.07 | 0.40 | Br 50%, Sm 46% |
| 179.70 | Ag | 181.14 | 178.28 | 5.35 ± 0.09 | 0.66 | Sm 52%, Br 47% |
| 180.29 | Au | 181.76 | 178.84 | 5.46 ± 0.11 | 0.68 | Sm 54%, Br 46% |
| 183.10 | Ag | 184.42 | 181.64 | 5.19 ± 0.43 | 0.63 | Au 69%, Br 17% |

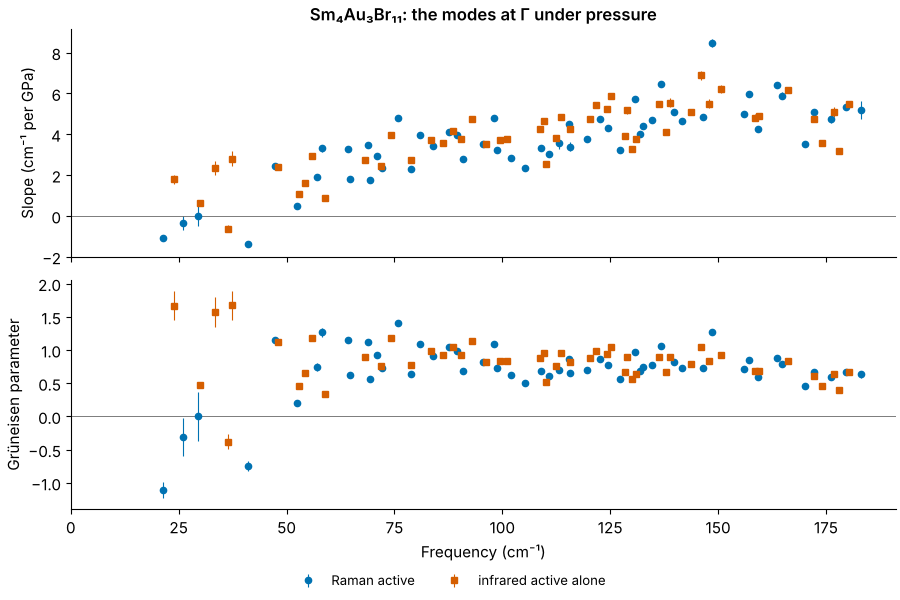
The slope with pressure (top) and the Grüneisen parameter (bottom) of each mode at Γ of polymorph S6 of Sm4Au3Br11. An error bar is half the difference between the slopes from squeezing and from stretching.

The error bars are numerical, and rounded up. They leave out the functional's own error, which is usually the larger, and all effects of temperature.

```
Our DFT code, r²SCAN+rVV10 with spin, the forces in the squeezed cell: 36 atoms (P-1 at rest), 5×5×2 k-points, 500 eV, 8 s (median of 109 runs) on one NVIDIA H100 GPU
Our DFT code, r²SCAN+rVV10 with spin, the forces in the stretched cell: 36 atoms (P-1 at rest), 5×5×2 k-points, 500 eV, 8 s (median of 109 runs) on one NVIDIA H100 GPU
```

## Ion migration in Sm4Au3Br11, polymorph S6

Barriers to a vacancy's hops by the climbing-image nudged elastic band, and its diffusion by molecular dynamics, in a learned interatomic potential that is given the cell's charge. It asks whether any ion moves easily enough to conduct. Only single vacancies are followed. Interstitials, the cost of making a vacancy, its trapping by dopants, grain boundaries and electronic conduction are left out, and the nuclei are classical. In the r²SCAN+rVV10 relaxation this structure had no gap, though another spin order or a hybrid functional may open one. In a true metal the charges are only nominal, and a real vacancy would be screened. Runs with vacancies were made only for Br, which needn't be the most mobile ion. No barrier was checked in DFT.

### The cell

The hops below are between the numbered atoms of the cell as the potential relaxed it.

Relaxed again in the learned potential, the cell has 36 atoms, with a = 7.286, b = 8.272 and c = 17.920 Å, α = 99.1°, β = 97.5° and γ = 99.5°. Its volume is 28.837 Å³ per atom, 4.7% less than in r²SCAN+rVV10. This is the smallest cell with its shortest edges, and all directions below refer to it.

(This table is printed above, under “Molecular dynamics of Sm4Au3Br11, polymorph S6”.)

### Hops of a Br vacancy

Taking out one Br ion leaves a cell of charge +1, by the nominal charges, and that was given to the potential. The box was 2×2×1 cells, with 144 sites and a width of 14.2 Å. All energies are differences at one charge. In P-1 the cell's 22 Br sites are of 11 kinds, with 125 distinct hops of up to 6.5 Å. The shortest, and any others needed to join the sites, were calculated, 48 in all. A longer hop, or a way through another element's sites, can be easier, so the barriers below are upper bounds in that respect.

For each hop both ends were relaxed, and a band of seven images between them was relaxed with its highest image climbing to the saddle, until no nudged force was over 0.03 eV/Å. Each band follows, with the moving ion's fractional coordinates. Energies are measured from the lowest point of all the bands, which is the vacancy's lowest form and can lie between two sites. A band can settle on a ridge or fail to converge, so those that failed, and those within 0.25 eV of the highest crossing, were tried twice more from other starts. The lowest is kept.

In hops 1 and 2 the ends merged: once they were relaxed, no atom differed by 0.5 Å between them. There is then no real hop, since the two sites share one split vacancy, and such a pair counts as joined.

Hop 3 takes the ion from the site of atom 21 in cell [0 0 0] to that of atom 6. At the highest image its neighbours are Sm at 2.87, Sm at 3.15, Br at 3.36, Br at 3.49, Br at 3.59, Br at 3.68 Å. The tries that converged had saddles at 0.995, 0.995 and 0.995 eV.

| Path (Å) | x | y | z | Energy (eV) |
| --- | --- | --- | --- | --- |
| 0.00 | 0.256 | 0.905 | 0.203 | 0.685 |
| 0.57 | 0.240 | 0.881 | 0.210 | 0.717 |
| 1.14 | 0.212 | 0.841 | 0.223 | 0.851 |
| 1.72 | 0.190 | 0.807 | 0.237 | 0.954 |
| 2.29 | 0.175 | 0.775 | 0.254 | 0.995 |
| 2.89 | 0.154 | 0.747 | 0.277 | 0.880 |
| 3.47 | 0.132 | 0.723 | 0.301 | 0.472 |
| 4.06 | 0.109 | 0.704 | 0.321 | 0.065 |
| 4.63 | 0.099 | 0.699 | 0.328 | 0.001 |

Hop 4 takes the ion from the site of atom 21 in cell [0 0 0] to that of atom 12. At the highest image its neighbours are Sm at 2.82, Sm at 2.86, Br at 3.25, Br at 3.42, Br at 3.45, Br at 3.53 Å. The tries that converged had saddles at 0.825, 0.821 and 0.823 eV.

| Path (Å) | x | y | z | Energy (eV) |
| --- | --- | --- | --- | --- |
| 0.00 | 0.291 | 0.897 | 0.205 | 0.496 |
| 0.48 | 0.309 | 0.894 | 0.208 | 0.511 |
| 0.95 | 0.340 | 0.881 | 0.217 | 0.585 |
| 1.42 | 0.375 | 0.860 | 0.230 | 0.731 |
| 1.89 | 0.410 | 0.835 | 0.243 | 0.821 |
| 2.57 | 0.465 | 0.800 | 0.263 | 0.629 |
| 3.25 | 0.522 | 0.773 | 0.282 | 0.237 |
| 3.93 | 0.564 | 0.759 | 0.295 | 0.042 |
| 4.61 | 0.581 | 0.755 | 0.300 | 0.001 |

Hop 5 takes the ion from the site of atom 12 in cell [0 −1 0] to that of atom 3. At the highest image its neighbours are Au at 2.70, Sm at 2.79, Au at 3.43, Br at 3.62, Br at 3.73, Au at 3.84 Å. The tries that converged had saddles at 0.610, 0.611 and 0.611 eV.

| Path (Å) | x | y | z | Energy (eV) |
| --- | --- | --- | --- | --- |
| 0.00 | 0.615 | -0.239 | 0.314 | 0.084 |
| 0.47 | 0.621 | -0.226 | 0.321 | 0.087 |
| 0.93 | 0.636 | -0.205 | 0.340 | 0.126 |
| 1.39 | 0.656 | -0.177 | 0.361 | 0.218 |
| 1.85 | 0.682 | -0.140 | 0.381 | 0.390 |
| 2.31 | 0.709 | -0.099 | 0.399 | 0.548 |
| 2.78 | 0.729 | -0.059 | 0.419 | 0.610 |
| 3.36 | 0.736 | -0.019 | 0.446 | 0.558 |
| 3.94 | 0.746 | 0.014 | 0.469 | 0.498 |

Hop 6 takes the ion from the site of atom 17 in cell [0 0 1] to that of atom 1. At the highest image its neighbours are Sm at 2.80, Sm at 2.80, Br at 3.41, Br at 3.41, Br at 3.44, Br at 3.45 Å. The tries that converged had saddles at 0.623, 0.622 and 0.623 eV.

| Path (Å) | x | y | z | Energy (eV) |
| --- | --- | --- | --- | --- |
| 0.00 | 0.327 | 0.372 | 1.011 | 0.086 |
| 0.58 | 0.350 | 0.384 | 1.011 | 0.112 |
| 1.16 | 0.398 | 0.415 | 1.010 | 0.244 |
| 1.73 | 0.451 | 0.458 | 1.005 | 0.501 |
| 2.28 | 0.503 | 0.503 | 1.000 | 0.622 |
| 2.87 | 0.558 | 0.550 | 0.994 | 0.460 |
| 3.45 | 0.612 | 0.593 | 0.989 | 0.208 |
| 4.02 | 0.657 | 0.621 | 0.988 | 0.106 |
| 4.60 | 0.673 | 0.629 | 0.989 | 0.086 |

Hop 7 takes the ion from the site of atom 21 in cell [0 −1 0] to that of atom 9. At the highest image its neighbours are Sm at 2.83, Sm at 2.85, Br at 3.38, Br at 3.43, Br at 3.49, Br at 3.49 Å. The tries that converged had saddles at 0.716, 0.717 and 0.717 eV.

| Path (Å) | x | y | z | Energy (eV) |
| --- | --- | --- | --- | --- |
| 0.00 | 0.287 | -0.065 | 0.204 | 0.322 |
| 0.58 | 0.322 | -0.036 | 0.216 | 0.388 |
| 1.15 | 0.357 | 0.012 | 0.231 | 0.595 |
| 1.70 | 0.393 | 0.062 | 0.247 | 0.716 |
| 2.26 | 0.441 | 0.113 | 0.263 | 0.580 |
| 2.83 | 0.496 | 0.157 | 0.279 | 0.312 |
| 3.37 | 0.544 | 0.190 | 0.292 | 0.111 |
| 3.90 | 0.573 | 0.208 | 0.298 | 0.023 |
| 4.42 | 0.588 | 0.217 | 0.301 | 0.001 |

Hop 8 takes the ion from the site of atom 17 in cell [0 0 1] to that of atom 2. At the highest image its neighbours are Sm at 2.77, Sm at 2.79, Br at 3.40, Br at 3.42, Br at 3.44, Br at 3.45 Å. The tries that converged had saddles at 0.676, 0.678 and 0.677 eV.

| Path (Å) | x | y | z | Energy (eV) |
| --- | --- | --- | --- | --- |
| 0.00 | 0.323 | 0.339 | 1.011 | 0.003 |
| 0.60 | 0.345 | 0.334 | 1.011 | 0.036 |
| 1.20 | 0.388 | 0.317 | 1.010 | 0.188 |
| 1.80 | 0.441 | 0.284 | 1.005 | 0.493 |
| 2.43 | 0.498 | 0.247 | 0.999 | 0.676 |
| 3.01 | 0.551 | 0.214 | 0.994 | 0.546 |
| 3.60 | 0.606 | 0.188 | 0.991 | 0.278 |
| 4.20 | 0.656 | 0.172 | 0.989 | 0.116 |
| 4.79 | 0.681 | 0.165 | 0.988 | 0.085 |

Hop 9 takes the ion from the site of atom 20 in cell [0 0 0] to that of atom 9. At the highest image its neighbours are Sm at 2.82, Sm at 3.25, Br at 3.41, Br at 3.42, Br at 3.61, Br at 3.65 Å. The tries that converged had saddles at 0.829, 0.829 and 0.829 eV.

| Path (Å) | x | y | z | Energy (eV) |
| --- | --- | --- | --- | --- |
| 0.00 | 0.749 | 0.456 | 0.164 | 0.324 |
| 0.51 | 0.735 | 0.442 | 0.177 | 0.367 |
| 1.02 | 0.718 | 0.428 | 0.196 | 0.544 |
| 1.50 | 0.703 | 0.409 | 0.215 | 0.748 |
| 1.98 | 0.692 | 0.386 | 0.235 | 0.829 |
| 2.55 | 0.679 | 0.352 | 0.255 | 0.767 |
| 3.11 | 0.658 | 0.315 | 0.272 | 0.633 |
| 3.66 | 0.633 | 0.277 | 0.286 | 0.459 |
| 4.19 | 0.616 | 0.252 | 0.296 | 0.399 |

Hop 10 takes the ion from the site of atom 20 in cell [0 0 1] to that of atom 1. At the highest image its neighbours are Sm at 2.80, Sm at 3.41, Br at 3.42, Br at 3.45, Br at 3.63, Sm at 3.90 Å. The tries that converged had saddles at 0.767, 0.764 and 0.765 eV.

| Path (Å) | x | y | z | Energy (eV) |
| --- | --- | --- | --- | --- |
| 0.00 | 0.754 | 0.477 | 1.151 | 0.085 |
| 0.54 | 0.754 | 0.487 | 1.136 | 0.144 |
| 1.08 | 0.753 | 0.503 | 1.111 | 0.382 |
| 1.62 | 0.754 | 0.523 | 1.088 | 0.665 |
| 2.15 | 0.749 | 0.541 | 1.064 | 0.764 |
| 2.68 | 0.741 | 0.564 | 1.042 | 0.686 |
| 3.20 | 0.728 | 0.591 | 1.023 | 0.570 |
| 3.71 | 0.709 | 0.621 | 1.007 | 0.454 |
| 4.20 | 0.695 | 0.646 | 0.996 | 0.397 |

Hop 11 takes the ion from the site of atom 22 in cell [0 0 −1] to that of atom 17. At the highest image its neighbours are Sm at 2.82, Sm at 3.24, Br at 3.38, Br at 3.45, Br at 3.63, Sm at 3.75 Å. The tries that converged had saddles at 0.700, 0.700 and 0.702 eV.

| Path (Å) | x | y | z | Energy (eV) |
| --- | --- | --- | --- | --- |
| 0.00 | 0.245 | 0.050 | -0.151 | 0.086 |
| 0.53 | 0.255 | 0.071 | -0.134 | 0.148 |
| 1.07 | 0.263 | 0.101 | -0.110 | 0.362 |
| 1.60 | 0.268 | 0.134 | -0.086 | 0.616 |
| 2.13 | 0.272 | 0.170 | -0.063 | 0.700 |
| 2.68 | 0.273 | 0.213 | -0.043 | 0.635 |
| 3.21 | 0.281 | 0.256 | -0.025 | 0.532 |
| 3.72 | 0.298 | 0.303 | -0.008 | 0.431 |
| 4.23 | 0.307 | 0.342 | 0.003 | 0.380 |

Hop 12 takes the ion from the site of atom 15 in cell [0 0 0] to that of atom 9. At the highest image its neighbours are Sm at 2.77, Sm at 2.80, Br at 3.35, Br at 3.44, Br at 3.46, Br at 3.50 Å. The tries that converged had saddles at 0.935, 0.936 and 0.935 eV.

| Path (Å) | x | y | z | Energy (eV) |
| --- | --- | --- | --- | --- |
| 0.00 | 0.262 | 0.387 | 0.197 | 0.324 |
| 0.61 | 0.301 | 0.371 | 0.208 | 0.428 |
| 1.22 | 0.344 | 0.343 | 0.224 | 0.738 |
| 1.85 | 0.391 | 0.314 | 0.242 | 0.935 |
| 2.48 | 0.449 | 0.291 | 0.261 | 0.759 |
| 3.11 | 0.510 | 0.276 | 0.278 | 0.421 |
| 3.71 | 0.558 | 0.267 | 0.291 | 0.196 |
| 4.30 | 0.584 | 0.263 | 0.297 | 0.111 |
| 4.86 | 0.598 | 0.260 | 0.299 | 0.086 |

Hop 13 takes the ion from the site of atom 19 in cell [0 0 0] to that of atom 5. At the highest image its neighbours are Sm at 2.77, Sm at 3.25, Br at 3.35, Br at 3.42, Br at 3.44, Au at 3.65 Å.

| Path (Å) | x | y | z | Energy (eV) |
| --- | --- | --- | --- | --- |
| 0.00 | 0.755 | 0.599 | 0.800 | 0.682 |
| 0.62 | 0.766 | 0.572 | 0.790 | 0.750 |
| 1.22 | 0.791 | 0.529 | 0.777 | 0.949 |
| 1.80 | 0.811 | 0.488 | 0.763 | 1.098 |
| 2.39 | 0.832 | 0.449 | 0.744 | 1.177 |
| 3.05 | 0.865 | 0.418 | 0.717 | 0.938 |
| 3.72 | 0.882 | 0.372 | 0.693 | 0.386 |
| 4.37 | 0.892 | 0.334 | 0.679 | 0.135 |
| 5.02 | 0.901 | 0.318 | 0.673 | 0.086 |

Hop 14 takes the ion from the site of atom 18 in cell [0 −1 1] to that of atom 2. At the highest image its neighbours are Sm at 2.77, Sm at 2.77, Br at 3.41, Br at 3.42, Br at 3.44, Br at 3.45 Å. The tries that converged had saddles at 0.723, 0.723 and 0.724 eV.

| Path (Å) | x | y | z | Energy (eV) |
| --- | --- | --- | --- | --- |
| 0.00 | 0.318 | -0.131 | 1.011 | 0.002 |
| 0.60 | 0.342 | -0.119 | 1.011 | 0.044 |
| 1.21 | 0.388 | -0.092 | 1.008 | 0.231 |
| 1.83 | 0.441 | -0.052 | 1.005 | 0.545 |
| 2.47 | 0.499 | -0.002 | 1.000 | 0.723 |
| 3.09 | 0.555 | 0.046 | 0.996 | 0.569 |
| 3.71 | 0.608 | 0.088 | 0.992 | 0.251 |
| 4.34 | 0.656 | 0.118 | 0.989 | 0.046 |
| 4.97 | 0.681 | 0.131 | 0.989 | 0.003 |

Hop 15 takes the ion from the site of atom 20 in cell [0 0 1] to that of atom 2. At the highest image its neighbours are Sm at 2.80, Sm at 3.23, Br at 3.39, Br at 3.45, Br at 3.65, Sm at 3.82 Å. The tries that converged had saddles at 0.704, 0.702 and 0.703 eV.

| Path (Å) | x | y | z | Energy (eV) |
| --- | --- | --- | --- | --- |
| 0.00 | 0.755 | 0.454 | 1.152 | 0.002 |
| 0.52 | 0.748 | 0.437 | 1.137 | 0.057 |
| 1.06 | 0.743 | 0.408 | 1.115 | 0.286 |
| 1.62 | 0.741 | 0.374 | 1.091 | 0.585 |
| 2.18 | 0.740 | 0.336 | 1.067 | 0.702 |
| 2.78 | 0.740 | 0.292 | 1.047 | 0.676 |
| 3.39 | 0.728 | 0.245 | 1.028 | 0.608 |
| 4.00 | 0.709 | 0.195 | 1.009 | 0.476 |
| 4.62 | 0.698 | 0.157 | 0.995 | 0.399 |

Hop 16 takes the ion from the site of atom 14 in cell [0 −1 0] to that of atom 9. At the highest image its neighbours are Sm at 2.82, Sm at 3.10, Br at 3.38, Br at 3.38, Br at 3.46, Br at 3.55 Å. The tries that converged had saddles at 0.931, 0.928 and 0.926 eV.

| Path (Å) | x | y | z | Energy (eV) |
| --- | --- | --- | --- | --- |
| 0.00 | 0.755 | -0.022 | 0.161 | 0.322 |
| 0.58 | 0.736 | -0.009 | 0.172 | 0.371 |
| 1.17 | 0.714 | 0.015 | 0.193 | 0.585 |
| 1.75 | 0.694 | 0.049 | 0.216 | 0.841 |
| 2.32 | 0.679 | 0.093 | 0.238 | 0.926 |
| 2.89 | 0.664 | 0.138 | 0.256 | 0.845 |
| 3.45 | 0.644 | 0.181 | 0.273 | 0.666 |
| 4.02 | 0.621 | 0.220 | 0.287 | 0.445 |
| 4.57 | 0.614 | 0.244 | 0.297 | 0.378 |

Hop 17 takes the ion from the site of atom 22 in cell [0 1 −1] to that of atom 18. At the highest image its neighbours are Sm at 2.81, Sm at 3.20, Br at 3.39, Br at 3.48, Br at 3.65, Br at 3.84 Å. The tries that converged had saddles at 0.620, 0.621 and 0.621 eV.

| Path (Å) | x | y | z | Energy (eV) |
| --- | --- | --- | --- | --- |
| 0.00 | 0.245 | 1.025 | -0.151 | 0.001 |
| 0.52 | 0.250 | 1.017 | -0.135 | 0.065 |
| 1.04 | 0.252 | 1.004 | -0.113 | 0.292 |
| 1.58 | 0.252 | 0.988 | -0.091 | 0.545 |
| 2.11 | 0.252 | 0.968 | -0.069 | 0.620 |
| 2.71 | 0.252 | 0.938 | -0.048 | 0.592 |
| 3.31 | 0.264 | 0.911 | -0.030 | 0.544 |
| 3.91 | 0.284 | 0.882 | -0.012 | 0.458 |
| 4.51 | 0.305 | 0.855 | 0.004 | 0.376 |

Hop 18 takes the ion from the site of atom 13 in cell [0 1 0] to that of atom 8. At the highest image its neighbours are Sm at 2.81, Sm at 3.23, Br at 3.36, Br at 3.36, Br at 3.46, Br at 3.58 Å. The tries that converged had saddles at 0.759, 0.761 and 0.760 eV.

| Path (Å) | x | y | z | Energy (eV) |
| --- | --- | --- | --- | --- |
| 0.00 | 0.746 | 1.080 | 0.799 | 0.338 |
| 0.56 | 0.757 | 1.050 | 0.789 | 0.395 |
| 1.12 | 0.776 | 1.008 | 0.775 | 0.570 |
| 1.68 | 0.793 | 0.968 | 0.760 | 0.709 |
| 2.24 | 0.807 | 0.928 | 0.743 | 0.759 |
| 2.88 | 0.834 | 0.892 | 0.719 | 0.602 |
| 3.52 | 0.863 | 0.865 | 0.694 | 0.280 |
| 4.15 | 0.886 | 0.845 | 0.670 | 0.049 |
| 4.77 | 0.897 | 0.840 | 0.655 | 0.004 |

Hop 19 takes the ion from the site of atom 19 in cell [0 0 0] to that of atom 11. At the highest image its neighbours are Sm at 2.79, Sm at 2.80, Br at 3.37, Br at 3.40, Br at 3.40, Br at 3.45 Å. The tries that converged had saddles at 1.020, 1.020 and 1.020 eV.

| Path (Å) | x | y | z | Energy (eV) |
| --- | --- | --- | --- | --- |
| 0.00 | 0.723 | 0.575 | 0.800 | 0.496 |
| 0.63 | 0.686 | 0.544 | 0.792 | 0.555 |
| 1.28 | 0.631 | 0.493 | 0.776 | 0.822 |
| 1.94 | 0.576 | 0.436 | 0.756 | 1.020 |
| 2.52 | 0.526 | 0.384 | 0.738 | 0.855 |
| 3.10 | 0.481 | 0.334 | 0.720 | 0.472 |
| 3.68 | 0.443 | 0.296 | 0.707 | 0.206 |
| 4.26 | 0.422 | 0.279 | 0.701 | 0.112 |
| 4.84 | 0.410 | 0.269 | 0.698 | 0.086 |

Hop 20 takes the ion from the site of atom 16 in cell [0 0 0] to that of atom 11. At the highest image its neighbours are Sm at 2.80, Sm at 3.28, Br at 3.37, Br at 3.40, Br at 3.44, Sm at 3.59 Å. The tries that converged had saddles at 1.076, 1.076 and 1.075 eV.

| Path (Å) | x | y | z | Energy (eV) |
| --- | --- | --- | --- | --- |
| 0.00 | 0.249 | 0.523 | 0.840 | 0.500 |
| 0.50 | 0.268 | 0.509 | 0.829 | 0.548 |
| 1.02 | 0.290 | 0.490 | 0.811 | 0.727 |
| 1.55 | 0.314 | 0.465 | 0.791 | 0.963 |
| 2.09 | 0.336 | 0.432 | 0.770 | 1.075 |
| 2.66 | 0.351 | 0.386 | 0.748 | 0.970 |
| 3.23 | 0.368 | 0.338 | 0.730 | 0.747 |
| 3.81 | 0.388 | 0.292 | 0.713 | 0.495 |
| 4.40 | 0.397 | 0.259 | 0.701 | 0.398 |

Hop 21 takes the ion from the site of atom 14 in cell [0 0 0] to that of atom 12. At the highest image its neighbours are Sm at 2.78, Br at 3.41, Br at 3.44, Sm at 3.59, Br at 3.60, Br at 3.62 Å. The tries that converged had saddles at 1.106, 1.108 and 1.106 eV.

| Path (Å) | x | y | z | Energy (eV) |
| --- | --- | --- | --- | --- |
| 0.00 | 0.757 | 0.957 | 0.159 | 0.497 |
| 0.48 | 0.744 | 0.945 | 0.171 | 0.535 |
| 0.97 | 0.729 | 0.928 | 0.190 | 0.711 |
| 1.48 | 0.718 | 0.905 | 0.212 | 0.972 |
| 1.99 | 0.704 | 0.881 | 0.233 | 1.106 |
| 2.53 | 0.681 | 0.855 | 0.255 | 1.006 |
| 3.07 | 0.654 | 0.820 | 0.273 | 0.790 |
| 3.63 | 0.624 | 0.779 | 0.287 | 0.524 |
| 4.19 | 0.603 | 0.744 | 0.300 | 0.377 |

Hop 22 takes the ion from the site of atom 10 in cell [1 0 0] to that of atom 8. At the highest image its neighbours are Au at 2.68, Au at 3.18, Br at 3.54, Br at 3.64, Au at 3.68, Sm at 3.69 Å.

| Path (Å) | x | y | z | Energy (eV) |
| --- | --- | --- | --- | --- |
| 0.00 | 1.379 | 0.753 | 0.696 | 0.340 |
| 0.64 | 1.341 | 0.762 | 0.691 | 0.466 |
| 1.26 | 1.282 | 0.783 | 0.684 | 0.845 |
| 1.87 | 1.213 | 0.788 | 0.675 | 1.227 |
| 2.48 | 1.139 | 0.768 | 0.668 | 1.448 |
| 3.08 | 1.059 | 0.762 | 0.665 | 1.219 |
| 3.68 | 0.993 | 0.785 | 0.662 | 0.775 |
| 4.27 | 0.940 | 0.815 | 0.659 | 0.391 |
| 4.85 | 0.912 | 0.825 | 0.657 | 0.323 |

Hop 23 takes the ion from the site of atom 11 in cell [1 0 0] to that of atom 5. At the highest image its neighbours are Au at 2.47, Au at 3.51, Br at 3.52, Br at 3.70, Sm at 3.82, Br at 3.88 Å.

| Path (Å) | x | y | z | Energy (eV) |
| --- | --- | --- | --- | --- |
| 0.00 | 1.390 | 0.255 | 0.694 | 0.687 |
| 0.69 | 1.349 | 0.260 | 0.686 | 0.777 |
| 1.37 | 1.283 | 0.286 | 0.674 | 1.028 |
| 2.05 | 1.215 | 0.299 | 0.670 | 1.184 |
| 2.73 | 1.130 | 0.279 | 0.670 | 1.372 |
| 3.30 | 1.058 | 0.264 | 0.669 | 1.177 |
| 3.85 | 0.990 | 0.270 | 0.670 | 0.827 |
| 4.40 | 0.938 | 0.295 | 0.671 | 0.566 |
| 4.93 | 0.909 | 0.306 | 0.669 | 0.497 |

Hop 24 takes the ion from the site of atom 6 in cell [0 0 0] to that of atom 4. At the highest image its neighbours are Au at 2.62, Sm at 2.78, Au at 3.04, Au at 3.39, Br at 3.55, Br at 3.61 Å. The tries that converged had saddles at 0.851, 0.849 and 0.850 eV.

| Path (Å) | x | y | z | Energy (eV) |
| --- | --- | --- | --- | --- |
| 0.00 | 0.093 | 0.704 | 0.332 | 0.084 |
| 0.59 | 0.104 | 0.723 | 0.343 | 0.125 |
| 1.18 | 0.122 | 0.756 | 0.364 | 0.283 |
| 1.76 | 0.139 | 0.799 | 0.391 | 0.558 |
| 2.34 | 0.152 | 0.841 | 0.419 | 0.781 |
| 2.91 | 0.170 | 0.880 | 0.446 | 0.849 |
| 3.52 | 0.201 | 0.915 | 0.474 | 0.801 |
| 4.12 | 0.232 | 0.946 | 0.497 | 0.709 |
| 4.71 | 0.245 | 0.966 | 0.509 | 0.690 |

Hop 25 takes the ion from the site of atom 4 in cell [1 −1 0] to that of atom 3. At the highest image its neighbours are Au at 2.66, Au at 2.84, Au at 3.29, Au at 3.32, Br at 3.53, Br at 3.60 Å. The tries that converged had saddles at 0.634, 0.633 and 0.627 eV.

| Path (Å) | x | y | z | Energy (eV) |
| --- | --- | --- | --- | --- |
| 0.00 | 1.239 | -0.028 | 0.519 | 0.084 |
| 0.72 | 1.210 | -0.027 | 0.515 | 0.118 |
| 1.44 | 1.138 | -0.025 | 0.505 | 0.388 |
| 2.14 | 1.062 | -0.018 | 0.496 | 0.581 |
| 2.83 | 0.989 | 0.003 | 0.496 | 0.627 |
| 3.47 | 0.927 | 0.022 | 0.497 | 0.567 |
| 4.11 | 0.860 | 0.029 | 0.491 | 0.372 |
| 4.76 | 0.796 | 0.029 | 0.484 | 0.131 |
| 5.42 | 0.761 | 0.028 | 0.482 | 0.085 |

Hop 26 takes the ion from the site of atom 15 in cell [0 0 0] to that of atom 7. At the highest image its neighbours are Sm at 2.78, Sm at 3.30, Br at 3.34, Br at 3.46, Br at 3.63, Sm at 3.64 Å. The tries that converged had saddles at 0.742, 0.741 and 0.741 eV.

| Path (Å) | x | y | z | Energy (eV) |
| --- | --- | --- | --- | --- |
| 0.00 | 0.245 | 0.396 | 0.196 | 0.339 |
| 0.60 | 0.220 | 0.364 | 0.206 | 0.418 |
| 1.21 | 0.192 | 0.324 | 0.219 | 0.562 |
| 1.82 | 0.172 | 0.293 | 0.234 | 0.675 |
| 2.43 | 0.158 | 0.263 | 0.254 | 0.741 |
| 3.05 | 0.139 | 0.241 | 0.279 | 0.616 |
| 3.69 | 0.120 | 0.221 | 0.305 | 0.337 |
| 4.33 | 0.107 | 0.202 | 0.327 | 0.136 |
| 4.97 | 0.101 | 0.186 | 0.339 | 0.085 |

Hop 27 takes the ion from the site of atom 21 in cell [0 0 0] to that of atom 14. At the highest image its neighbours are Sm at 2.82, Sm at 2.83, Br at 3.24, Br at 3.27, Br at 3.52, Sm at 3.69 Å. The tries that converged had saddles at 0.917, 0.917 and 0.917 eV.

| Path (Å) | x | y | z | Energy (eV) |
| --- | --- | --- | --- | --- |
| 0.00 | 0.275 | 0.913 | 0.196 | 0.379 |
| 0.82 | 0.321 | 0.917 | 0.198 | 0.493 |
| 1.64 | 0.406 | 0.925 | 0.199 | 0.733 |
| 2.47 | 0.511 | 0.936 | 0.190 | 0.917 |
| 3.18 | 0.592 | 0.943 | 0.178 | 0.773 |
| 3.88 | 0.657 | 0.950 | 0.167 | 0.487 |
| 4.56 | 0.705 | 0.955 | 0.161 | 0.204 |
| 5.22 | 0.739 | 0.959 | 0.158 | 0.039 |
| 5.86 | 0.760 | 0.963 | 0.158 | 0.005 |

Hop 28 takes the ion from the site of atom 11 in cell [0 0 0] to that of atom 5. At the highest image its neighbours are Sm at 2.74, Sm at 2.75, Br at 3.21, Br at 3.25, Sm at 3.65, Au at 3.81 Å.

| Path (Å) | x | y | z | Energy (eV) |
| --- | --- | --- | --- | --- |
| 0.00 | 0.412 | 0.262 | 0.690 | 0.684 |
| 0.66 | 0.453 | 0.273 | 0.692 | 0.738 |
| 1.30 | 0.516 | 0.282 | 0.693 | 0.945 |
| 1.94 | 0.594 | 0.289 | 0.692 | 1.262 |
| 2.56 | 0.674 | 0.295 | 0.686 | 1.426 |
| 3.19 | 0.750 | 0.300 | 0.676 | 1.236 |
| 3.82 | 0.817 | 0.306 | 0.668 | 0.836 |
| 4.44 | 0.867 | 0.308 | 0.666 | 0.565 |
| 5.06 | 0.889 | 0.305 | 0.666 | 0.499 |

Hop 29 takes the ion from the site of atom 16 in cell [1 0 0] to that of atom 5. At the highest image its neighbours are Au at 2.55, Br at 3.31, Br at 3.38, Br at 3.55, Sm at 3.61, Br at 3.76 Å.

| Path (Å) | x | y | z | Energy (eV) |
| --- | --- | --- | --- | --- |
| 0.00 | 1.242 | 0.532 | 0.842 | 0.687 |
| 1.44 | 1.241 | 0.529 | 0.842 | 0.758 |
| 2.88 | 1.235 | 0.525 | 0.840 | 0.260 |
| 4.30 | 1.201 | 0.498 | 0.809 | 0.874 |
| 5.73 | 1.102 | 0.442 | 0.758 | 1.723 |
| 6.63 | 1.020 | 0.406 | 0.731 | 1.451 |
| 7.52 | 0.947 | 0.353 | 0.704 | 0.864 |
| 8.42 | 0.920 | 0.326 | 0.683 | 0.492 |
| 9.31 | 0.907 | 0.310 | 0.670 | 0.399 |

Hop 30 takes the ion from the site of atom 19 in cell [−1 0 0] to that of atom 16. At the highest image its neighbours are Sm at 2.97, Sm at 3.40, Br at 3.47, Br at 3.61, Br at 3.63, Br at 3.68 Å.

| Path (Å) | x | y | z | Energy (eV) |
| --- | --- | --- | --- | --- |
| 0.00 | -0.248 | 0.601 | 0.807 | 0.399 |
| 1.05 | -0.199 | 0.608 | 0.811 | 0.541 |
| 2.12 | -0.098 | 0.612 | 0.805 | 1.243 |
| 3.21 | 0.018 | 0.621 | 0.802 | 1.592 |
| 3.94 | 0.093 | 0.612 | 0.816 | 1.428 |
| 4.68 | 0.156 | 0.578 | 0.828 | 0.934 |
| 5.43 | 0.212 | 0.542 | 0.837 | 0.335 |
| 6.20 | 0.234 | 0.536 | 0.841 | 0.137 |
| 6.97 | 0.243 | 0.536 | 0.843 | 0.086 |

Hop 31 takes the ion from the site of atom 20 in cell [0 0 0] to that of atom 15. At the highest image its neighbours are Sm at 2.84, Sm at 2.87, Sm at 3.16, Br at 3.20, Br at 3.23, Br at 3.46 Å. The tries that converged had saddles at 1.005, 1.003 and 1.007 eV.

| Path (Å) | x | y | z | Energy (eV) |
| --- | --- | --- | --- | --- |
| 0.00 | 0.761 | 0.470 | 0.157 | 0.085 |
| 0.70 | 0.745 | 0.466 | 0.159 | 0.129 |
| 1.40 | 0.713 | 0.457 | 0.165 | 0.316 |
| 2.11 | 0.667 | 0.445 | 0.174 | 0.631 |
| 2.83 | 0.603 | 0.434 | 0.187 | 0.917 |
| 3.54 | 0.522 | 0.424 | 0.199 | 1.003 |
| 4.44 | 0.407 | 0.413 | 0.200 | 0.806 |
| 5.33 | 0.313 | 0.407 | 0.197 | 0.511 |
| 6.22 | 0.263 | 0.403 | 0.192 | 0.399 |

Hop 32 takes the ion from the site of atom 22 in cell [1 0 0] to that of atom 13. At the highest image its neighbours are Sm at 3.13, Br at 3.54, Br at 3.68, Br at 3.68, Br at 3.72, Br at 3.77 Å.

| Path (Å) | x | y | z | Energy (eV) |
| --- | --- | --- | --- | --- |
| 0.00 | 1.238 | 0.035 | 0.842 | 0.003 |
| 0.79 | 1.225 | 0.028 | 0.843 | 0.051 |
| 1.57 | 1.198 | 0.022 | 0.846 | 0.275 |
| 2.34 | 1.130 | 0.006 | 0.852 | 0.941 |
| 3.12 | 1.036 | -0.010 | 0.854 | 1.543 |
| 4.01 | 0.948 | 0.012 | 0.845 | 1.373 |
| 4.90 | 0.867 | 0.052 | 0.827 | 1.054 |
| 5.78 | 0.789 | 0.088 | 0.812 | 0.530 |
| 6.67 | 0.742 | 0.089 | 0.803 | 0.379 |

Hop 33 takes the ion from the site of atom 20 in cell [0 0 0] to that of atom 17. At the highest image its neighbours are Sm at 2.84, Sm at 2.87, Br at 3.22, Br at 3.22, Sm at 3.26, Br at 3.49 Å.

| Path (Å) | x | y | z | Energy (eV) |
| --- | --- | --- | --- | --- |
| 0.00 | 0.762 | 0.469 | 0.158 | 0.086 |
| 0.76 | 0.748 | 0.467 | 0.152 | 0.149 |
| 1.53 | 0.715 | 0.461 | 0.133 | 0.477 |
| 2.31 | 0.666 | 0.452 | 0.105 | 0.932 |
| 3.09 | 0.601 | 0.435 | 0.072 | 1.118 |
| 3.87 | 0.510 | 0.409 | 0.047 | 1.001 |
| 4.63 | 0.429 | 0.383 | 0.030 | 0.731 |
| 5.37 | 0.361 | 0.364 | 0.020 | 0.477 |
| 6.12 | 0.311 | 0.352 | 0.013 | 0.400 |

Hop 34 takes the ion from the site of atom 4 in cell [0 −1 0] to that of atom 3. At the highest image its neighbours are Sm at 2.80, Sm at 2.80, Au at 3.13, Au at 3.14, Au at 3.18, Au at 3.18 Å. The tries that converged had saddles at 0.862, 0.858 and 0.855 eV.

| Path (Å) | x | y | z | Energy (eV) |
| --- | --- | --- | --- | --- |
| 0.00 | 0.236 | -0.027 | 0.520 | 0.082 |
| 0.73 | 0.264 | -0.027 | 0.518 | 0.122 |
| 1.46 | 0.320 | -0.026 | 0.514 | 0.279 |
| 2.21 | 0.405 | -0.017 | 0.507 | 0.610 |
| 2.96 | 0.500 | 0.000 | 0.500 | 0.855 |
| 3.68 | 0.592 | 0.017 | 0.493 | 0.624 |
| 4.41 | 0.676 | 0.026 | 0.486 | 0.294 |
| 5.15 | 0.734 | 0.027 | 0.482 | 0.127 |
| 5.91 | 0.764 | 0.027 | 0.480 | 0.084 |

Hop 35 takes the ion from the site of atom 18 in cell [0 0 0] to that of atom 14. At the highest image its neighbours are Sm at 2.86, Sm at 2.90, Sm at 3.08, Br at 3.26, Br at 3.27, Br at 3.47 Å. The tries that converged had saddles at 1.068, 1.065 and 1.066 eV.

| Path (Å) | x | y | z | Energy (eV) |
| --- | --- | --- | --- | --- |
| 0.00 | 0.301 | 0.851 | 0.014 | 0.377 |
| 1.04 | 0.374 | 0.856 | 0.023 | 0.564 |
| 2.08 | 0.469 | 0.859 | 0.040 | 0.913 |
| 3.12 | 0.587 | 0.876 | 0.067 | 1.065 |
| 3.85 | 0.653 | 0.898 | 0.091 | 1.002 |
| 4.58 | 0.695 | 0.921 | 0.118 | 0.772 |
| 5.31 | 0.726 | 0.942 | 0.139 | 0.351 |
| 6.04 | 0.747 | 0.957 | 0.154 | 0.062 |
| 6.75 | 0.758 | 0.964 | 0.159 | 0.001 |

Hop 36 takes the ion from the site of atom 22 in cell [1 1 0] to that of atom 8. At the highest image its neighbours are Br at 3.28, Br at 3.31, Sm at 3.32, Br at 3.59, Sm at 3.67, Br at 3.88 Å.

| Path (Å) | x | y | z | Energy (eV) |
| --- | --- | --- | --- | --- |
| 0.00 | 1.243 | 1.035 | 0.842 | 0.337 |
| 0.72 | 1.232 | 1.030 | 0.834 | 0.392 |
| 1.46 | 1.210 | 1.014 | 0.815 | 0.651 |
| 2.20 | 1.159 | 0.976 | 0.785 | 1.429 |
| 2.94 | 1.092 | 0.954 | 0.755 | 2.050 |
| 3.75 | 1.020 | 0.916 | 0.720 | 1.570 |
| 4.57 | 0.963 | 0.861 | 0.695 | 0.901 |
| 5.40 | 0.927 | 0.834 | 0.671 | 0.477 |
| 6.24 | 0.904 | 0.824 | 0.656 | 0.377 |

Hop 37 takes the ion from the site of atom 10 in cell [0 0 0] to that of atom 8. At the highest image its neighbours are Sm at 2.80, Sm at 2.81, Br at 3.24, Br at 3.30, Au at 3.51, Au at 3.64 Å.

| Path (Å) | x | y | z | Energy (eV) |
| --- | --- | --- | --- | --- |
| 0.00 | 0.391 | 0.751 | 0.695 | 0.339 |
| 0.89 | 0.428 | 0.775 | 0.694 | 0.481 |
| 1.76 | 0.488 | 0.807 | 0.695 | 0.671 |
| 2.62 | 0.587 | 0.836 | 0.698 | 0.936 |
| 3.47 | 0.698 | 0.853 | 0.690 | 1.114 |
| 4.25 | 0.782 | 0.854 | 0.674 | 0.920 |
| 5.02 | 0.847 | 0.847 | 0.659 | 0.631 |
| 5.78 | 0.882 | 0.836 | 0.652 | 0.416 |
| 6.54 | 0.902 | 0.830 | 0.653 | 0.321 |

Hop 38 takes the ion from the site of atom 7 in cell [1 0 0] to that of atom 3. At the highest image its neighbours are Au at 2.59, Au at 3.14, Br at 3.41, Br at 3.45, Br at 3.49, Au at 3.58 Å. The tries that converged had saddles at 1.052, 1.056 and 1.052 eV.

| Path (Å) | x | y | z | Energy (eV) |
| --- | --- | --- | --- | --- |
| 0.00 | 1.094 | 0.174 | 0.344 | 0.083 |
| 1.04 | 1.095 | 0.176 | 0.342 | 0.065 |
| 2.08 | 1.054 | 0.138 | 0.354 | 0.312 |
| 3.12 | 0.993 | 0.076 | 0.374 | 0.735 |
| 4.14 | 0.917 | 0.057 | 0.410 | 1.052 |
| 4.95 | 0.853 | 0.035 | 0.436 | 0.881 |
| 5.73 | 0.811 | 0.021 | 0.458 | 0.672 |
| 6.50 | 0.777 | 0.021 | 0.472 | 0.441 |
| 7.27 | 0.754 | 0.024 | 0.480 | 0.338 |

Hop 39 takes the ion from the site of atom 7 in cell [0 1 0] to that of atom 4. At the highest image its neighbours are Au at 2.56, Sm at 2.74, Br at 3.16, Br at 3.31, Au at 3.60, Au at 3.87 Å. The tries that converged had saddles at 1.069, 1.067 and 1.069 eV.

| Path (Å) | x | y | z | Energy (eV) |
| --- | --- | --- | --- | --- |
| 0.00 | 0.098 | 1.164 | 0.347 | 0.079 |
| 0.68 | 0.094 | 1.138 | 0.363 | 0.188 |
| 1.36 | 0.083 | 1.094 | 0.385 | 0.590 |
| 2.03 | 0.085 | 1.050 | 0.409 | 0.937 |
| 2.69 | 0.106 | 1.016 | 0.438 | 1.067 |
| 3.35 | 0.142 | 0.992 | 0.467 | 0.951 |
| 4.00 | 0.188 | 0.978 | 0.492 | 0.685 |
| 4.64 | 0.231 | 0.969 | 0.511 | 0.411 |
| 5.27 | 0.250 | 0.969 | 0.520 | 0.338 |

Hop 40 takes the ion from the site of atom 7 in cell [0 1 0] to that of atom 6. At the highest image its neighbours are Sm at 2.68, Br at 3.41, Br at 3.42, Br at 3.43, Br at 3.44, Au at 3.46 Å.

| Path (Å) | x | y | z | Energy (eV) |
| --- | --- | --- | --- | --- |
| 0.00 | 0.101 | 1.178 | 0.345 | 0.690 |
| 0.62 | 0.094 | 1.153 | 0.349 | 0.735 |
| 1.23 | 0.071 | 1.095 | 0.351 | 1.076 |
| 1.83 | 0.049 | 1.030 | 0.352 | 1.409 |
| 2.42 | 0.034 | 0.961 | 0.352 | 1.563 |
| 3.17 | 0.029 | 0.876 | 0.353 | 1.261 |
| 3.92 | 0.045 | 0.798 | 0.343 | 0.841 |
| 4.66 | 0.075 | 0.732 | 0.335 | 0.460 |
| 5.40 | 0.092 | 0.691 | 0.331 | 0.339 |

Hop 41 takes the ion from the site of atom 10 in cell [0 0 0] to that of atom 4. At the highest image its neighbours are Au at 2.57, Sm at 2.73, Br at 3.17, Br at 3.30, Au at 3.76, Au at 3.88 Å.

| Path (Å) | x | y | z | Energy (eV) |
| --- | --- | --- | --- | --- |
| 0.00 | 0.388 | 0.756 | 0.696 | 0.084 |
| 0.86 | 0.379 | 0.771 | 0.687 | 0.114 |
| 1.72 | 0.352 | 0.802 | 0.668 | 0.369 |
| 2.57 | 0.302 | 0.855 | 0.644 | 0.941 |
| 3.40 | 0.256 | 0.901 | 0.614 | 1.181 |
| 4.17 | 0.226 | 0.932 | 0.578 | 1.017 |
| 4.95 | 0.224 | 0.955 | 0.544 | 0.697 |
| 5.74 | 0.237 | 0.968 | 0.521 | 0.408 |
| 6.54 | 0.243 | 0.974 | 0.516 | 0.322 |

Hop 42 takes the ion from the site of atom 19 in cell [0 −1 0] to that of atom 13. At the highest image its neighbours are Sm at 2.67, Br at 3.36, Br at 3.44, Br at 3.49, Br at 3.58, Br at 3.83 Å. The tries that converged had saddles at 1.106, 1.106 and 1.106 eV.

| Path (Å) | x | y | z | Energy (eV) |
| --- | --- | --- | --- | --- |
| 0.00 | 0.746 | -0.397 | 0.807 | 0.001 |
| 0.88 | 0.755 | -0.368 | 0.807 | 0.104 |
| 1.75 | 0.785 | -0.290 | 0.807 | 0.479 |
| 2.62 | 0.803 | -0.195 | 0.818 | 0.929 |
| 3.47 | 0.800 | -0.102 | 0.823 | 1.106 |
| 4.25 | 0.778 | -0.028 | 0.814 | 0.905 |
| 5.04 | 0.750 | 0.042 | 0.808 | 0.391 |
| 5.81 | 0.737 | 0.080 | 0.805 | 0.132 |
| 6.59 | 0.734 | 0.088 | 0.804 | 0.086 |

Hop 43 takes the ion from the site of atom 12 in cell [0 0 0] to that of atom 9. At the highest image its neighbours are Au at 2.64, Sm at 2.77, Au at 3.18, Br at 3.31, Br at 3.37, Au at 3.39 Å.

| Path (Å) | x | y | z | Energy (eV) |
| --- | --- | --- | --- | --- |
| 0.00 | 0.592 | 0.738 | 0.309 | 0.321 |
| 0.71 | 0.600 | 0.707 | 0.312 | 0.445 |
| 1.41 | 0.629 | 0.647 | 0.318 | 1.029 |
| 2.11 | 0.657 | 0.579 | 0.322 | 1.518 |
| 2.82 | 0.669 | 0.501 | 0.320 | 1.683 |
| 3.46 | 0.664 | 0.426 | 0.316 | 1.521 |
| 4.10 | 0.646 | 0.353 | 0.311 | 1.084 |
| 4.74 | 0.620 | 0.286 | 0.308 | 0.613 |
| 5.38 | 0.610 | 0.248 | 0.306 | 0.499 |

Hop 44 takes the ion from the site of atom 22 in cell [0 0 0] to that of atom 16. At the highest image its neighbours are Sm at 2.66, Br at 3.28, Br at 3.29, Br at 3.61, Br at 3.67, Br at 4.13 Å.

| Path (Å) | x | y | z | Energy (eV) |
| --- | --- | --- | --- | --- |
| 0.00 | 0.249 | 0.034 | 0.844 | 0.399 |
| 0.70 | 0.259 | 0.068 | 0.844 | 0.476 |
| 1.40 | 0.256 | 0.128 | 0.839 | 0.860 |
| 2.09 | 0.237 | 0.200 | 0.834 | 1.285 |
| 2.78 | 0.229 | 0.278 | 0.833 | 1.424 |
| 3.47 | 0.238 | 0.360 | 0.836 | 1.282 |
| 4.16 | 0.259 | 0.441 | 0.840 | 0.849 |
| 4.86 | 0.266 | 0.508 | 0.845 | 0.459 |
| 5.57 | 0.252 | 0.535 | 0.843 | 0.380 |

Hop 45 takes the ion from the site of atom 2 in cell [0 0 0] to that of atom 1. At the highest image its neighbours are Sm at 2.67, Br at 3.49, Br at 3.57, Br at 3.66, Br at 3.70, Br at 3.72 Å. The tries that converged had saddles at 0.967, 0.965 and 0.967 eV.

| Path (Å) | x | y | z | Energy (eV) |
| --- | --- | --- | --- | --- |
| 0.00 | 0.695 | 0.149 | 0.985 | 0.086 |
| 0.81 | 0.713 | 0.177 | 0.985 | 0.157 |
| 1.62 | 0.761 | 0.260 | 0.985 | 0.656 |
| 2.43 | 0.805 | 0.344 | 0.979 | 0.947 |
| 3.23 | 0.824 | 0.431 | 0.977 | 0.965 |
| 4.05 | 0.802 | 0.508 | 0.984 | 0.882 |
| 4.85 | 0.754 | 0.576 | 0.990 | 0.516 |
| 5.65 | 0.708 | 0.633 | 0.988 | 0.080 |
| 6.44 | 0.692 | 0.651 | 0.988 | 0.002 |

Hop 46 takes the ion from the site of atom 18 in cell [0 −1 0] to that of atom 17. At the highest image its neighbours are Sm at 2.67, Br at 3.45, Br at 3.56, Br at 3.65, Br at 3.65, Br at 3.67 Å. The tries that converged had saddles at 0.979, 0.977 and 0.980 eV.

| Path (Å) | x | y | z | Energy (eV) |
| --- | --- | --- | --- | --- |
| 0.00 | 0.306 | -0.146 | 0.014 | 0.089 |
| 0.78 | 0.281 | -0.120 | 0.012 | 0.183 |
| 1.57 | 0.234 | -0.053 | 0.010 | 0.625 |
| 2.37 | 0.191 | 0.021 | 0.017 | 0.913 |
| 3.19 | 0.181 | 0.105 | 0.019 | 0.977 |
| 3.96 | 0.209 | 0.181 | 0.014 | 0.892 |
| 4.74 | 0.253 | 0.258 | 0.009 | 0.490 |
| 5.52 | 0.294 | 0.329 | 0.013 | 0.073 |
| 6.30 | 0.309 | 0.351 | 0.014 | 0.001 |

Hop 47 takes the ion from the site of atom 20 in cell [0 1 0] to that of atom 14. At the highest image its neighbours are Sm at 2.67, Br at 3.23, Br at 3.28, Br at 3.58, Br at 3.84, Br at 4.18 Å.

| Path (Å) | x | y | z | Energy (eV) |
| --- | --- | --- | --- | --- |
| 0.00 | 0.747 | 1.466 | 0.156 | 0.376 |
| 0.72 | 0.736 | 1.434 | 0.156 | 0.445 |
| 1.42 | 0.739 | 1.374 | 0.159 | 0.792 |
| 2.14 | 0.762 | 1.300 | 0.164 | 1.265 |
| 2.86 | 0.775 | 1.219 | 0.165 | 1.422 |
| 3.54 | 0.769 | 1.138 | 0.163 | 1.280 |
| 4.24 | 0.748 | 1.058 | 0.158 | 0.861 |
| 4.94 | 0.738 | 0.991 | 0.155 | 0.474 |
| 5.65 | 0.750 | 0.963 | 0.157 | 0.399 |

Hop 48 takes the ion from the site of atom 12 in cell [0 −1 0] to that of atom 9. At the highest image its neighbours are Sm at 2.67, Br at 3.35, Br at 3.40, Br at 3.49, Br at 3.49, Au at 3.60 Å.

| Path (Å) | x | y | z | Energy (eV) |
| --- | --- | --- | --- | --- |
| 0.00 | 0.605 | -0.259 | 0.307 | 0.320 |
| 0.84 | 0.605 | -0.244 | 0.309 | 0.440 |
| 1.69 | 0.603 | -0.204 | 0.311 | 0.746 |
| 2.56 | 0.625 | -0.110 | 0.313 | 1.429 |
| 3.42 | 0.634 | -0.009 | 0.316 | 1.771 |
| 4.32 | 0.620 | 0.092 | 0.318 | 1.417 |
| 5.23 | 0.600 | 0.180 | 0.316 | 0.816 |
| 6.13 | 0.608 | 0.227 | 0.310 | 0.577 |
| 7.04 | 0.612 | 0.251 | 0.305 | 0.496 |

A hop's forward barrier is its saddle less its start, and its backward one the saddle less its end. The last column is the furthest that any other atom ends from where it began, which is large when the hop rearranges its surroundings.

| Hop | Length (Å) | Start (eV) | Saddle (eV) | End (eV) | Forward (eV) | Back (eV) | Steps | Others move (Å) |
| --- | --- | --- | --- | --- | --- | --- | --- | --- |
| 1 | 3.32 | 0.088 | ends merged | 0.086 |  |  |  | 0.07 |
| 2 | 3.34 | 0.002 | ends merged | 0.001 |  |  |  | 0.05 |
| 3 | 3.45 | 0.685 | 0.995 | 0.001 | 0.310 | 0.994 | 57 | 1.40 |
| 4 | 3.54 | 0.496 | 0.821 | 0.001 | 0.325 | 0.821 | 71 | 1.48 |
| 5 | 3.55 | 0.084 | 0.610 | 0.498 | 0.526 | 0.112 | 61 | 0.27 |
| 6 | 3.55 | 0.086 | 0.622 | 0.086 | 0.536 | 0.536 | 71 | 1.09 |
| 7 | 3.56 | 0.322 | 0.716 | 0.001 | 0.394 | 0.716 | 50 | 1.48 |
| 8 | 3.58 | 0.003 | 0.676 | 0.085 | 0.673 | 0.590 | 59 | 1.74 |
| 9 | 3.59 | 0.324 | 0.829 | 0.399 | 0.504 | 0.429 | 45 | 0.60 |
| 10 | 3.59 | 0.085 | 0.764 | 0.397 | 0.679 | 0.367 | 48 | 1.06 |
| 11 | 3.59 | 0.086 | 0.700 | 0.380 | 0.614 | 0.320 | 45 | 1.01 |
| 12 | 3.60 | 0.324 | 0.935 | 0.086 | 0.611 | 0.849 | 58 | 1.89 |
| 13 | 3.60 | 0.682 | 1.177 | 0.086 | 0.495 | 1.091 | 66 | 1.82 |
| 14 | 3.61 | 0.002 | 0.723 | 0.003 | 0.721 | 0.720 | 44 | 1.69 |
| 15 | 3.61 | 0.002 | 0.702 | 0.399 | 0.701 | 0.304 | 50 | 1.64 |
| 16 | 3.61 | 0.322 | 0.926 | 0.378 | 0.604 | 0.548 | 47 | 0.60 |
| 17 | 3.61 | 0.001 | 0.620 | 0.376 | 0.619 | 0.244 | 47 | 1.64 |
| 18 | 3.62 | 0.338 | 0.759 | 0.004 | 0.421 | 0.756 | 61 | 1.44 |
| 19 | 3.62 | 0.496 | 1.020 | 0.086 | 0.524 | 0.934 | 61 | 1.89 |
| 20 | 3.64 | 0.500 | 1.075 | 0.398 | 0.575 | 0.676 | 59 | 0.38 |
| 21 | 3.65 | 0.497 | 1.106 | 0.377 | 0.609 | 0.729 | 48 | 0.35 |
| 22 | 3.67 | 0.340 | 1.448 | 0.323 | 1.108 | 1.125 | 57 | 0.67 |
| 23 | 3.68 | 0.687 | 1.372 | 0.497 | 0.685 | 0.875 | 65 | 0.26 |
| 24 | 3.69 | 0.084 | 0.849 | 0.690 | 0.765 | 0.159 | 50 | 0.32 |
| 25 | 3.70 | 0.084 | 0.627 | 0.085 | 0.543 | 0.543 | 52 | 0.26 |
| 26 | 3.71 | 0.339 | 0.741 | 0.085 | 0.402 | 0.656 | 54 | 1.86 |
| 27 | 3.73 | 0.379 | 0.917 | 0.005 | 0.537 | 0.912 | 57 | 1.41 |
| 28 | 3.73 | 0.684 | 1.426 | 0.499 | 0.743 | 0.927 | 66 | 0.26 |
| 29 | 3.73 | 0.687 | 1.723 | 0.399 | 1.036 | 1.324 | 162 | 0.25 |
| 30 | 3.74 | 0.399 | 1.592 | 0.086 | 1.193 | 1.507 | 98 | 1.90 |
| 31 | 3.77 | 0.085 | 1.003 | 0.399 | 0.918 | 0.604 | 76 | 1.91 |
| 32 | 3.78 | 0.003 | 1.543 | 0.379 | 1.540 | 1.165 | 138 | 1.49 |
| 33 | 3.80 | 0.086 | 1.118 | 0.400 | 1.032 | 0.719 | 53 | 1.05 |
| 34 | 3.81 | 0.082 | 0.855 | 0.084 | 0.773 | 0.771 | 63 | 0.24 |
| 35 | 3.82 | 0.377 | 1.065 | 0.001 | 0.688 | 1.064 | 70 | 1.71 |
| 36 | 3.87 | 0.337 | 2.050 | 0.377 | 1.712 | 1.672 | 55 | 0.70 |
| 37 | 3.89 | 0.339 | 1.114 | 0.321 | 0.775 | 0.793 | 49 | 0.79 |
| 38 | 3.89 | 0.083 | 1.052 | 0.338 | 0.969 | 0.714 | 110 | 0.70 |
| 39 | 3.91 | 0.079 | 1.067 | 0.338 | 0.988 | 0.729 | 54 | 0.78 |
| 40 | 3.97 | 0.690 | 1.563 | 0.339 | 0.873 | 1.223 | 65 | 0.71 |
| 41 | 3.99 | 0.084 | 1.181 | 0.322 | 1.097 | 0.859 | 51 | 0.69 |
| 42 | 4.06 | 0.001 | 1.106 | 0.086 | 1.104 | 1.020 | 58 | 1.89 |
| 43 | 4.11 | 0.321 | 1.683 | 0.499 | 1.361 | 1.183 | 49 | 0.67 |
| 44 | 4.13 | 0.399 | 1.424 | 0.380 | 1.026 | 1.045 | 54 | 0.34 |
| 45 | 4.13 | 0.086 | 0.965 | 0.002 | 0.879 | 0.964 | 47 | 1.74 |
| 46 | 4.14 | 0.089 | 0.977 | 0.001 | 0.889 | 0.976 | 60 | 1.74 |
| 47 | 4.14 | 0.376 | 1.422 | 0.399 | 1.046 | 1.023 | 51 | 0.33 |
| 48 | 4.17 | 0.320 | 1.771 | 0.496 | 1.451 | 1.275 | 58 | 0.67 |

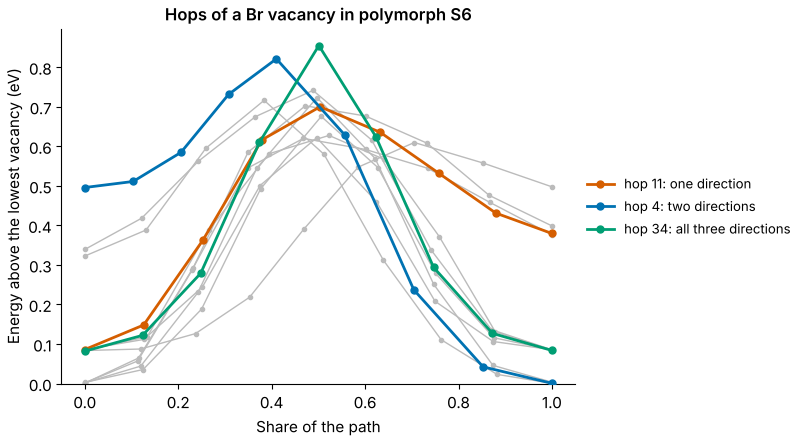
The energy along the ten lowest hops of a Br vacancy in polymorph S6, and 2 more that open a way across, with a point for each image of the band. Those whose ends merged are left out. The coloured ones are those that first open a way across the crystal.

The ends also give a vacancy's energy on each kind of site. Where the lowest and highest differ, the vacancy can relax in more than one way.

| Atoms | Lowest end (eV) | Highest end (eV) |
| --- | --- | --- |
| 13 and 21 | 0.001 | 0.005 |
| 2 and 18 | 0.001 | 0.003 |
| 3 and 4 | 0.079 | 0.085 |
| 15 and 19 | 0.085 | 0.086 |
| 1 and 17 | 0.085 | 0.089 |
| 9 and 10 | 0.320 | 0.324 |
| 7 and 8 | 0.337 | 0.340 |
| 14 and 22 | 0.376 | 0.380 |
| 16 and 20 | 0.397 | 0.400 |
| 11 and 12 | 0.496 | 0.500 |
| 5 and 6 | 0.682 | 0.690 |

An easy hop may only rattle a vacancy between two sites. So the hops and their copies under the symmetry were added in order of their saddles, until they joined a site to its own image in another cell. That saddle, measured from the lowest vacancy, is the barrier to crossing the crystal.

| Crosses | Barrier (eV) | Set by hop |
| --- | --- | --- |
| along [0 1 0] | 0.700 | 11 |
| within the (1 0 −1) planes | 0.821 | 4 |
| in all three directions | 0.855 | 34 |

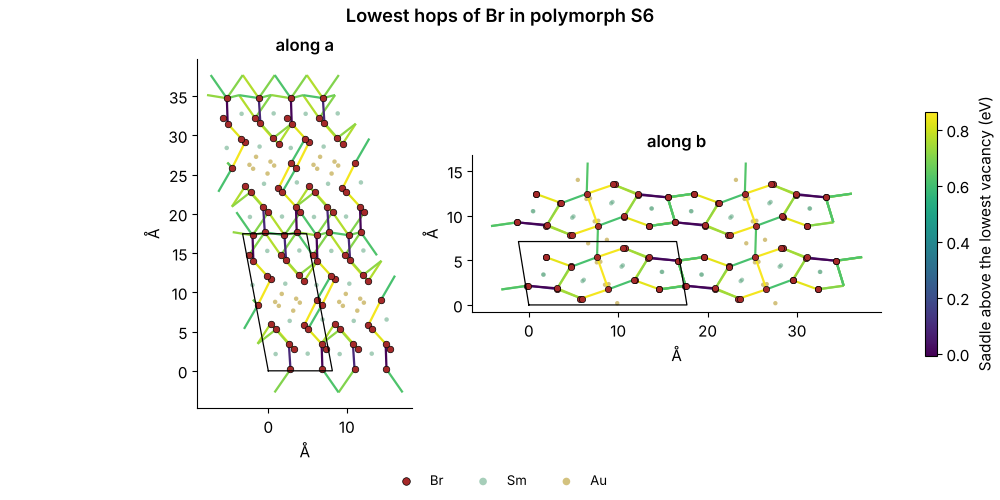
The Br sites of polymorph S6 (outlined) and the hops between them whose saddles lie at most 0.85 eV above the lowest vacancy, drawn as straight lines and coloured by that height. They cross the crystal in all three directions. The black outline is the smallest cell (a, b, c = 7.29, 8.27, 17.92 Å; α, β, γ = 99°, 98°, 99°), whose axes needn't be the conventional cell's. Hops that overlap in projection may lie at different depths. Some lines join two sites that share one split vacancy.

A vacancy's strain and charge reach its images, so the limiting hops were found again in 3×3×1 cells (324 sites, 17.5 Å wide). The largest of the changes in a hop's forward barrier, its backward barrier and its saddle's height above the band's lowest point is taken as the error, or 0.01 eV if it's less.

| Hop | The band's energies in the larger box (eV) | Forward and back there (eV) | In the first box (eV) |
| --- | --- | --- | --- |
| 4 | 0.000, 0.009, 0.076, 0.225, 0.324, 0.137, -0.252, -0.452, -0.495 | 0.324, 0.819 | 0.325, 0.821 |
| 11 | 0.000, 0.057, 0.252, 0.496, 0.606, 0.560, 0.459, 0.354, 0.289 | 0.606, 0.318 | 0.614, 0.320 |
| 34 | 0.000, 0.042, 0.188, 0.564, 0.863, 0.560, 0.196, 0.050, 0.005 | 0.863, 0.858 | 0.773, 0.771 |

A Br vacancy crosses the crystal along [0 1 0] over 0.70 ± 0.01 eV, within the (1 0 −1) planes over 0.82 ± 0.01 eV and in all three directions over 0.85 ± 0.09 eV. The error is the change in the limiting hop's own barrier in a larger box,
  though a way in more directions may need an earlier row's hop too, and share its error. It leaves out any change in that hop's height above the lowest vacancy, and the potential's own error.

With no vacancies put in, no diffusion of Br through the framework was resolved in 40 ps at up to 925 K.

### Hops of an Sm vacancy

Taking out one Sm ion leaves a cell of charge -2, by the nominal charges, and that was given to the potential. The box was 2×2×1 cells, with 144 sites and a width of 14.2 Å. All energies are differences at one charge. In P-1 the cell's 8 Sm sites are of 4 kinds, with 14 distinct hops of up to 6.5 Å. All were calculated. A longer hop, or a way through another element's sites, can be easier, so the barriers below are upper bounds in that respect.

For each hop both ends were relaxed, and a band of seven images between them was relaxed with its highest image climbing to the saddle, until no nudged force was over 0.03 eV/Å. Each band follows, with the moving ion's fractional coordinates. Energies are measured from the lowest point of all the bands, which is the vacancy's lowest form and can lie between two sites. A band can settle on a ridge or fail to converge, so those that failed, and those within 0.25 eV of the highest crossing, were tried twice more from other starts. The lowest is kept.

Hop 1 takes the ion from the site of atom 28 in cell [0 −1 0] to that of atom 27. At the highest image its neighbours are Br at 2.66, Br at 2.73, Br at 2.91, Br at 2.99, Au at 3.07, Au at 3.22 Å. The tries that converged had saddles at 1.415, 1.415 and 1.413 eV.

| Path (Å) | x | y | z | Energy (eV) |
| --- | --- | --- | --- | --- |
| 0.00 | 0.631 | -0.456 | 0.646 | 0.035 |
| 0.70 | 0.633 | -0.428 | 0.649 | 0.151 |
| 1.42 | 0.634 | -0.363 | 0.653 | 0.761 |
| 2.15 | 0.634 | -0.286 | 0.660 | 1.294 |
| 2.89 | 0.628 | -0.211 | 0.661 | 1.413 |
| 3.55 | 0.618 | -0.149 | 0.651 | 1.231 |
| 4.21 | 0.617 | -0.089 | 0.644 | 0.608 |
| 4.88 | 0.617 | -0.036 | 0.641 | 0.093 |
| 5.55 | 0.619 | -0.007 | 0.638 | 0.001 |

Hop 2 takes the ion from the site of atom 25 in cell [0 −1 0] to that of atom 24. At the highest image its neighbours are Br at 2.63, Br at 2.76, Br at 2.78, Br at 2.90, Br at 2.95, Sm at 3.99 Å.

| Path (Å) | x | y | z | Energy (eV) |
| --- | --- | --- | --- | --- |
| 0.00 | 0.490 | -0.314 | 0.126 | 1.100 |
| 0.76 | 0.497 | -0.281 | 0.122 | 1.210 |
| 1.53 | 0.515 | -0.224 | 0.116 | 1.659 |
| 2.30 | 0.517 | -0.156 | 0.103 | 2.276 |
| 3.08 | 0.513 | -0.086 | 0.094 | 2.345 |
| 3.85 | 0.511 | -0.016 | 0.097 | 2.310 |
| 4.60 | 0.506 | 0.061 | 0.109 | 1.826 |
| 5.37 | 0.491 | 0.123 | 0.117 | 1.220 |
| 6.15 | 0.492 | 0.147 | 0.123 | 1.112 |

Hop 3 takes the ion from the site of atom 26 in cell [0 0 0] to that of atom 23. At the highest image its neighbours are Br at 2.63, Br at 2.77, Br at 2.78, Br at 2.90, Br at 2.95, Sm at 4.03 Å.

| Path (Å) | x | y | z | Energy (eV) |
| --- | --- | --- | --- | --- |
| 0.00 | 0.512 | 0.353 | 0.876 | 1.099 |
| 0.77 | 0.518 | 0.377 | 0.882 | 1.196 |
| 1.55 | 0.510 | 0.442 | 0.891 | 1.822 |
| 2.32 | 0.506 | 0.519 | 0.904 | 2.366 |
| 3.08 | 0.500 | 0.592 | 0.908 | 2.394 |
| 3.85 | 0.495 | 0.662 | 0.902 | 2.336 |
| 4.62 | 0.495 | 0.732 | 0.891 | 1.728 |
| 5.38 | 0.512 | 0.791 | 0.884 | 1.206 |
| 6.14 | 0.515 | 0.819 | 0.878 | 1.113 |

Hop 4 takes the ion from the site of atom 30 in cell [0 0 0] to that of atom 29. At the highest image its neighbours are Br at 2.73, Br at 2.76, Au at 2.99, Au at 3.04, Br at 3.06, Br at 3.39 Å. The tries that converged had saddles at 1.261, 1.256 and 1.257 eV.

| Path (Å) | x | y | z | Energy (eV) |
| --- | --- | --- | --- | --- |
| 0.00 | 0.388 | 0.969 | 0.369 | 0.000 |
| 0.86 | 0.387 | 0.963 | 0.368 | 0.213 |
| 1.73 | 0.385 | 0.945 | 0.366 | 0.284 |
| 2.61 | 0.392 | 0.881 | 0.374 | 0.742 |
| 3.48 | 0.405 | 0.801 | 0.380 | 1.112 |
| 4.34 | 0.408 | 0.710 | 0.370 | 1.256 |
| 5.26 | 0.402 | 0.615 | 0.366 | 0.857 |
| 6.17 | 0.389 | 0.536 | 0.363 | 0.151 |
| 7.06 | 0.371 | 0.499 | 0.361 | 0.035 |

Hop 5 takes the ion from the site of atom 30 in cell [0 −1 0] to that of atom 27. At the highest image its neighbours are Br at 2.71, Br at 2.72, Au at 3.05, Au at 3.05, Au at 3.06, Au at 3.10 Å. The tries that converged had saddles at 2.020, 2.016 and 2.019 eV.

| Path (Å) | x | y | z | Energy (eV) |
| --- | --- | --- | --- | --- |
| 0.00 | 0.399 | -0.011 | 0.375 | 0.037 |
| 0.91 | 0.412 | -0.011 | 0.393 | 0.285 |
| 1.83 | 0.432 | -0.020 | 0.424 | 0.736 |
| 2.77 | 0.452 | -0.024 | 0.459 | 1.496 |
| 3.72 | 0.493 | -0.004 | 0.503 | 2.016 |
| 4.63 | 0.538 | 0.019 | 0.545 | 1.478 |
| 5.53 | 0.564 | 0.018 | 0.578 | 0.733 |
| 6.44 | 0.586 | 0.010 | 0.607 | 0.286 |
| 7.35 | 0.601 | 0.011 | 0.625 | 0.035 |

Hop 6 takes the ion from the site of atom 24 in cell [0 1 1] to that of atom 23. At the highest image its neighbours are Br at 2.77, Br at 2.80, Br at 2.83, Br at 2.86, Br at 2.89, Br at 3.56 Å. The tries that converged had saddles at 1.814, 1.813 and 1.810 eV.

| Path (Å) | x | y | z | Energy (eV) |
| --- | --- | --- | --- | --- |
| 0.00 | 0.482 | 1.157 | 1.112 | 1.101 |
| 1.03 | 0.470 | 1.142 | 1.086 | 1.366 |
| 2.06 | 0.477 | 1.123 | 1.051 | 1.549 |
| 3.11 | 0.493 | 1.079 | 1.032 | 1.749 |
| 4.18 | 0.500 | 1.006 | 1.004 | 1.775 |
| 5.23 | 0.509 | 0.944 | 0.976 | 1.810 |
| 6.30 | 0.514 | 0.881 | 0.953 | 1.562 |
| 7.38 | 0.524 | 0.859 | 0.917 | 1.422 |
| 8.47 | 0.518 | 0.844 | 0.888 | 1.099 |

Hop 7 takes the ion from the site of atom 28 in cell [0 0 0] to that of atom 26. At the highest image its neighbours are Br at 2.75, Br at 2.77, Br at 2.83, Br at 2.92, Br at 3.00, Br at 3.20 Å. The tries that converged had saddles at 1.754, 1.755 and 1.753 eV.

| Path (Å) | x | y | z | Energy (eV) |
| --- | --- | --- | --- | --- |
| 0.00 | 0.638 | 0.530 | 0.645 | 1.111 |
| 1.11 | 0.615 | 0.529 | 0.665 | 1.269 |
| 2.22 | 0.568 | 0.527 | 0.696 | 1.369 |
| 3.36 | 0.615 | 0.520 | 0.719 | 1.477 |
| 4.50 | 0.630 | 0.465 | 0.749 | 1.753 |
| 5.53 | 0.626 | 0.416 | 0.783 | 1.618 |
| 6.56 | 0.607 | 0.380 | 0.817 | 1.214 |
| 7.60 | 0.569 | 0.354 | 0.851 | 0.337 |
| 8.63 | 0.523 | 0.339 | 0.868 | 0.001 |

Hop 8 takes the ion from the site of atom 25 in cell [0 0 1] to that of atom 23. At the highest image its neighbours are Br at 2.78, Br at 2.80, Br at 2.83, Br at 2.86, Br at 2.88, Br at 3.63 Å. The tries that converged had saddles at 1.861, 1.862 and 1.860 eV.

| Path (Å) | x | y | z | Energy (eV) |
| --- | --- | --- | --- | --- |
| 0.00 | 0.483 | 0.664 | 1.117 | 1.099 |
| 1.15 | 0.473 | 0.664 | 1.086 | 1.440 |
| 2.31 | 0.478 | 0.655 | 1.049 | 1.567 |
| 3.47 | 0.502 | 0.682 | 1.036 | 1.678 |
| 4.61 | 0.502 | 0.738 | 1.009 | 1.806 |
| 5.73 | 0.519 | 0.789 | 0.977 | 1.860 |
| 6.84 | 0.518 | 0.834 | 0.952 | 1.630 |
| 7.92 | 0.528 | 0.837 | 0.916 | 1.448 |
| 8.99 | 0.518 | 0.836 | 0.886 | 1.113 |

Hop 10 takes the ion from the site of atom 28 in cell [0 0 0] to that of atom 23. At the highest image its neighbours are Br at 2.71, Br at 2.79, Br at 2.85, Br at 2.86, Br at 2.87, Br at 3.53 Å. The tries that converged had saddles at 1.769, 1.767 and 1.765 eV.

| Path (Å) | x | y | z | Energy (eV) |
| --- | --- | --- | --- | --- |
| 0.00 | 0.632 | 0.523 | 0.645 | 1.099 |
| 1.10 | 0.601 | 0.527 | 0.664 | 1.244 |
| 2.21 | 0.542 | 0.533 | 0.690 | 1.440 |
| 3.33 | 0.584 | 0.558 | 0.709 | 1.519 |
| 4.48 | 0.614 | 0.623 | 0.739 | 1.765 |
| 5.68 | 0.613 | 0.700 | 0.774 | 1.640 |
| 6.91 | 0.591 | 0.773 | 0.807 | 1.373 |
| 8.15 | 0.559 | 0.813 | 0.852 | 0.441 |
| 9.39 | 0.520 | 0.828 | 0.871 | 0.000 |

Hop 11 takes the ion from the site of atom 26 in cell [0 0 −1] to that of atom 25. At the highest image its neighbours are Br at 2.76, Br at 2.78, Br at 2.82, Br at 2.84, Br at 2.89, Br at 3.54 Å. The tries that converged had saddles at 1.832, 1.831 and 1.832 eV.

| Path (Å) | x | y | z | Energy (eV) |
| --- | --- | --- | --- | --- |
| 0.00 | 0.517 | 0.340 | -0.117 | 1.112 |
| 1.20 | 0.522 | 0.357 | -0.084 | 1.484 |
| 2.39 | 0.510 | 0.383 | -0.045 | 1.621 |
| 3.58 | 0.516 | 0.452 | -0.019 | 1.831 |
| 4.71 | 0.496 | 0.519 | 0.010 | 1.800 |
| 5.83 | 0.487 | 0.587 | 0.033 | 1.755 |
| 6.95 | 0.479 | 0.623 | 0.049 | 1.614 |
| 8.04 | 0.472 | 0.642 | 0.086 | 1.438 |
| 9.14 | 0.483 | 0.660 | 0.117 | 1.112 |

Hop 12 takes the ion from the site of atom 27 in cell [0 1 0] to that of atom 23. At the highest image its neighbours are Br at 2.75, Br at 2.80, Br at 2.83, Br at 2.86, Br at 2.88, Br at 3.45 Å. The tries that converged had saddles at 1.577 and 1.575 eV.

| Path (Å) | x | y | z | Energy (eV) |
| --- | --- | --- | --- | --- |
| 0.00 | 0.607 | 1.009 | 0.635 | 1.101 |
| 1.32 | 0.600 | 1.018 | 0.663 | 1.321 |
| 2.63 | 0.563 | 1.011 | 0.705 | 1.357 |
| 3.94 | 0.601 | 0.976 | 0.741 | 1.575 |
| 4.90 | 0.609 | 0.936 | 0.773 | 1.511 |
| 5.85 | 0.612 | 0.900 | 0.800 | 1.440 |
| 6.81 | 0.582 | 0.869 | 0.832 | 1.063 |
| 7.77 | 0.550 | 0.850 | 0.861 | 0.298 |
| 8.73 | 0.516 | 0.839 | 0.873 | 0.035 |

Hop 13 takes the ion from the site of atom 30 in cell [0 0 0] to that of atom 25. At the highest image its neighbours are Br at 2.71, Br at 2.75, Br at 2.82, Br at 2.89, Br at 2.91, Br at 3.45 Å. The tries that converged had saddles at 2.045, 2.049 and 2.044 eV.

| Path (Å) | x | y | z | Energy (eV) |
| --- | --- | --- | --- | --- |
| 0.00 | 0.396 | 0.992 | 0.366 | 1.112 |
| 1.25 | 0.401 | 0.971 | 0.344 | 1.270 |
| 2.51 | 0.447 | 0.961 | 0.309 | 1.438 |
| 3.75 | 0.424 | 0.944 | 0.294 | 1.554 |
| 4.98 | 0.413 | 0.873 | 0.261 | 2.044 |
| 6.05 | 0.404 | 0.781 | 0.224 | 1.882 |
| 7.13 | 0.435 | 0.720 | 0.188 | 1.183 |
| 8.22 | 0.453 | 0.685 | 0.148 | 0.277 |
| 9.31 | 0.481 | 0.672 | 0.131 | 0.035 |

A hop's forward barrier is its saddle less its start, and its backward one the saddle less its end. The last column is the furthest that any other atom ends from where it began, which is large when the hop rearranges its surroundings.

| Hop | Length (Å) | Start (eV) | Saddle (eV) | End (eV) | Forward (eV) | Back (eV) | Steps | Others move (Å) |
| --- | --- | --- | --- | --- | --- | --- | --- | --- |
| 1 | 4.05 | 0.035 | 1.413 | 0.001 | 1.379 | 1.412 | 45 | 0.22 |
| 2 | 4.13 | 1.100 | 2.345 | 1.112 | 1.245 | 1.233 | 48 | 0.45 |
| 3 | 4.14 | 1.099 | 2.394 | 1.113 | 1.295 | 1.281 | 47 | 0.48 |
| 4 | 4.23 | 0.000 | 1.256 | 0.035 | 1.256 | 1.221 | 109 | 0.61 |
| 5 | 4.55 | 0.037 | 2.016 | 0.035 | 1.979 | 1.981 | 71 | 0.63 |
| 6 | 4.85 | 1.101 | 1.810 | 1.099 | 0.709 | 0.711 | 224 | 0.27 |
| 7 | 4.88 | 1.111 | 1.753 | 0.001 | 0.641 | 1.752 | 132 | 0.37 |
| 8 | 4.90 | 1.099 | 1.860 | 1.113 | 0.760 | 0.747 | 231 | 0.36 |
| 9 | 4.90 | did not converge |  |  |  |  |  |  |
| 10 | 4.91 | 1.099 | 1.765 | 0.000 | 0.666 | 1.765 | 118 | 0.35 |
| 11 | 4.95 | 1.112 | 1.831 | 1.112 | 0.720 | 0.720 | 66 | 0.37 |
| 12 | 5.00 | 1.101 | 1.575 | 0.035 | 0.474 | 1.540 | 366 | 0.36 |
| 13 | 5.01 | 1.112 | 2.044 | 0.035 | 0.932 | 2.009 | 128 | 0.34 |
| 14 | 5.71 | did not converge |  |  |  |  |  |  |

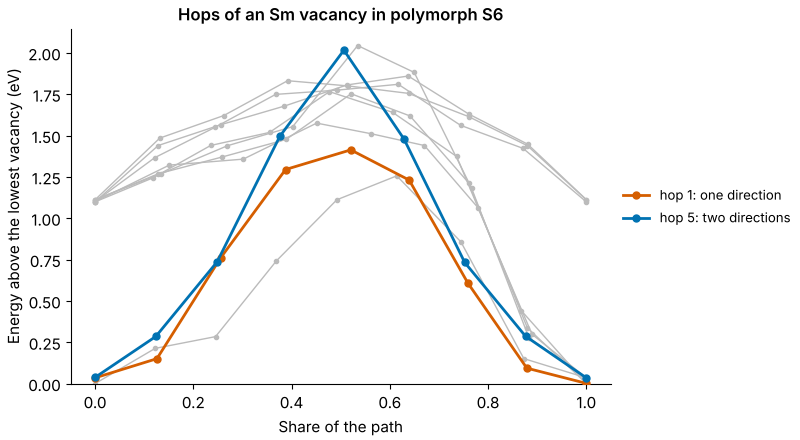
The energy along the ten lowest hops of an Sm vacancy in polymorph S6, with a point for each image of the band. The coloured ones are those that first open a way across the crystal.

The ends also give a vacancy's energy on each kind of site. Where the lowest and highest differ, the vacancy can relax in more than one way.

| Atoms | Lowest end (eV) | Highest end (eV) |
| --- | --- | --- |
| 28 and 29 | 0.000 | 0.001 |
| 27 and 30 | 0.035 | 0.037 |
| 23 and 24 | 1.099 | 1.101 |
| 25 and 26 | 1.111 | 1.113 |

An easy hop may only rattle a vacancy between two sites. So the hops and their copies under the symmetry were added in order of their saddles, until they joined a site to its own image in another cell. That saddle, measured from the lowest vacancy, is the barrier to crossing the crystal.

| Crosses | Barrier (eV) | Set by hop |
| --- | --- | --- |
| along [0 1 0] | 1.413 | 1 |
| within the (1 0 0) planes | 2.016 | 5 |

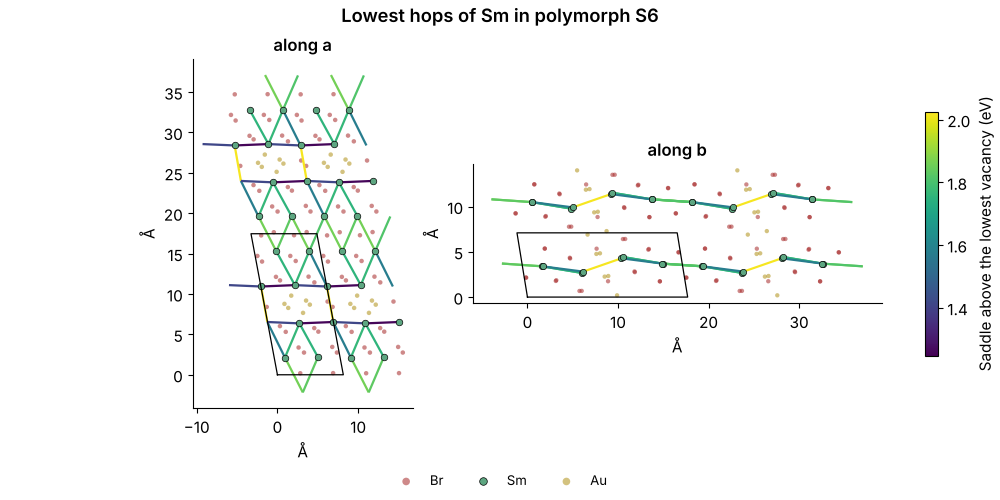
The Sm sites of polymorph S6 (outlined) and the hops between them whose saddles lie at most 2.02 eV above the lowest vacancy, drawn as straight lines and coloured by that height. They cross the crystal within the (1 0 0) planes. The black outline is the smallest cell (a, b, c = 7.29, 8.27, 17.92 Å; α, β, γ = 99°, 98°, 99°), whose axes needn't be the conventional cell's. Hops that overlap in projection may lie at different depths.

A vacancy's strain and charge reach its images, so the limiting hops were found again in 3×3×1 cells (324 sites, 17.5 Å wide). The largest of the changes in a hop's forward barrier, its backward barrier and its saddle's height above the band's lowest point is taken as the error, or 0.01 eV if it's less.

| Hop | The band's energies in the larger box (eV) | Forward and back there (eV) | In the first box (eV) |
| --- | --- | --- | --- |
| 1 | 0.000, 0.093, 0.669, 1.170, 1.285, 1.141, 0.541, 0.039, -0.055 | 1.285, 1.339 | 1.379, 1.412 |
| 5 | 0.000, 0.316, 0.822, 1.556, 2.079, 1.468, 0.737, 0.258, -0.004 | 2.079, 2.083 | 1.979, 1.981 |

An Sm vacancy crosses the crystal along [0 1 0] over 1.41 ± 0.09 eV and within the (1 0 0) planes over 2.02 ± 0.10 eV. The error is the change in the limiting hop's own barrier in a larger box,
  though a way in more directions may need an earlier row's hop too, and share its error. It leaves out any change in that hop's height above the lowest vacancy, and the potential's own error. No chain of the hops tried crosses it in the third direction. Of the 14 bands, 2 did not converge and are left out, so an easier way may exist.

With no vacancies put in, no diffusion of Sm through the framework was resolved in 40 ps at up to 925 K.

### Hops of an Au vacancy

Taking out one Au ion leaves a cell of charge -1, by the nominal charges, and that was given to the potential. The box was 2×2×1 cells, with 144 sites and a width of 14.2 Å. All energies are differences at one charge. In P-1 the cell's 6 Au sites are of 3 kinds, with 21 distinct hops of up to 6.5 Å. The shortest, and any others needed to join the sites, were calculated, 20 in all. A longer hop, or a way through another element's sites, can be easier, so the barriers below are upper bounds in that respect.

For each hop both ends were relaxed, and a band of seven images between them was relaxed with its highest image climbing to the saddle, until no nudged force was over 0.03 eV/Å. Each band follows, with the moving ion's fractional coordinates. Energies are measured from the lowest point of all the bands, which is the vacancy's lowest form and can lie between two sites. A band can settle on a ridge or fail to converge, so those that failed, and those within 0.25 eV of the highest crossing, were tried twice more from other starts. The lowest is kept.

In hops 1 and 3 the ends merged: once they were relaxed, no atom differed by 0.5 Å between them. There is then no real hop, since the two sites share one split vacancy, and such a pair counts as joined.

Hop 2 takes the ion from the site of atom 35 in cell [0 0 0] to that of atom 31. At the highest image its neighbours are Au at 2.86, Au at 2.90, Sm at 3.02, Sm at 3.04, Sm at 3.04, Br at 3.23 Å. The tries that converged had saddles at 0.684, 0.635 and 0.635 eV.

| Path (Å) | x | y | z | Energy (eV) |
| --- | --- | --- | --- | --- |
| 0.00 | 0.331 | 0.628 | 0.518 | 0.178 |
| 0.60 | 0.349 | 0.632 | 0.519 | 0.245 |
| 1.20 | 0.368 | 0.645 | 0.521 | 0.484 |
| 1.81 | 0.407 | 0.662 | 0.520 | 0.549 |
| 2.43 | 0.449 | 0.680 | 0.511 | 0.569 |
| 3.06 | 0.520 | 0.694 | 0.502 | 0.635 |
| 3.93 | 0.620 | 0.697 | 0.495 | 0.539 |
| 4.79 | 0.668 | 0.681 | 0.486 | 0.277 |
| 5.64 | 0.675 | 0.680 | 0.486 | 0.177 |

Hop 4 takes the ion from the site of atom 36 in cell [−1 0 0] to that of atom 35. At the highest image its neighbours are Br at 2.56, Au at 2.58, Au at 2.69, Au at 3.00, Br at 3.04, Sm at 3.19 Å. The tries that converged had saddles at 0.704, 0.707 and 0.704 eV.

| Path (Å) | x | y | z | Energy (eV) |
| --- | --- | --- | --- | --- |
| 0.00 | 0.019 | 0.568 | 0.453 | 0.181 |
| 0.76 | 0.033 | 0.567 | 0.452 | 0.257 |
| 1.52 | 0.065 | 0.579 | 0.453 | 0.349 |
| 2.28 | 0.130 | 0.615 | 0.473 | 0.560 |
| 3.04 | 0.202 | 0.646 | 0.501 | 0.704 |
| 3.74 | 0.279 | 0.648 | 0.511 | 0.466 |
| 4.45 | 0.325 | 0.650 | 0.519 | 0.198 |
| 5.17 | 0.347 | 0.661 | 0.524 | 0.058 |
| 5.90 | 0.354 | 0.667 | 0.524 | 0.002 |

Hop 5 takes the ion from the site of atom 34 in cell [0 0 0] to that of atom 33. At the highest image its neighbours are Au at 2.63, Br at 2.64, Au at 2.65, Br at 3.09, Br at 3.10, Au at 3.27 Å. The tries that converged had saddles at 0.585, 0.584 and 0.586 eV.

| Path (Å) | x | y | z | Energy (eV) |
| --- | --- | --- | --- | --- |
| 0.00 | 0.293 | 0.328 | 0.502 | 0.002 |
| 0.82 | 0.293 | 0.324 | 0.506 | 0.085 |
| 1.63 | 0.267 | 0.314 | 0.509 | 0.263 |
| 2.44 | 0.195 | 0.290 | 0.503 | 0.508 |
| 3.23 | 0.119 | 0.282 | 0.505 | 0.584 |
| 3.96 | 0.064 | 0.285 | 0.507 | 0.530 |
| 4.68 | 0.057 | 0.320 | 0.535 | 0.538 |
| 5.37 | 0.043 | 0.378 | 0.557 | 0.295 |
| 6.06 | 0.022 | 0.427 | 0.569 | 0.175 |

Hop 6 takes the ion from the site of atom 35 in cell [0 0 0] to that of atom 33. At the highest image its neighbours are Br at 2.54, Au at 2.60, Au at 2.64, Sm at 3.15, Br at 3.16, Br at 3.43 Å. The tries that converged had saddles at 0.922, 0.920 and 0.923 eV.

| Path (Å) | x | y | z | Energy (eV) |
| --- | --- | --- | --- | --- |
| 0.00 | 0.353 | 0.668 | 0.523 | 0.002 |
| 0.74 | 0.337 | 0.657 | 0.532 | 0.153 |
| 1.47 | 0.294 | 0.637 | 0.554 | 0.639 |
| 2.20 | 0.242 | 0.603 | 0.579 | 0.904 |
| 2.93 | 0.188 | 0.561 | 0.593 | 0.920 |
| 3.61 | 0.124 | 0.515 | 0.594 | 0.850 |
| 4.29 | 0.055 | 0.465 | 0.582 | 0.437 |
| 4.98 | 0.024 | 0.435 | 0.573 | 0.245 |
| 5.67 | 0.021 | 0.426 | 0.569 | 0.181 |

Hop 7 takes the ion from the site of atom 36 in cell [−1 0 0] to that of atom 34. At the highest image its neighbours are Au at 2.57, Au at 2.69, Br at 2.70, Au at 2.79, Br at 2.85, Sm at 3.23 Å. The tries that converged had saddles at 0.853, 0.853 and 0.855 eV.

| Path (Å) | x | y | z | Energy (eV) |
| --- | --- | --- | --- | --- |
| 0.00 | 0.015 | 0.572 | 0.452 | 0.178 |
| 0.80 | 0.002 | 0.569 | 0.440 | 0.315 |
| 1.59 | -0.018 | 0.534 | 0.427 | 0.724 |
| 2.38 | -0.011 | 0.470 | 0.422 | 0.853 |
| 4.74 | 0.031 | 0.326 | 0.453 | 0.561 |
| 7.14 | 0.029 | 0.379 | 0.554 | 0.378 |
| 9.52 | 0.034 | 0.408 | 0.563 | 0.300 |
| 11.88 | 0.227 | 0.316 | 0.515 | 0.494 |
| 14.24 | 0.294 | 0.329 | 0.504 | 0.000 |

Hop 8 takes the ion from the site of atom 34 in cell [0 0 0] to that of atom 31. At the highest image its neighbours are Au at 2.51, Au at 2.51, Sm at 2.91, Sm at 2.92, Au at 3.72, Au at 3.78 Å. The tries that converged had saddles at 1.730, 1.732 and 1.743 eV.

| Path (Å) | x | y | z | Energy (eV) |
| --- | --- | --- | --- | --- |
| 0.00 | 0.326 | 0.317 | 0.514 | 0.177 |
| 1.10 | 0.323 | 0.331 | 0.512 | 0.351 |
| 2.19 | 0.349 | 0.371 | 0.512 | 0.732 |
| 3.26 | 0.400 | 0.435 | 0.511 | 1.314 |
| 4.33 | 0.500 | 0.511 | 0.502 | 1.730 |
| 5.40 | 0.600 | 0.585 | 0.495 | 1.305 |
| 6.46 | 0.653 | 0.642 | 0.491 | 0.691 |
| 7.50 | 0.676 | 0.673 | 0.489 | 0.343 |
| 8.52 | 0.674 | 0.685 | 0.487 | 0.179 |

Hop 9 takes the ion from the site of atom 35 in cell [0 0 0] to that of atom 32. At the highest image its neighbours are Au at 2.56, Au at 2.57, Sm at 3.00, Sm at 3.01, Au at 3.80, Au at 3.80 Å. The tries that converged had saddles at 1.539, 1.537 and 1.546 eV.

| Path (Å) | x | y | z | Energy (eV) |
| --- | --- | --- | --- | --- |
| 0.00 | 0.329 | 0.633 | 0.518 | 0.179 |
| 1.06 | 0.341 | 0.621 | 0.522 | 0.435 |
| 2.11 | 0.358 | 0.587 | 0.528 | 0.660 |
| 3.17 | 0.405 | 0.552 | 0.516 | 1.122 |
| 4.25 | 0.492 | 0.490 | 0.501 | 1.537 |
| 5.26 | 0.576 | 0.433 | 0.488 | 1.212 |
| 6.28 | 0.628 | 0.401 | 0.475 | 0.729 |
| 7.31 | 0.655 | 0.374 | 0.478 | 0.395 |
| 8.33 | 0.671 | 0.367 | 0.481 | 0.179 |

Hop 10 takes the ion from the site of atom 35 in cell [1 0 0] to that of atom 31. At the highest image its neighbours are Br at 2.62, Au at 2.67, Au at 2.69, Au at 2.70, Br at 2.79, Br at 2.89 Å. The tries that converged had saddles at 1.242, 1.245 and 1.246 eV.

| Path (Å) | x | y | z | Energy (eV) |
| --- | --- | --- | --- | --- |
| 0.00 | 1.319 | 0.642 | 0.528 | 0.177 |
| 0.87 | 1.301 | 0.654 | 0.537 | 0.320 |
| 1.73 | 1.244 | 0.662 | 0.557 | 0.977 |
| 2.59 | 1.166 | 0.662 | 0.576 | 1.242 |
| 3.73 | 1.054 | 0.668 | 0.572 | 1.130 |
| 4.89 | 0.967 | 0.719 | 0.556 | 1.105 |
| 6.06 | 0.851 | 0.734 | 0.540 | 0.932 |
| 7.23 | 0.749 | 0.718 | 0.516 | 0.517 |
| 8.41 | 0.699 | 0.688 | 0.495 | 0.177 |

Hop 11 takes the ion from the site of atom 35 in cell [1 0 0] to that of atom 32. At the highest image its neighbours are Br at 2.60, Au at 2.63, Au at 2.64, Au at 2.79, Au at 2.83, Br at 2.91 Å.

| Path (Å) | x | y | z | Energy (eV) |
| --- | --- | --- | --- | --- |
| 0.00 | 1.318 | 0.645 | 0.527 | 0.178 |
| 1.77 | 1.211 | 0.674 | 0.553 | 1.131 |
| 3.54 | 1.034 | 0.669 | 0.570 | 1.119 |
| 5.31 | 1.014 | 0.564 | 0.581 | 1.238 |
| 8.23 | 0.979 | 0.445 | 0.552 | 0.295 |
| 11.18 | 0.962 | 0.437 | 0.546 | 0.440 |
| 14.14 | 0.654 | 0.333 | 0.483 | 0.098 |
| 17.11 | 0.660 | 0.341 | 0.471 | 0.434 |
| 20.09 | 0.683 | 0.355 | 0.473 | 0.181 |

Hop 12 takes the ion from the site of atom 36 in cell [−1 0 0] to that of atom 31. At the highest image its neighbours are Br at 2.55, Au at 2.63, Au at 2.69, Au at 2.87, Au at 2.88, Br at 2.94 Å.

| Path (Å) | x | y | z | Energy (eV) |
| --- | --- | --- | --- | --- |
| 0.00 | -0.038 | 0.563 | 0.436 | 0.177 |
| 1.84 | -0.019 | 0.546 | 0.430 | 0.694 |
| 3.67 | 0.060 | 0.585 | 0.450 | 1.292 |
| 5.51 | 0.164 | 0.646 | 0.500 | 1.416 |
| 7.70 | 0.343 | 0.641 | 0.511 | 0.933 |
| 9.88 | 0.334 | 0.631 | 0.518 | 0.189 |
| 12.06 | 0.438 | 0.656 | 0.515 | 0.907 |
| 14.25 | 0.615 | 0.685 | 0.500 | 0.601 |
| 16.44 | 0.706 | 0.686 | 0.497 | 0.001 |

Hop 13 takes the ion from the site of atom 33 in cell [0 0 0] to that of atom 31. At the highest image its neighbours are Br at 2.53, Au at 2.55, Au at 2.72, Au at 2.78, Au at 2.81, Sm at 2.95 Å. The tries that converged had saddles at 1.821, 1.818 and 1.820 eV.

| Path (Å) | x | y | z | Energy (eV) |
| --- | --- | --- | --- | --- |
| 0.00 | 0.004 | 0.434 | 0.557 | 0.179 |
| 1.47 | 0.106 | 0.485 | 0.594 | 0.825 |
| 2.94 | 0.229 | 0.504 | 0.603 | 1.054 |
| 4.43 | 0.301 | 0.530 | 0.586 | 1.570 |
| 5.91 | 0.348 | 0.561 | 0.567 | 1.818 |
| 7.55 | 0.407 | 0.614 | 0.527 | 1.439 |
| 9.19 | 0.557 | 0.658 | 0.496 | 1.115 |
| 10.82 | 0.662 | 0.684 | 0.487 | 0.406 |
| 12.46 | 0.705 | 0.687 | 0.495 | 0.002 |

Hop 14 takes the ion from the site of atom 33 in cell [0 0 0] to that of atom 32. At the highest image its neighbours are Au at 2.64, Au at 2.70, Br at 2.73, Br at 2.81, Sm at 3.08, Au at 3.11 Å.

| Path (Å) | x | y | z | Energy (eV) |
| --- | --- | --- | --- | --- |
| 0.00 | 0.003 | 0.435 | 0.556 | 0.177 |
| 1.27 | 0.011 | 0.460 | 0.569 | 0.327 |
| 2.55 | 0.085 | 0.472 | 0.594 | 0.738 |
| 3.85 | 0.188 | 0.433 | 0.610 | 0.798 |
| 5.16 | 0.195 | 0.401 | 0.604 | 0.756 |
| 6.48 | 0.251 | 0.350 | 0.563 | 0.854 |
| 8.37 | 0.401 | 0.304 | 0.502 | 0.553 |
| 10.26 | 0.547 | 0.315 | 0.488 | 0.362 |
| 12.14 | 0.654 | 0.346 | 0.474 | 0.002 |

Hop 16 takes the ion from the site of atom 36 in cell [−1 0 0] to that of atom 32. At the highest image its neighbours are Br at 2.48, Au at 2.61, Au at 2.72, Au at 2.82, Br at 3.03, Sm at 3.09 Å.

| Path (Å) | x | y | z | Energy (eV) |
| --- | --- | --- | --- | --- |
| 0.00 | -0.040 | 0.564 | 0.435 | 0.178 |
| 2.10 | -0.018 | 0.528 | 0.429 | 0.357 |
| 4.20 | 0.025 | 0.362 | 0.445 | 0.458 |
| 6.28 | 0.007 | 0.371 | 0.443 | 0.483 |
| 8.38 | 0.029 | 0.371 | 0.447 | 0.785 |
| 10.48 | 0.139 | 0.304 | 0.463 | 0.802 |
| 13.13 | 0.305 | 0.318 | 0.510 | 0.250 |
| 15.77 | 0.484 | 0.307 | 0.497 | 0.665 |
| 18.41 | 0.654 | 0.345 | 0.475 | 0.001 |

Hop 19 takes the ion from the site of atom 36 in cell [−1 −1 0] to that of atom 34. At the highest image its neighbours are Br at 2.48, Br at 2.50, Br at 2.73, Br at 3.00, Sm at 3.25, Br at 3.29 Å. The tries that converged had saddles at 2.191, 2.189 and 2.188 eV.

| Path (Å) | x | y | z | Energy (eV) |
| --- | --- | --- | --- | --- |
| 0.00 | -0.035 | -0.432 | 0.439 | 0.176 |
| 1.50 | -0.006 | -0.306 | 0.452 | 0.690 |
| 3.00 | 0.035 | -0.181 | 0.498 | 0.783 |
| 4.51 | -0.046 | -0.152 | 0.434 | 1.424 |
| 6.02 | -0.033 | 0.000 | 0.411 | 2.188 |
| 7.40 | 0.002 | 0.159 | 0.444 | 1.453 |
| 8.78 | 0.107 | 0.256 | 0.455 | 0.790 |
| 10.18 | 0.251 | 0.283 | 0.481 | 0.496 |
| 11.58 | 0.319 | 0.310 | 0.504 | 0.002 |

Hop 20 takes the ion from the site of atom 35 in cell [0 −1 0] to that of atom 32. At the highest image its neighbours are Au at 2.64, Au at 2.68, Sm at 2.85, Sm at 2.86, Br at 2.94, Br at 3.02 Å.

| Path (Å) | x | y | z | Energy (eV) |
| --- | --- | --- | --- | --- |
| 0.00 | 0.330 | -0.351 | 0.525 | 0.182 |
| 1.90 | 0.377 | -0.247 | 0.513 | 0.950 |
| 3.79 | 0.405 | -0.148 | 0.512 | 2.160 |
| 5.66 | 0.506 | 0.015 | 0.500 | 2.847 |
| 6.84 | 0.578 | 0.116 | 0.490 | 2.515 |
| 8.01 | 0.617 | 0.194 | 0.487 | 1.656 |
| 9.19 | 0.628 | 0.266 | 0.484 | 1.067 |
| 10.36 | 0.638 | 0.307 | 0.479 | 0.475 |
| 11.54 | 0.669 | 0.351 | 0.475 | 0.177 |

A hop's forward barrier is its saddle less its start, and its backward one the saddle less its end. The last column is the furthest that any other atom ends from where it began, which is large when the hop rearranges its surroundings.

| Hop | Length (Å) | Start (eV) | Saddle (eV) | End (eV) | Forward (eV) | Back (eV) | Steps | Others move (Å) |
| --- | --- | --- | --- | --- | --- | --- | --- | --- |
| 1 | 2.60 | 0.000 | ends merged | 0.002 |  |  |  | 0.03 |
| 2 | 2.67 | 0.178 | 0.635 | 0.177 | 0.457 | 0.458 | 89 | 1.36 |
| 3 | 2.74 | 0.177 | ends merged | 0.179 |  |  |  | 0.04 |
| 4 | 2.76 | 0.181 | 0.704 | 0.002 | 0.522 | 0.702 | 100 | 1.47 |
| 5 | 2.77 | 0.002 | 0.584 | 0.175 | 0.582 | 0.409 | 106 | 1.50 |
| 6 | 2.77 | 0.002 | 0.920 | 0.181 | 0.918 | 0.739 | 78 | 1.17 |
| 7 | 3.74 | 0.178 | 0.853 | 0.000 | 0.675 | 0.853 | 367 | 1.48 |
| 8 | 3.80 | 0.177 | 1.730 | 0.179 | 1.553 | 1.551 | 82 | 1.20 |
| 9 | 3.85 | 0.179 | 1.537 | 0.179 | 1.359 | 1.359 | 82 | 1.29 |
| 10 | 4.76 | 0.177 | 1.242 | 0.177 | 1.065 | 1.065 | 84 | 1.41 |
| 11 | 4.89 | 0.178 | 1.238 | 0.181 | 1.060 | 1.057 | 354 | 1.33 |
| 12 | 5.03 | 0.177 | 1.416 | 0.001 | 1.239 | 1.415 | 213 | 1.39 |
| 13 | 5.23 | 0.179 | 1.818 | 0.002 | 1.639 | 1.816 | 204 | 1.35 |
| 14 | 5.25 | 0.177 | 0.854 | 0.002 | 0.677 | 0.853 | 110 | 1.37 |
| 15 | 5.57 | did not converge |  |  |  |  |  |  |
| 16 | 5.64 | 0.178 | 0.802 | 0.001 | 0.624 | 0.800 | 329 | 1.32 |
| 17 | 6.04 | did not converge |  |  |  |  |  |  |
| 18 | 6.11 | did not converge |  |  |  |  |  |  |
| 19 | 6.11 | 0.176 | 2.188 | 0.002 | 2.012 | 2.186 | 93 | 1.36 |
| 20 | 6.24 | 0.182 | 2.847 | 0.177 | 2.665 | 2.669 | 262 | 1.39 |

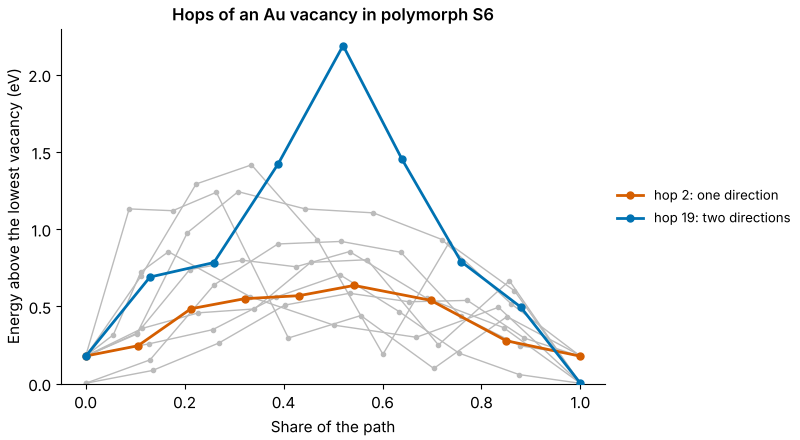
The energy along the ten lowest hops of an Au vacancy in polymorph S6, and 1 more that opens a way across, with a point for each image of the band. Those whose ends merged are left out. The coloured ones are those that first open a way across the crystal.

The ends also give a vacancy's energy on each kind of site. Where the lowest and highest differ, the vacancy can relax in more than one way.

| Atoms | Lowest end (eV) | Highest end (eV) |
| --- | --- | --- |
| 33 and 36 | 0.000 | 0.002 |
| 31 and 34 | 0.175 | 0.179 |
| 32 and 35 | 0.177 | 0.182 |

An easy hop may only rattle a vacancy between two sites. So the hops and their copies under the symmetry were added in order of their saddles, until they joined a site to its own image in another cell. That saddle, measured from the lowest vacancy, is the barrier to crossing the crystal.

| Crosses | Barrier (eV) | Set by hop |
| --- | --- | --- |
| along [1 0 0] | 0.635 | 2 |
| within the (0 0 1) planes | 2.188 | 19 |

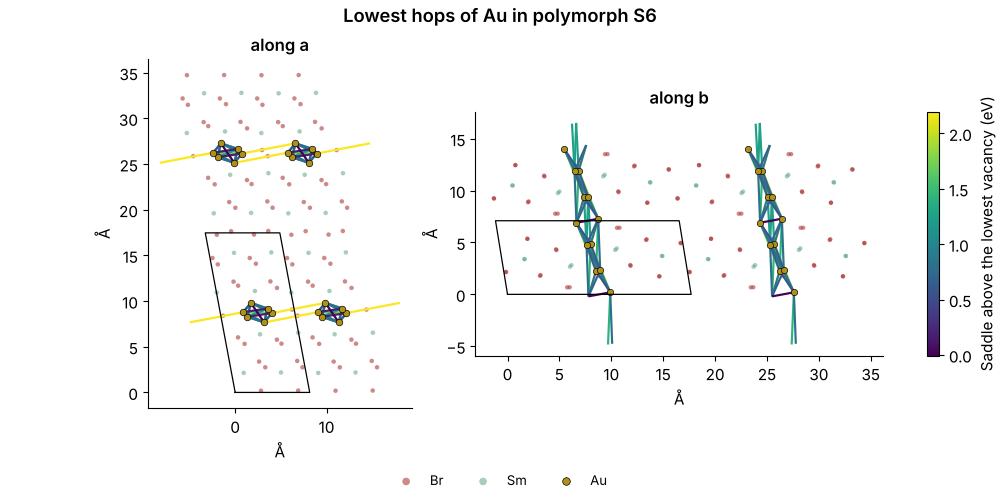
The Au sites of polymorph S6 (outlined) and the hops between them whose saddles lie at most 2.19 eV above the lowest vacancy, drawn as straight lines and coloured by that height. They cross the crystal within the (0 0 1) planes. The black outline is the smallest cell (a, b, c = 7.29, 8.27, 17.92 Å; α, β, γ = 99°, 98°, 99°), whose axes needn't be the conventional cell's. Hops that overlap in projection may lie at different depths. Some lines join two sites that share one split vacancy.

A vacancy's strain and charge reach its images, so the limiting hops were found again in 3×3×1 cells (324 sites, 17.5 Å wide). The largest of the changes in a hop's forward barrier, its backward barrier and its saddle's height above the band's lowest point is taken as the error, or 0.01 eV if it's less.

| Hop | The band's energies in the larger box (eV) | Forward and back there (eV) | In the first box (eV) |
| --- | --- | --- | --- |
| 2 | 0.000, 0.090, 0.354, 0.448, 0.479, 0.414, 0.213, 0.035, -0.001 | 0.479, 0.480 | 0.457, 0.458 |
| 19 | 0.000, 0.456, 0.652, 1.323, 2.019, 1.263, 0.618, 0.312, -0.090 | 2.019, 2.109 | 2.012, 2.186 |

An Au vacancy crosses the crystal along [1 0 0] over 0.64 ± 0.02 eV and within the (0 0 1) planes over 2.19 ± 0.08 eV. The error is the change in the limiting hop's own barrier in a larger box,
  though a way in more directions may need an earlier row's hop too, and share its error. It leaves out any change in that hop's height above the lowest vacancy, and the potential's own error. No chain of the hops tried crosses it in the third direction. Of the 20 bands, 3 did not converge and are left out, so an easier way may exist.

With no vacancies put in, the molecular dynamics of the perfect crystal resolved a D for Au at 925 K (only as an upper limit at 925 K). At 925 K it was at most 4.2 × 10⁻⁶ cm²/s, with 25 of 36 atoms beyond 2 Å and 0 beyond 6 Å. Of the other atoms 1% went beyond 2 Å.

### Diffusion of Br with vacancies

A perfect crystal this small has no vacancies, so 3 of its 132 Br ions were taken out, the first at random and the rest far from it, and the cell was given a charge of +3. That stands for a doped sample whose dopants don't trap the vacancies. Each run had the lattice of the perfect crystal at its temperature, settled for 10 ps and was followed for 120 ps. D is a sixth of the slope of the mean squared displacement, between a tenth and four tenths of the run, with an error from resampling the ions. A hop is a move of over 1.8 Å in 2 ps. A run counts if under a tenth of the other atoms ended over 2 Å from where they began, and either D is over three times its error with ten ions beyond 2 Å, or over twice its error with five beyond 6 Å.

| Time (ps) | 670 K (Å²) | 730 K (Å²) | 800 K (Å²) | 860 K (Å²) | 920 K (Å²) |
| --- | --- | --- | --- | --- | --- |
| 0.1 | 0.145 | 0.162 | 0.181 | 0.195 | 0.214 |
| 0.2 | 0.259 | 0.293 | 0.336 | 0.368 | 0.432 |
| 0.3 | 0.292 | 0.334 | 0.392 | 0.433 | 0.559 |
| 0.6 | 0.355 | 0.414 | 0.493 | 0.539 | 0.784 |
| 1.1 | 0.374 | 0.451 | 0.543 | 0.581 | 0.962 |
| 2.0 | 0.415 | 0.528 | 0.626 | 0.642 | 1.130 |
| 3.7 | 0.398 | 0.512 | 0.682 | 0.644 | 1.352 |
| 6.6 | 0.422 | 0.516 | 0.762 | 0.665 | 1.632 |
| 12.0 | 0.441 | 0.524 | 0.825 | 0.709 | 1.985 |
| 18.0 | 0.427 | 0.541 | 0.861 | 0.765 | 2.391 |
| 24.0 | 0.464 | 0.564 | 0.821 | 0.767 | 2.736 |
| 30.0 | 0.469 | 0.621 | 0.810 | 0.734 | 2.991 |
| 36.0 | 0.462 | 0.639 | 0.882 | 0.770 | 3.335 |
| 42.0 | 0.511 | 0.683 | 0.828 | 0.755 | 3.603 |
| 48.0 | 0.476 | 0.760 | 0.845 | 0.795 | 3.820 |

| T (K) | Hops | Ions beyond 2 Å | Beyond 6 Å | Other atoms moved (%) | D (cm²/s) |
| --- | --- | --- | --- | --- | --- |
| 670 | 4 | 1 | 0 | 4 | not resolved |
| 730 | 3 | 3 | 0 | 15 | not given |
| 800 | 9 | 0 | 0 | 36 | not given |
| 860 | 8 | 7 | 0 | 30 | not given |
| 920 | 142 | 54 | 2 | 42 | not given |

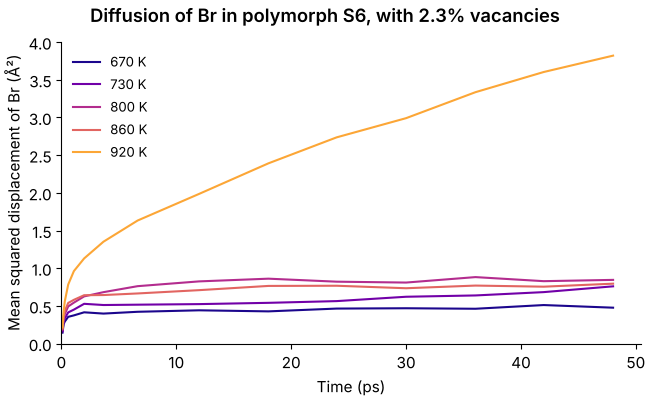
The mean squared displacement of Br in polymorph S6 with 2.3% of its sites empty.

With 3 vacancies on 132 Br sites (2.3%), no run gave a diffusion coefficient. At 670 K too little motion was seen in 120 ps. At 730, 800, 860 and 920 K a tenth or more of the other atoms moved too. The number of vacancies was chosen and not calculated, and an undoped crystal would usually have far fewer and conduct less.

In the bands of Br the potential warned, for 52% of the configurations, that its answers are less reliable.

In the bands of Sm and Au taken together the potential warned, for 65% of the configurations, that its answers are less reliable.

In the runs with vacancies the potential warned, for 99% of the configurations, that its answers are less reliable.

## Valence photoemission of Sm4Au3Br11, polymorph S6

An X-ray ejects a valence electron from close to a nucleus, where its orbital is much as in the free atom. So the spectrum is the density of filled states, with each element's s, p, d and f parts weighted by that atomic shell's cross-section: I(E) = Σ (σ/s) × D(E), with s the share that is explained below. The weights fall at different rates as the photons harden, so two photon energies tell the orbitals apart.

The states are from r²SCAN, at a cutoff of 500 eV, on the structure that r²SCAN+rVV10 relaxed, and are repeated in LAK, a meta-GGA of another design, for an error bar. Their energies are Kohn–Sham levels, which put localised bands at too small a binding energy. Spin–orbit splitting, satellites, lifetimes and the angle of emission are left out. Spectra are broadened to 0.6 eV at half height.

A cross-section is for a whole electron, while D(E) counts only the part of each state that lies inside the atoms' spheres. So each cross-section is divided by the share of the free atom's orbital that lies inside the same sphere. That is rough where the share is small, as for a cation's empty outer shells.

Nothing bound by more than 34 eV is shown.

Polymorph S6 has the space group P-1 and 36 atoms in its cell. Taken as metals: Sm4Au3Br11, SmBr3, Sm2Br5, Au.

Spins in S6 are collinear and opposed, the lowest order found in this cell; in SmBr3 are parallel (ferromagnetic), as relaxed, which need not be the lowest order; in Sm2Br5 are parallel (ferromagnetic), as relaxed, which need not be the lowest order. The atoms of S6 stay where they were relaxed with parallel spins, and ± leaves out relaxing them again. No phase here has a Hubbard U.

For reference, SmBr3, Sm2Br5 and Au are relaxed in the same way and put through the same calculation. They made up the lowest mixture of competing phases at 0 K in the learned potential of the structure search. DFT may favour another mixture, so a sample that split could hold other phases, with other spectra.

The cross-sections are calculated for free atoms in their ground configurations, in the Hartree–Fock–Slater model, without relativity. For each electron of a shell l they are σ = (4π²αω/3)[l R(l − 1)² + (l + 1) R(l + 1)²]/(2l + 1), with R the radial dipole integral to the continuum. Each orbital is given the cross-section of the element's outermost shell of that kind. Where the filled s or p shell beneath is in the valence too, states within 6 eV of that deep band's peak are given the deep shell's cross-section instead. A d or f part with no such shell in the valence is mostly the neighbours' tails, and gets no weight.

| Shell | Level in the free atom (eV) | Barns per electron at 1.5 keV | Barns per electron at 6 keV | Radius set for the sphere (Å) | Share inside it |
| --- | --- | --- | --- | --- | --- |
| Br 4s | -23.4 | 1240 | 75.1 | 1.2 | 0.854 |
| Br 4p | -11.2 | 868 | 23.5 | 1.2 | 0.684 |
| Sm 6s | -4.8 | 161 | 11.5 | 1.45 | 0.109 |
| Sm 6p | -2.8 | 72.8 | 4.03 | 1.45 | 0.0292 |
| Sm 5p | -26.8 | 1700 | 94 | 1.45 | 0.953 |
| Sm 5d | -4.7 | 682 | 14.4 | 1.45 | 0.61 |
| Sm 4f | -13.2 | 2080 | 8.53 | 1.45 | 0.994 |
| Au 6s | -6.5 | 273 | 21.2 | 1.36 | 0.304 |
| Au 6p | -3.3 | 84.4 | 5.98 | 1.36 | 0.0732 |
| Au 5d | -12.6 | 2590 | 94.9 | 1.36 | 0.938 |

### Sm4Au3Br11, polymorph S6

In r²SCAN, on a 5×5×2 mesh, the Fermi level is at 2.4221 eV. The settings and the last cycles are below, and then, as a sample of VASP's projections, those of the highest filled band of spin up at the first k-point. The atoms are 22 Br, 8 Sm, 6 Au, in that order.

```
ENCUT = 500
ISMEAR = 0
SIGMA = 0.1
ISPIN = 2
METAGGA = R2SCAN
LORBIT = 1
RWIGS = 1.2 1.45 1.36

       N       E                     dE             d eps       ncg     rms          rms(c)
DAV:   6    -0.944636378394E+03   -0.45835E-04   -0.44229E-05 23685   0.439E-02    0.977E-02
DAV:   7    -0.944636388466E+03   -0.10072E-04   -0.22496E-05 21270   0.333E-02
   1 F= -.94463639E+03 E0= -.94454055E+03  d E =-.191681E+00  mag=    21.2658

band   208 # energy    2.41985149 # occ.  0.51264707
ion      s     py     pz     px    dxy    dyz    dz2    dxz  x2-y2  fy3x2   fxyz   fyz2    fz3   fxz2   fzx2    fx3    tot
    1  0.000  0.001  0.000  0.000  0.000  0.000  0.000  0.000  0.000  0.000  0.000  0.000  0.000  0.000  0.000  0.000  0.001
    2  0.000  0.000  0.000  0.000  0.000  0.000  0.000  0.000  0.000  0.000  0.000  0.000  0.000  0.000  0.000  0.000  0.000
    3  0.000  0.000  0.000  0.000  0.000  0.000  0.000  0.000  0.000  0.000  0.000  0.000  0.000  0.000  0.000  0.000  0.000
    4  0.000  0.000  0.000  0.000  0.000  0.000  0.000  0.000  0.000  0.000  0.000  0.000  0.000  0.000  0.000  0.000  0.000
    5  0.000  0.000  0.000  0.000  0.000  0.000  0.000  0.000  0.000  0.000  0.000  0.000  0.000  0.000  0.000  0.000  0.001
    6  0.000  0.000  0.000  0.000  0.000  0.000  0.000  0.000  0.000  0.000  0.000  0.000  0.000  0.000  0.000  0.000  0.000
    7  0.000  0.000  0.000  0.000  0.000  0.000  0.000  0.000  0.000  0.000  0.000  0.000  0.000  0.000  0.000  0.000  0.000
    8  0.000  0.000  0.000  0.000  0.000  0.000  0.000  0.000  0.000  0.000  0.000  0.000  0.000  0.000  0.000  0.000  0.000
    9  0.000  0.000  0.000  0.000  0.000  0.000  0.000  0.000  0.000  0.000  0.000  0.000  0.000  0.000  0.000  0.000  0.000
   10  0.000  0.000  0.000  0.000  0.000  0.000  0.000  0.000  0.000  0.000  0.000  0.000  0.000  0.000  0.000  0.000  0.001
   11  0.000  0.000  0.000  0.000  0.000  0.000  0.000  0.000  0.000  0.000  0.000  0.000  0.000  0.000  0.000  0.000  0.000
   12  0.000  0.000  0.000  0.000  0.000  0.000  0.000  0.000  0.000  0.000  0.000  0.000  0.000  0.000  0.000  0.000  0.000
   13  0.000  0.001  0.000  0.000  0.000  0.000  0.000  0.000  0.000  0.000  0.000  0.000  0.000  0.000  0.000  0.000  0.001
   14  0.000  0.000  0.000  0.000  0.000  0.000  0.000  0.000  0.000  0.000  0.000  0.000  0.000  0.000  0.000  0.000  0.000
   15  0.000  0.000  0.000  0.000  0.000  0.000  0.000  0.000  0.000  0.000  0.000  0.000  0.000  0.000  0.000  0.000  0.000
   16  0.000  0.000  0.000  0.000  0.000  0.000  0.000  0.000  0.000  0.000  0.000  0.000  0.000  0.000  0.000  0.000  0.000
   17  0.000  0.000  0.000  0.001  0.000  0.000  0.000  0.000  0.000  0.000  0.000  0.000  0.000  0.000  0.000  0.000  0.001
   18  0.000  0.000  0.000  0.001  0.000  0.000  0.000  0.000  0.000  0.000  0.000  0.000  0.000  0.000  0.000  0.000  0.001
   19  0.000  0.000  0.000  0.000  0.000  0.000  0.000  0.000  0.000  0.000  0.000  0.000  0.000  0.000  0.000  0.000  0.001
   20  0.000  0.000  0.000  0.000  0.000  0.000  0.000  0.000  0.000  0.000  0.000  0.000  0.000  0.000  0.000  0.000  0.000
   21  0.000  0.001  0.000  0.000  0.000  0.000  0.000  0.000  0.000  0.000  0.000  0.000  0.000  0.000  0.000  0.000  0.001
   22  0.000  0.000  0.000  0.000  0.000  0.000  0.000  0.000  0.000  0.000  0.000  0.000  0.000  0.000  0.000  0.000  0.000
   23  0.000  0.000  0.000  0.000  0.000  0.000  0.000  0.000  0.000  0.006  0.087  0.006  0.054  0.062  0.000  0.074  0.288
   24  0.000  0.000  0.000  0.000  0.000  0.000  0.000  0.000  0.000  0.002  0.023  0.001  0.013  0.016  0.000  0.019  0.074
   25  0.000  0.000  0.000  0.000  0.000  0.000  0.000  0.000  0.000  0.019  0.006  0.001  0.008  0.020  0.013  0.000  0.067
   26  0.000  0.000  0.000  0.000  0.000  0.000  0.000  0.000  0.000  0.097  0.016  0.007  0.043  0.104  0.071  0.001  0.340
   27  0.000  0.000  0.000  0.000  0.000  0.000  0.000  0.000  0.000  0.000  0.000  0.000  0.001  0.001  0.000  0.001  0.003
   28  0.000  0.000  0.000  0.000  0.000  0.000  0.000  0.000  0.000  0.019  0.007  0.090  0.002  0.052  0.008  0.009  0.187
   29  0.000  0.000  0.000  0.000  0.000  0.000  0.000  0.000  0.000  0.000  0.000  0.000  0.000  0.000  0.000  0.000  0.000
   30  0.000  0.000  0.000  0.000  0.000  0.000  0.000  0.000  0.000  0.000  0.000  0.000  0.000  0.000  0.000  0.000  0.000
   31  0.000  0.000  0.000  0.000  0.000  0.000  0.000  0.000  0.000  0.000  0.000  0.000  0.000  0.000  0.000  0.000  0.000
   32  0.000  0.000  0.000  0.000  0.000  0.000  0.000  0.000  0.000  0.000  0.000  0.000  0.000  0.000  0.000  0.000  0.001
   33  0.000  0.000  0.000  0.000  0.000  0.000  0.000  0.000  0.000  0.000  0.000  0.000  0.000  0.000  0.000  0.000  0.000
   34  0.000  0.000  0.000  0.000  0.000  0.000  0.000  0.000  0.000  0.000  0.000  0.000  0.000  0.000  0.000  0.000  0.000
   35  0.000  0.000  0.000  0.000  0.000  0.000  0.000  0.000  0.000  0.000  0.000  0.000  0.000  0.000  0.000  0.000  0.001
   36  0.000  0.000  0.000  0.000  0.000  0.000  0.000  0.000  0.000  0.000  0.000  0.000  0.000  0.000  0.000  0.000  0.000
tot    0.000  0.006  0.001  0.003  0.000  0.001  0.001  0.001  0.001  0.144  0.139  0.106  0.120  0.254  0.093  0.104  0.973
```

The run in LAK gave nothing, since it ran out of time.

The filled states of r²SCAN, per eV and atom, summed from VASP's projections with a Gaussian of standard deviation 0.15 eV, and the two spectra in barns per eV and atom, are below. Rows with next to no filled states are left out.

| Binding energy (eV) | Br s | Br p | Sm s | Sm p | Sm d | Sm f | Au s | Au p | Au d | At 1.5 keV | At 6 keV |
| --- | --- | --- | --- | --- | --- | --- | --- | --- | --- | --- | --- |
| -0.4 | 0.000 | 0.000 | 0.000 | 0.000 | 0.000 | 0.008 | 0.000 | 0.000 | 0.000 | 81.6 | 0.444 |
| -0.2 | 0.000 | 0.002 | 0.000 | 0.000 | 0.000 | 0.092 | 0.001 | 0.000 | 0.001 | 202 | 1.22 |
| 0.0 | 0.000 | 0.005 | 0.000 | 0.000 | 0.001 | 0.197 | 0.003 | 0.001 | 0.004 | 292 | 2.13 |
| 0.2 | 0.000 | 0.007 | 0.000 | 0.000 | 0.001 | 0.091 | 0.008 | 0.002 | 0.009 | 325 | 2.94 |
| 0.4 | 0.000 | 0.009 | 0.000 | 0.000 | 0.001 | 0.069 | 0.008 | 0.003 | 0.012 | 526 | 4.49 |
| 0.6 | 0.000 | 0.020 | 0.000 | 0.000 | 0.001 | 0.421 | 0.006 | 0.003 | 0.018 | 1040 | 7.79 |
| 0.8 | 0.000 | 0.043 | 0.000 | 0.000 | 0.001 | 0.919 | 0.005 | 0.003 | 0.037 | 1490 | 11.8 |
| 1.0 | 0.000 | 0.086 | 0.000 | 0.000 | 0.002 | 0.600 | 0.005 | 0.003 | 0.050 | 1500 | 15.8 |
| 1.2 | 0.001 | 0.240 | 0.000 | 0.001 | 0.004 | 0.186 | 0.008 | 0.004 | 0.070 | 1490 | 22.5 |
| 1.4 | 0.001 | 0.483 | 0.000 | 0.003 | 0.010 | 0.409 | 0.010 | 0.005 | 0.119 | 1980 | 32.5 |
| 1.6 | 0.002 | 0.561 | 0.001 | 0.004 | 0.016 | 0.914 | 0.009 | 0.005 | 0.160 | 2620 | 41.4 |
| 1.8 | 0.002 | 0.521 | 0.001 | 0.005 | 0.018 | 0.911 | 0.008 | 0.004 | 0.183 | 2810 | 46.5 |
| 2.0 | 0.002 | 0.589 | 0.001 | 0.007 | 0.020 | 0.516 | 0.008 | 0.004 | 0.207 | 2590 | 50.8 |
| 2.2 | 0.003 | 0.694 | 0.001 | 0.009 | 0.026 | 0.265 | 0.008 | 0.004 | 0.271 | 2380 | 57.3 |
| 2.4 | 0.003 | 0.776 | 0.001 | 0.011 | 0.035 | 0.151 | 0.008 | 0.005 | 0.343 | 2320 | 64.3 |
| 2.6 | 0.003 | 0.761 | 0.002 | 0.011 | 0.038 | 0.083 | 0.009 | 0.005 | 0.415 | 2250 | 67.6 |
| 2.8 | 0.003 | 0.636 | 0.002 | 0.010 | 0.032 | 0.044 | 0.008 | 0.005 | 0.393 | 2090 | 65.7 |
| 3.0 | 0.004 | 0.570 | 0.003 | 0.010 | 0.029 | 0.024 | 0.006 | 0.005 | 0.367 | 1930 | 62.3 |
| 3.2 | 0.005 | 0.553 | 0.004 | 0.011 | 0.028 | 0.015 | 0.006 | 0.006 | 0.375 | 1820 | 59.6 |
| 3.4 | 0.005 | 0.536 | 0.005 | 0.011 | 0.026 | 0.010 | 0.005 | 0.006 | 0.346 | 1700 | 56.1 |
| 3.6 | 0.005 | 0.469 | 0.005 | 0.009 | 0.023 | 0.006 | 0.006 | 0.006 | 0.301 | 1550 | 51.5 |
| 3.8 | 0.004 | 0.432 | 0.006 | 0.008 | 0.022 | 0.005 | 0.006 | 0.007 | 0.279 | 1430 | 47.9 |
| 4.0 | 0.004 | 0.391 | 0.007 | 0.007 | 0.018 | 0.004 | 0.008 | 0.007 | 0.277 | 1370 | 46.2 |
| 4.2 | 0.003 | 0.323 | 0.006 | 0.005 | 0.014 | 0.002 | 0.011 | 0.009 | 0.313 | 1340 | 46.2 |
| 4.4 | 0.002 | 0.243 | 0.004 | 0.003 | 0.011 | 0.001 | 0.011 | 0.009 | 0.354 | 1330 | 46.5 |
| 4.6 | 0.002 | 0.180 | 0.003 | 0.003 | 0.007 | 0.001 | 0.011 | 0.009 | 0.384 | 1260 | 44.9 |
| 4.8 | 0.002 | 0.146 | 0.003 | 0.002 | 0.005 | 0.001 | 0.011 | 0.008 | 0.338 | 1120 | 40.1 |
| 5.0 | 0.001 | 0.101 | 0.003 | 0.001 | 0.003 | 0.000 | 0.010 | 0.006 | 0.257 | 950 | 34.3 |
| 5.2 | 0.001 | 0.062 | 0.001 | 0.001 | 0.002 | 0.000 | 0.012 | 0.004 | 0.261 | 833 | 30.4 |
| 5.4 | 0.001 | 0.041 | 0.001 | 0.001 | 0.001 | 0.000 | 0.017 | 0.004 | 0.254 | 745 | 27.5 |
| 5.6 | 0.001 | 0.030 | 0.001 | 0.001 | 0.001 | 0.000 | 0.019 | 0.003 | 0.210 | 635 | 23.7 |
| 5.8 | 0.001 | 0.029 | 0.000 | 0.000 | 0.001 | 0.000 | 0.017 | 0.002 | 0.155 | 512 | 19.2 |
| 6.0 | 0.001 | 0.029 | 0.000 | 0.000 | 0.001 | 0.000 | 0.017 | 0.002 | 0.131 | 393 | 14.9 |
| 6.2 | 0.001 | 0.020 | 0.000 | 0.000 | 0.000 | 0.000 | 0.018 | 0.002 | 0.077 | 273 | 10.6 |
| 6.4 | 0.001 | 0.012 | 0.000 | 0.000 | 0.000 | 0.000 | 0.019 | 0.002 | 0.036 | 174 | 7.07 |
| 6.6 | 0.001 | 0.010 | 0.000 | 0.000 | 0.000 | 0.000 | 0.025 | 0.002 | 0.024 | 117 | 5.14 |
| 6.8 | 0.001 | 0.009 | 0.000 | 0.000 | 0.000 | 0.000 | 0.030 | 0.002 | 0.019 | 85.4 | 3.99 |
| 7.0 | 0.000 | 0.006 | 0.000 | 0.000 | 0.000 | 0.000 | 0.020 | 0.001 | 0.010 | 54.7 | 2.65 |
| 7.2 | 0.000 | 0.002 | 0.000 | 0.000 | 0.000 | 0.000 | 0.006 | 0.000 | 0.002 | 25.5 | 1.26 |
| 7.4 | 0.000 | 0.000 | 0.000 | 0.000 | 0.000 | 0.000 | 0.000 | 0.000 | 0.000 | 7.82 | 0.39 |
| 13.8 | 0.002 | 0.000 | 0.000 | 0.000 | 0.000 | 0.000 | 0.000 | 0.000 | 0.000 | 61.3 | 3.67 |
| 14.0 | 0.063 | 0.000 | 0.000 | 0.003 | 0.000 | 0.000 | 0.000 | 0.000 | 0.000 | 217 | 13 |
| 14.2 | 0.340 | 0.000 | 0.000 | 0.014 | 0.001 | 0.000 | 0.000 | 0.000 | 0.000 | 467 | 28 |
| 14.4 | 0.485 | 0.000 | 0.000 | 0.018 | 0.002 | 0.000 | 0.000 | 0.000 | 0.000 | 690 | 41.4 |
| 14.6 | 0.532 | 0.000 | 0.000 | 0.016 | 0.002 | 0.000 | 0.000 | 0.000 | 0.000 | 840 | 50.4 |
| 14.8 | 0.658 | 0.000 | 0.001 | 0.026 | 0.002 | 0.000 | 0.000 | 0.000 | 0.000 | 937 | 56.2 |
| 15.0 | 0.665 | 0.000 | 0.001 | 0.029 | 0.002 | 0.000 | 0.000 | 0.000 | 0.000 | 931 | 55.9 |
| 15.2 | 0.553 | 0.000 | 0.001 | 0.023 | 0.002 | 0.000 | 0.000 | 0.000 | 0.000 | 782 | 46.9 |
| 15.4 | 0.316 | 0.000 | 0.001 | 0.012 | 0.001 | 0.000 | 0.000 | 0.000 | 0.000 | 569 | 34.1 |
| 15.6 | 0.197 | 0.000 | 0.000 | 0.007 | 0.000 | 0.000 | 0.001 | 0.000 | 0.001 | 447 | 26.8 |
| 15.8 | 0.360 | 0.000 | 0.000 | 0.011 | 0.001 | 0.000 | 0.001 | 0.001 | 0.002 | 412 | 24.7 |
| 16.0 | 0.229 | 0.000 | 0.000 | 0.007 | 0.000 | 0.000 | 0.001 | 0.001 | 0.001 | 311 | 18.7 |
| 16.2 | 0.053 | 0.000 | 0.000 | 0.002 | 0.000 | 0.000 | 0.000 | 0.000 | 0.000 | 152 | 9.15 |
| 16.4 | 0.003 | 0.000 | 0.000 | 0.000 | 0.000 | 0.000 | 0.000 | 0.000 | 0.000 | 45.6 | 2.73 |
| 18.0 | 0.000 | 0.000 | 0.000 | 0.008 | 0.000 | 0.000 | 0.000 | 0.000 | 0.000 | 148 | 8.2 |
| 18.2 | 0.001 | 0.000 | 0.000 | 0.139 | 0.000 | 0.000 | 0.000 | 0.000 | 0.000 | 517 | 28.6 |
| 18.4 | 0.009 | 0.001 | 0.000 | 0.672 | 0.000 | 0.000 | 0.000 | 0.000 | 0.000 | 1090 | 60 |
| 18.6 | 0.024 | 0.003 | 0.000 | 1.076 | 0.000 | 0.000 | 0.000 | 0.000 | 0.000 | 1410 | 78 |
| 18.8 | 0.025 | 0.002 | 0.000 | 0.713 | 0.000 | 0.000 | 0.000 | 0.000 | 0.000 | 1160 | 64.4 |
| 19.0 | 0.011 | 0.001 | 0.000 | 0.233 | 0.000 | 0.000 | 0.000 | 0.000 | 0.000 | 622 | 34.4 |
| 19.2 | 0.002 | 0.000 | 0.000 | 0.032 | 0.000 | 0.000 | 0.000 | 0.000 | 0.000 | 217 | 12 |
| 19.4 | 0.000 | 0.000 | 0.000 | 0.001 | 0.000 | 0.000 | 0.000 | 0.000 | 0.000 | 48.8 | 2.7 |
| 20.0 | 0.000 | 0.000 | 0.000 | 0.004 | 0.000 | 0.000 | 0.000 | 0.000 | 0.000 | 142 | 7.87 |
| 20.2 | 0.000 | 0.000 | 0.000 | 0.115 | 0.000 | 0.000 | 0.000 | 0.000 | 0.000 | 538 | 29.7 |
| 20.4 | 0.004 | 0.001 | 0.000 | 0.724 | 0.000 | 0.000 | 0.000 | 0.000 | 0.000 | 1190 | 65.5 |
| 20.6 | 0.010 | 0.002 | 0.000 | 1.270 | 0.000 | 0.000 | 0.000 | 0.000 | 0.000 | 1540 | 85.3 |
| 20.8 | 0.008 | 0.001 | 0.000 | 0.728 | 0.000 | 0.000 | 0.000 | 0.000 | 0.000 | 1200 | 66.3 |
| 21.0 | 0.002 | 0.000 | 0.000 | 0.136 | 0.000 | 0.000 | 0.000 | 0.000 | 0.000 | 558 | 30.8 |
| 21.2 | 0.000 | 0.000 | 0.000 | 0.008 | 0.000 | 0.000 | 0.000 | 0.000 | 0.000 | 155 | 8.58 |

The peaks at 1.5 keV are below.

| Phase | Binding energy (eV) | In LAK (eV) | Height (b/eV per atom) | Made of |
| --- | --- | --- | --- | --- |
| S6 | 1.8 | none | 2810 | Sm f 55%, Br p 25%, Au d 18% |
| S6 | 14.9 | none | 952 | Br s 95% |
| S6 | 18.6 | none | 1410 | Sm p 98% |
| S6 | 20.6 | none | 1540 | Sm p 99% |

### SmBr3, a competing phase

In r²SCAN, on a 10×6×4 mesh, the Fermi level is at 1.5174 eV. The settings and the last cycles are below, and then, as a sample of VASP's projections, those of the highest filled band of spin up at the first k-point. The atoms are 6 Br, 2 Sm, in that order.

```
ENCUT = 500
ISMEAR = 0
SIGMA = 0.1
ISPIN = 2
METAGGA = R2SCAN
LORBIT = 1
RWIGS = 1.2 1.45

       N       E                     dE             d eps       ncg     rms          rms(c)
DAV:  28    -0.168722909484E+03   -0.47623E-04   -0.55338E-05 22392   0.417E-02    0.748E-02
DAV:  29    -0.168722913913E+03   -0.44295E-05   -0.25694E-06 12344   0.169E-02
   1 F= -.16872291E+03 E0= -.16871558E+03  d E =-.146686E-01  mag=    10.0218

band    40 # energy    1.43490000 # occ.  0.87847307
ion      s     py     pz     px    dxy    dyz    dz2    dxz  x2-y2  fy3x2   fxyz   fyz2    fz3   fxz2   fzx2    fx3    tot
    1  0.000  0.000  0.000  0.045  0.000  0.000  0.000  0.000  0.000  0.000  0.000  0.000  0.000  0.000  0.000  0.000  0.045
    2  0.000  0.000  0.000  0.045  0.000  0.000  0.000  0.000  0.000  0.000  0.000  0.000  0.000  0.000  0.000  0.000  0.045
    3  0.000  0.000  0.000  0.091  0.000  0.000  0.000  0.000  0.000  0.000  0.000  0.000  0.000  0.000  0.000  0.000  0.091
    4  0.000  0.000  0.000  0.091  0.000  0.000  0.000  0.000  0.000  0.000  0.000  0.000  0.000  0.000  0.000  0.000  0.091
    5  0.000  0.000  0.000  0.045  0.000  0.000  0.000  0.000  0.000  0.000  0.000  0.000  0.000  0.000  0.000  0.000  0.045
    6  0.000  0.000  0.000  0.045  0.000  0.000  0.000  0.000  0.000  0.000  0.000  0.000  0.000  0.000  0.000  0.000  0.045
    7 -0.000  0.000  0.000  0.004  0.001  0.000  0.000  0.000  0.000  0.000  0.000  0.000  0.000  0.003  0.000  0.221  0.229
    8  0.000  0.000  0.000  0.004  0.001  0.000  0.000  0.000  0.000  0.000  0.000  0.000  0.000  0.003  0.000  0.221  0.229
tot    0.000  0.000  0.000  0.371  0.001  0.000  0.000  0.000  0.000  0.000  0.000  0.000  0.000  0.006  0.000  0.442  0.821
```

In LAK, on a 10×6×4 mesh, the Fermi level is at 1.6565 eV. The settings and the last cycles are below, and then, as a sample of VASP's projections, those of the highest filled band of spin up at the first k-point. The atoms are 6 Br, 2 Sm, in that order.

```
ENCUT = 500
ISMEAR = 0
SIGMA = 0.1
ISPIN = 2
METAGGA = LAK
LORBIT = 1
RWIGS = 1.2 1.45

       N       E                     dE             d eps       ncg     rms          rms(c)
DAV:  29     0.165672147678E+03   -0.12967E-04   -0.68682E-05 21712   0.933E-02    0.404E-01
DAV:  30     0.165672139864E+03   -0.78142E-05   -0.17883E-05 14992   0.343E-02
   1 F= 0.16567214E+03 E0= 0.16567360E+03  d E =-.292736E-02  mag=    10.0084

band    42 # energy    1.64046587 # occ.  0.58955105
ion      s     py     pz     px    dxy    dyz    dz2    dxz  x2-y2  fy3x2   fxyz   fyz2    fz3   fxz2   fzx2    fx3    tot
    1  0.000  0.001  0.078  0.000  0.000  0.000  0.000  0.000  0.000  0.000  0.000  0.000  0.000  0.000  0.000  0.000  0.079
    2  0.000  0.001  0.078  0.000  0.000  0.000  0.000  0.000  0.000  0.000  0.000  0.000  0.000  0.000  0.000  0.000  0.079
    3  0.000  0.000  0.104  0.000  0.000  0.000  0.000  0.000  0.000  0.000  0.000  0.000  0.000  0.000  0.000  0.000  0.104
    4  0.000  0.000  0.104  0.000  0.000  0.000  0.000  0.000  0.000  0.000  0.000  0.000  0.000  0.000  0.000  0.000  0.104
    5  0.000  0.001  0.078  0.000  0.000  0.000  0.000  0.000  0.000  0.000  0.000  0.000  0.000  0.000  0.000  0.000  0.079
    6  0.000  0.001  0.078  0.000  0.000  0.000  0.000  0.000  0.000  0.000  0.000  0.000  0.000  0.000  0.000  0.000  0.079
    7 -0.000  0.000  0.004  0.000  0.000  0.001  0.000  0.000  0.000  0.000  0.000  0.000  0.100  0.000  0.000  0.000  0.105
    8 -0.000  0.000  0.004  0.000  0.000  0.001  0.000  0.000  0.000  0.000  0.000  0.000  0.100  0.000  0.000  0.000  0.105
tot    0.000  0.002  0.525  0.000  0.000  0.003  0.001  0.000  0.000  0.000  0.000  0.000  0.200  0.000  0.000  0.000  0.732
```

The filled states of r²SCAN, per eV and atom, summed from VASP's projections with a Gaussian of standard deviation 0.15 eV, and the two spectra in barns per eV and atom, are below. Rows with next to no filled states are left out.

| Binding energy (eV) | Br s | Br p | Sm s | Sm p | Sm d | Sm f | At 1.5 keV | At 6 keV |
| --- | --- | --- | --- | --- | --- | --- | --- | --- |
| -0.4 | 0.000 | 0.001 | 0.000 | 0.000 | 0.000 | 0.003 | 46.6 | 0.488 |
| -0.2 | 0.000 | 0.011 | 0.000 | 0.000 | 0.000 | 0.025 | 196 | 2.17 |
| 0.0 | 0.000 | 0.087 | 0.000 | 0.001 | 0.001 | 0.111 | 595 | 6.63 |
| 0.2 | 0.001 | 0.268 | 0.000 | 0.003 | 0.004 | 0.412 | 1280 | 14.5 |
| 0.4 | 0.001 | 0.500 | 0.000 | 0.004 | 0.011 | 0.797 | 1960 | 23.8 |
| 0.6 | 0.002 | 0.782 | 0.001 | 0.005 | 0.021 | 0.728 | 2200 | 31.3 |
| 0.8 | 0.003 | 0.908 | 0.001 | 0.007 | 0.027 | 0.348 | 2060 | 35.3 |
| 1.0 | 0.003 | 0.930 | 0.001 | 0.009 | 0.035 | 0.222 | 1970 | 37.4 |
| 1.2 | 0.004 | 1.005 | 0.001 | 0.011 | 0.048 | 0.366 | 2090 | 38.7 |
| 1.4 | 0.004 | 0.915 | 0.001 | 0.011 | 0.047 | 0.588 | 2140 | 38.1 |
| 1.6 | 0.004 | 0.821 | 0.002 | 0.012 | 0.045 | 0.361 | 1910 | 35.5 |
| 1.8 | 0.005 | 0.832 | 0.003 | 0.012 | 0.047 | 0.157 | 1590 | 32.6 |
| 2.0 | 0.005 | 0.725 | 0.003 | 0.011 | 0.040 | 0.128 | 1460 | 29.5 |
| 2.2 | 0.006 | 0.572 | 0.004 | 0.010 | 0.029 | 0.272 | 1650 | 27.4 |
| 2.4 | 0.007 | 0.516 | 0.004 | 0.011 | 0.024 | 0.771 | 2010 | 27.3 |
| 2.6 | 0.007 | 0.544 | 0.005 | 0.012 | 0.023 | 0.838 | 2020 | 27.2 |
| 2.8 | 0.006 | 0.566 | 0.006 | 0.014 | 0.024 | 0.296 | 1550 | 25.2 |
| 3.0 | 0.004 | 0.512 | 0.006 | 0.011 | 0.025 | 0.062 | 1050 | 22.3 |
| 3.2 | 0.004 | 0.479 | 0.009 | 0.007 | 0.026 | 0.018 | 785 | 20.2 |
| 3.4 | 0.005 | 0.520 | 0.015 | 0.006 | 0.026 | 0.010 | 623 | 17.3 |
| 3.6 | 0.003 | 0.271 | 0.010 | 0.002 | 0.012 | 0.006 | 400 | 11.4 |
| 3.8 | 0.001 | 0.049 | 0.002 | 0.000 | 0.002 | 0.001 | 173 | 4.95 |
| 4.0 | 0.000 | 0.003 | 0.000 | 0.000 | 0.000 | 0.000 | 46.5 | 1.34 |
| 13.2 | 0.008 | 0.000 | 0.000 | 0.000 | 0.000 | 0.000 | 184 | 11 |
| 13.4 | 0.193 | 0.000 | 0.000 | 0.007 | 0.001 | 0.000 | 654 | 39.2 |
| 13.6 | 1.011 | 0.001 | 0.001 | 0.036 | 0.003 | 0.001 | 1400 | 84.1 |
| 13.8 | 1.584 | 0.001 | 0.001 | 0.047 | 0.005 | 0.001 | 1930 | 116 |
| 14.0 | 1.381 | 0.001 | 0.001 | 0.040 | 0.004 | 0.001 | 1830 | 110 |
| 14.2 | 0.787 | 0.001 | 0.002 | 0.027 | 0.002 | 0.000 | 1270 | 76.5 |
| 14.4 | 0.360 | 0.001 | 0.002 | 0.011 | 0.000 | 0.000 | 699 | 42 |
| 14.6 | 0.151 | 0.000 | 0.001 | 0.003 | 0.000 | 0.000 | 316 | 19 |
| 14.8 | 0.033 | 0.000 | 0.000 | 0.000 | 0.000 | 0.000 | 114 | 6.89 |
| 15.0 | 0.002 | 0.000 | 0.000 | 0.000 | 0.000 | 0.000 | 29.9 | 1.8 |
| 17.4 | 0.000 | 0.000 | 0.000 | 0.012 | 0.000 | 0.000 | 184 | 10.1 |
| 17.6 | 0.002 | 0.001 | 0.000 | 0.199 | 0.000 | 0.000 | 564 | 31.2 |
| 17.8 | 0.012 | 0.002 | 0.000 | 0.753 | 0.000 | 0.000 | 1010 | 56 |
| 18.0 | 0.022 | 0.003 | 0.000 | 0.794 | 0.000 | 0.000 | 1130 | 62.7 |
| 18.2 | 0.014 | 0.001 | 0.000 | 0.384 | 0.000 | 0.000 | 940 | 52 |
| 18.4 | 0.006 | 0.001 | 0.000 | 0.398 | 0.000 | 0.000 | 797 | 44.1 |
| 18.6 | 0.008 | 0.001 | 0.000 | 0.536 | 0.000 | 0.000 | 678 | 37.5 |
| 18.8 | 0.003 | 0.000 | 0.000 | 0.174 | 0.000 | 0.000 | 409 | 22.6 |
| 19.0 | 0.000 | 0.000 | 0.000 | 0.012 | 0.000 | 0.000 | 148 | 8.19 |
| 19.4 | 0.000 | 0.000 | 0.000 | 0.004 | 0.000 | 0.000 | 148 | 8.2 |
| 19.6 | 0.000 | 0.000 | 0.000 | 0.118 | 0.000 | 0.000 | 542 | 29.9 |
| 19.8 | 0.004 | 0.001 | 0.000 | 0.750 | 0.000 | 0.000 | 1180 | 65.2 |
| 20.0 | 0.009 | 0.002 | 0.000 | 1.166 | 0.000 | 0.000 | 1580 | 87.5 |
| 20.2 | 0.007 | 0.002 | 0.000 | 0.900 | 0.000 | 0.000 | 1390 | 76.7 |
| 20.4 | 0.003 | 0.001 | 0.000 | 0.389 | 0.000 | 0.000 | 813 | 44.9 |
| 20.6 | 0.000 | 0.000 | 0.000 | 0.043 | 0.000 | 0.000 | 306 | 16.9 |
| 20.8 | 0.000 | 0.000 | 0.000 | 0.001 | 0.000 | 0.000 | 69.6 | 3.85 |

The peaks at 1.5 keV are below. A peak's place in LAK is the energy that has the same share of the electrons above it.

| Phase | Binding energy (eV) | In LAK (eV) | Height (b/eV per atom) | Made of |
| --- | --- | --- | --- | --- |
| SmBr3 | 0.6 ± 0.2 | 0.8 | 2200 | Sm f 57%, Br p 41% |
| SmBr3 | 1.3 ± 0.2 | 1.5 | 2140 | Br p 55%, Sm f 41% |
| SmBr3 | 2.5 ± 0.4 | 2.9 | 2090 | Sm f 63%, Br p 33% |
| SmBr3 | 13.9 ± 0.1 | 14.0 | 1960 | Br s 95% |
| SmBr3 | 18.0 ± <0.1 | 18.0 | 1130 | Sm p 98% |
| SmBr3 | 20.0 ± 0.2 | 20.2 | 1580 | Sm p 99% |

### Sm2Br5, a competing phase

In r²SCAN, on a 9×5×3 mesh, the Fermi level is at 2.6396 eV. The settings and the last cycles are below, and then, as a sample of VASP's projections, those of the highest filled band of spin up at the first k-point. The atoms are 10 Br, 4 Sm, in that order.

```
ENCUT = 500
ISMEAR = 0
SIGMA = 0.1
ISPIN = 2
METAGGA = R2SCAN
LORBIT = 1
RWIGS = 1.2 1.45

       N       E                     dE             d eps       ncg     rms          rms(c)
DAV:   5    -0.310583336402E+03   -0.33423E-03   -0.11739E-04 17504   0.706E-02    0.772E-02
DAV:   6    -0.310583346331E+03   -0.99298E-05   -0.25608E-05 12136   0.287E-02
   1 F= -.31058335E+03 E0= -.31053148E+03  d E =-.103736E+00  mag=    22.0000

band    78 # energy    2.63199768 # occ.  0.54277184
ion      s     py     pz     px    dxy    dyz    dz2    dxz  x2-y2  fy3x2   fxyz   fyz2    fz3   fxz2   fzx2    fx3    tot
    1  0.000  0.000  0.000  0.000  0.000  0.000  0.000  0.000  0.000  0.000  0.000  0.000  0.000  0.000  0.000  0.000  0.000
    2  0.000  0.000  0.000  0.000  0.000  0.000  0.000  0.000  0.000  0.000  0.000  0.000  0.000  0.000  0.000  0.000  0.000
    3  0.000  0.000  0.003  0.000  0.000  0.000  0.000  0.000  0.000  0.000  0.000  0.000  0.000  0.000  0.000  0.000  0.003
    4  0.000  0.000  0.003  0.000  0.000  0.000  0.000  0.000  0.000  0.000  0.000  0.000  0.000  0.000  0.000  0.000  0.003
    5  0.000  0.000  0.001  0.000  0.000  0.000  0.000  0.000  0.000  0.000  0.000  0.000  0.000  0.000  0.000  0.000  0.001
    6  0.000  0.000  0.001  0.000  0.000  0.000  0.000  0.000  0.000  0.000  0.000  0.000  0.000  0.000  0.000  0.000  0.001
    7  0.000  0.000  0.000  0.002  0.000  0.000  0.000  0.000  0.000  0.000  0.000  0.000  0.000  0.000  0.000  0.000  0.002
    8  0.000  0.000  0.000  0.002  0.000  0.000  0.000  0.000  0.000  0.000  0.000  0.000  0.000  0.000  0.000  0.000  0.002
    9  0.000  0.000  0.000  0.000  0.000  0.000  0.000  0.000  0.000  0.000  0.000  0.000  0.000  0.000  0.000  0.000  0.000
   10  0.000  0.000  0.000  0.000  0.000  0.000  0.000  0.000  0.000  0.000  0.000  0.000  0.000  0.000  0.000  0.000  0.000
   11  0.000  0.000  0.000  0.000  0.000  0.000  0.000  0.000  0.000  0.000  0.000  0.000  0.000  0.000  0.000  0.001  0.001
   12  0.000  0.000  0.000  0.000  0.000  0.000  0.000  0.000  0.000  0.000  0.000  0.000  0.000  0.000  0.000  0.001  0.001
   13  0.000  0.000  0.000  0.000  0.000  0.000  0.000  0.000  0.000  0.000  0.000  0.000  0.014  0.000  0.463  0.000  0.478
   14  0.000  0.000  0.000  0.000  0.000  0.000  0.000  0.000  0.000  0.000  0.000  0.000  0.014  0.000  0.463  0.000  0.478
tot    0.000  0.000  0.007  0.004  0.000  0.000  0.001  0.000  0.002  0.000  0.000  0.000  0.027  0.000  0.927  0.002  0.970
```

In LAK, on a 9×5×3 mesh, the Fermi level is at 2.7693 eV. The settings and the last cycles are below, and then, as a sample of VASP's projections, those of the highest filled band of spin up at the first k-point. The atoms are 10 Br, 4 Sm, in that order.

```
ENCUT = 500
ISMEAR = 0
SIGMA = 0.1
ISPIN = 2
METAGGA = LAK
LORBIT = 1
RWIGS = 1.2 1.45

       N       E                     dE             d eps       ncg     rms          rms(c)
DAV:   6     0.296474656235E+03   -0.14843E-04   -0.16097E-05 13456   0.275E-02    0.140E-01
DAV:   7     0.296474653223E+03   -0.30119E-05   -0.68187E-06 12272   0.212E-02
   1 F= 0.29647465E+03 E0= 0.29652689E+03  d E =-.104469E+00  mag=    22.0000

band    78 # energy    2.75757767 # occ.  0.56579179
ion      s     py     pz     px    dxy    dyz    dz2    dxz  x2-y2  fy3x2   fxyz   fyz2    fz3   fxz2   fzx2    fx3    tot
    1  0.000  0.000  0.000  0.000  0.000  0.000  0.000  0.000  0.000  0.000  0.000  0.000  0.000  0.000  0.000  0.000  0.000
    2  0.000  0.000  0.000  0.000  0.000  0.000  0.000  0.000  0.000  0.000  0.000  0.000  0.000  0.000  0.000  0.000  0.000
    3  0.000  0.000  0.002  0.000  0.000  0.000  0.000  0.000  0.000  0.000  0.000  0.000  0.000  0.000  0.000  0.000  0.002
    4  0.000  0.000  0.002  0.000  0.000  0.000  0.000  0.000  0.000  0.000  0.000  0.000  0.000  0.000  0.000  0.000  0.002
    5  0.000  0.000  0.001  0.000  0.000  0.000  0.000  0.000  0.000  0.000  0.000  0.000  0.000  0.000  0.000  0.000  0.001
    6  0.000  0.000  0.001  0.000  0.000  0.000  0.000  0.000  0.000  0.000  0.000  0.000  0.000  0.000  0.000  0.000  0.001
    7  0.000  0.000  0.000  0.001  0.000  0.000  0.000  0.000  0.000  0.000  0.000  0.000  0.000  0.000  0.000  0.000  0.001
    8  0.000  0.000  0.000  0.001  0.000  0.000  0.000  0.000  0.000  0.000  0.000  0.000  0.000  0.000  0.000  0.000  0.001
    9  0.000  0.000  0.000  0.000  0.000  0.000  0.000  0.000  0.000  0.000  0.000  0.000  0.000  0.000  0.000  0.000  0.000
   10  0.000  0.000  0.000  0.000  0.000  0.000  0.000  0.000  0.000  0.000  0.000  0.000  0.000  0.000  0.000  0.000  0.000
   11  0.000  0.000  0.000  0.000  0.000  0.000  0.000  0.000  0.000  0.000  0.000  0.000  0.000  0.000  0.000  0.000  0.001
   12  0.000  0.000  0.000  0.000  0.000  0.000  0.000  0.000  0.000  0.000  0.000  0.000  0.000  0.000  0.000  0.000  0.001
   13  0.000  0.000  0.000  0.000  0.000  0.000  0.000  0.000  0.000  0.000  0.000  0.000  0.048  0.000  0.431  0.000  0.480
   14  0.000  0.000  0.000  0.000  0.000  0.000  0.000  0.000  0.000  0.000  0.000  0.000  0.048  0.000  0.431  0.000  0.480
tot    0.000  0.000  0.006  0.003  0.000  0.000  0.000  0.000  0.001  0.000  0.000  0.000  0.096  0.000  0.863  0.001  0.971
```

The filled states of r²SCAN, per eV and atom, summed from VASP's projections with a Gaussian of standard deviation 0.15 eV, and the two spectra in barns per eV and atom, are below. Rows with next to no filled states are left out.

| Binding energy (eV) | Br s | Br p | Sm s | Sm p | Sm d | Sm f | At 1.5 keV | At 6 keV |
| --- | --- | --- | --- | --- | --- | --- | --- | --- |
| -0.4 | 0.000 | 0.000 | 0.000 | 0.000 | 0.000 | 0.010 | 126 | 0.54 |
| -0.2 | 0.000 | 0.001 | 0.000 | 0.000 | 0.000 | 0.140 | 335 | 1.43 |
| 0.0 | 0.000 | 0.003 | 0.000 | 0.000 | 0.000 | 0.360 | 548 | 2.35 |
| 0.2 | 0.000 | 0.002 | 0.000 | 0.000 | 0.000 | 0.212 | 784 | 3.37 |
| 0.4 | 0.000 | 0.007 | 0.000 | 0.000 | 0.000 | 0.487 | 1280 | 5.53 |
| 0.6 | 0.000 | 0.014 | 0.000 | 0.000 | 0.001 | 1.221 | 1760 | 7.58 |
| 0.8 | 0.000 | 0.010 | 0.000 | 0.000 | 0.001 | 0.853 | 1660 | 7.16 |
| 1.0 | 0.000 | 0.008 | 0.000 | 0.000 | 0.001 | 0.348 | 1360 | 6 |
| 1.2 | 0.000 | 0.020 | 0.000 | 0.000 | 0.001 | 0.698 | 1480 | 6.89 |
| 1.4 | 0.000 | 0.034 | 0.000 | 0.000 | 0.002 | 0.818 | 1910 | 9.89 |
| 1.6 | 0.000 | 0.103 | 0.000 | 0.001 | 0.004 | 1.284 | 2210 | 14.2 |
| 1.8 | 0.001 | 0.325 | 0.000 | 0.002 | 0.008 | 0.839 | 1990 | 18.7 |
| 2.0 | 0.002 | 0.607 | 0.000 | 0.004 | 0.014 | 0.169 | 1480 | 22.6 |
| 2.2 | 0.002 | 0.691 | 0.000 | 0.005 | 0.015 | 0.058 | 1200 | 26.3 |
| 2.4 | 0.002 | 0.806 | 0.001 | 0.008 | 0.021 | 0.056 | 1220 | 30.2 |
| 2.6 | 0.003 | 0.956 | 0.001 | 0.011 | 0.033 | 0.056 | 1310 | 33.7 |
| 2.8 | 0.003 | 0.950 | 0.001 | 0.012 | 0.038 | 0.046 | 1330 | 34.8 |
| 3.0 | 0.004 | 0.871 | 0.002 | 0.014 | 0.037 | 0.032 | 1290 | 34.4 |
| 3.2 | 0.004 | 0.875 | 0.002 | 0.015 | 0.040 | 0.025 | 1250 | 33.8 |
| 3.4 | 0.005 | 0.868 | 0.003 | 0.016 | 0.043 | 0.020 | 1200 | 32.9 |
| 3.6 | 0.006 | 0.800 | 0.004 | 0.015 | 0.041 | 0.015 | 1110 | 30.8 |
| 3.8 | 0.006 | 0.663 | 0.005 | 0.014 | 0.032 | 0.010 | 1010 | 28.2 |
| 4.0 | 0.006 | 0.648 | 0.006 | 0.015 | 0.030 | 0.006 | 942 | 26.7 |
| 4.2 | 0.005 | 0.660 | 0.008 | 0.014 | 0.033 | 0.004 | 897 | 25.6 |
| 4.4 | 0.005 | 0.601 | 0.012 | 0.010 | 0.029 | 0.003 | 804 | 23.1 |
| 4.6 | 0.004 | 0.487 | 0.016 | 0.006 | 0.020 | 0.002 | 624 | 18.1 |
| 4.8 | 0.002 | 0.254 | 0.011 | 0.002 | 0.009 | 0.001 | 381 | 11.1 |
| 5.0 | 0.000 | 0.057 | 0.003 | 0.000 | 0.002 | 0.000 | 165 | 4.85 |
| 5.2 | 0.000 | 0.004 | 0.000 | 0.000 | 0.000 | 0.000 | 47 | 1.39 |
| 14.6 | 0.004 | 0.000 | 0.000 | 0.000 | 0.000 | 0.000 | 145 | 8.67 |
| 14.8 | 0.131 | 0.000 | 0.000 | 0.005 | 0.000 | 0.000 | 565 | 33.9 |
| 15.0 | 0.866 | 0.000 | 0.000 | 0.039 | 0.002 | 0.000 | 1320 | 79 |
| 15.2 | 1.641 | 0.001 | 0.001 | 0.079 | 0.004 | 0.001 | 1920 | 115 |
| 15.4 | 1.424 | 0.001 | 0.002 | 0.061 | 0.004 | 0.001 | 1860 | 112 |
| 15.6 | 0.787 | 0.001 | 0.002 | 0.029 | 0.002 | 0.000 | 1260 | 75.9 |
| 15.8 | 0.283 | 0.000 | 0.001 | 0.009 | 0.000 | 0.000 | 625 | 37.5 |
| 16.0 | 0.062 | 0.000 | 0.000 | 0.001 | 0.000 | 0.000 | 226 | 13.6 |
| 16.2 | 0.005 | 0.000 | 0.000 | 0.000 | 0.000 | 0.000 | 58.2 | 3.5 |
| 18.0 | 0.000 | 0.000 | 0.000 | 0.002 | 0.000 | 0.000 | 83.3 | 4.6 |
| 18.2 | 0.000 | 0.000 | 0.000 | 0.051 | 0.000 | 0.000 | 378 | 20.9 |
| 18.4 | 0.004 | 0.001 | 0.000 | 0.436 | 0.000 | 0.000 | 1040 | 57.6 |
| 18.6 | 0.023 | 0.003 | 0.000 | 1.293 | 0.000 | 0.000 | 1750 | 96.6 |
| 18.8 | 0.041 | 0.003 | 0.000 | 1.320 | 0.000 | 0.000 | 1790 | 99 |
| 19.0 | 0.024 | 0.001 | 0.000 | 0.510 | 0.000 | 0.000 | 1130 | 62.4 |
| 19.2 | 0.004 | 0.000 | 0.000 | 0.070 | 0.000 | 0.000 | 437 | 24.2 |
| 19.4 | 0.000 | 0.000 | 0.000 | 0.003 | 0.000 | 0.000 | 103 | 5.73 |
| 20.2 | 0.000 | 0.000 | 0.000 | 0.010 | 0.000 | 0.000 | 266 | 14.7 |
| 20.4 | 0.001 | 0.000 | 0.000 | 0.239 | 0.000 | 0.000 | 924 | 51.1 |
| 20.6 | 0.008 | 0.002 | 0.000 | 1.308 | 0.000 | 0.000 | 1820 | 100 |
| 20.8 | 0.014 | 0.002 | 0.000 | 1.705 | 0.000 | 0.000 | 2020 | 112 |
| 21.0 | 0.006 | 0.001 | 0.000 | 0.535 | 0.000 | 0.000 | 1270 | 70.4 |
| 21.2 | 0.001 | 0.000 | 0.000 | 0.040 | 0.000 | 0.000 | 455 | 25.2 |
| 21.4 | 0.000 | 0.000 | 0.000 | 0.001 | 0.000 | 0.000 | 92.2 | 5.09 |

The peaks at 1.5 keV are below. A peak's place in LAK is the energy that has the same share of the electrons above it.

| Phase | Binding energy (eV) | In LAK (eV) | Height (b/eV per atom) | Made of |
| --- | --- | --- | --- | --- |
| Sm2Br5 | 0.7 ± 0.1 | 0.8 | 1780 | Sm f 99% |
| Sm2Br5 | 1.6 ± 0.2 | 1.8 | 2210 | Sm f 90% |
| Sm2Br5 | 2.7 ± 0.1 | 2.8 | 1330 | Br p 87% |
| Sm2Br5 | 15.3 ± 0.1 | 15.4 | 1980 | Br s 94% |
| Sm2Br5 | 18.7 ± 0.2 | 18.5 | 1880 | Sm p 98% |
| Sm2Br5 | 20.7 ± 0.1 | 20.8 | 2060 | Sm p 99% |

### Au, a competing phase

In r²SCAN, on a 16×16×16 mesh, the Fermi level is at 8.4047 eV. The settings and the last cycles are below, and then, as a sample of VASP's projections, those of the highest filled band at the first k-point. The atoms are 1 Au, in that order.

```
ENCUT = 500
ISMEAR = 0
SIGMA = 0.1
METAGGA = R2SCAN
LORBIT = 1
RWIGS = 1.36

       N       E                     dE             d eps       ncg     rms          rms(c)
DAV:   6    -0.498871971854E+02   -0.29804E-05   -0.64011E-07  5946   0.197E-02    0.153E-03
DAV:   7    -0.498871972837E+02   -0.98318E-07   -0.12760E-07  3398   0.582E-03
   1 F= -.49887197E+02 E0= -.49886600E+02  d E =-.119536E-02

band    10 # energy    5.03746334 # occ.  2.00000000
ion      s     py     pz     px    dxy    dyz    dz2    dxz  x2-y2  fy3x2   fxyz   fyz2    fz3   fxz2   fzx2    fx3    tot
    1  0.000  0.000  0.000  0.000  0.000  0.000  0.000  0.000  0.933  0.000  0.000  0.000  0.000  0.000  0.000  0.000  0.933
```

In LAK, on a 16×16×16 mesh, the Fermi level is at 8.8358 eV. The settings and the last cycles are below, and then, as a sample of VASP's projections, those of the highest filled band at the first k-point. The atoms are 1 Au, in that order.

```
ENCUT = 500
ISMEAR = 0
SIGMA = 0.1
METAGGA = LAK
LORBIT = 1
RWIGS = 1.36

       N       E                     dE             d eps       ncg     rms          rms(c)
DAV:   6     0.565319689829E+02   -0.15733E-04   -0.30050E-05  7846   0.782E-02    0.436E-03
DAV:   7     0.565319690933E+02    0.11040E-06   -0.21239E-07  3816   0.165E-02
   1 F= 0.56531969E+02 E0= 0.56532593E+02  d E =-.124794E-02

band    10 # energy    5.32889078 # occ.  2.00000000
ion      s     py     pz     px    dxy    dyz    dz2    dxz  x2-y2  fy3x2   fxyz   fyz2    fz3   fxz2   fzx2    fx3    tot
    1  0.000  0.000  0.000  0.000  0.000  0.000  0.845  0.000  0.089  0.000  0.000  0.000  0.000  0.000  0.000  0.000  0.934
```

The filled states of r²SCAN, per eV and atom, summed from VASP's projections with a Gaussian of standard deviation 0.15 eV, and the two spectra in barns per eV and atom, are below. Rows with next to no filled states are left out.

| Binding energy (eV) | Au s | Au p | Au d | Au f | At 1.5 keV | At 6 keV |
| --- | --- | --- | --- | --- | --- | --- |
| -0.4 | 0.000 | 0.000 | 0.001 | 0.000 | 30.7 | 1.31 |
| -0.2 | 0.004 | 0.003 | 0.014 | 0.000 | 118 | 5.04 |
| 0.0 | 0.022 | 0.018 | 0.077 | 0.000 | 286 | 12.2 |
| 0.2 | 0.049 | 0.044 | 0.183 | 0.001 | 437 | 18.7 |
| 0.4 | 0.044 | 0.042 | 0.156 | 0.001 | 435 | 18.6 |
| 0.6 | 0.021 | 0.024 | 0.072 | 0.001 | 339 | 14.5 |
| 0.8 | 0.014 | 0.013 | 0.058 | 0.000 | 346 | 14.4 |
| 1.0 | 0.032 | 0.022 | 0.167 | 0.001 | 511 | 20.7 |
| 1.2 | 0.046 | 0.028 | 0.290 | 0.001 | 647 | 25.9 |
| 1.4 | 0.027 | 0.021 | 0.193 | 0.000 | 672 | 26.4 |
| 1.6 | 0.009 | 0.010 | 0.121 | 0.000 | 1010 | 38.3 |
| 1.8 | 0.011 | 0.009 | 0.552 | 0.001 | 2240 | 83.3 |
| 2.0 | 0.028 | 0.019 | 1.650 | 0.003 | 4070 | 151 |
| 2.2 | 0.022 | 0.017 | 2.299 | 0.004 | 5300 | 195 |
| 2.4 | 0.009 | 0.013 | 1.968 | 0.005 | 5320 | 196 |
| 2.6 | 0.008 | 0.017 | 1.671 | 0.005 | 4750 | 175 |
| 2.8 | 0.011 | 0.020 | 1.398 | 0.005 | 4360 | 161 |
| 3.0 | 0.017 | 0.028 | 1.611 | 0.007 | 4360 | 161 |
| 3.2 | 0.017 | 0.032 | 1.552 | 0.006 | 4540 | 168 |
| 3.4 | 0.021 | 0.039 | 1.767 | 0.008 | 4740 | 176 |
| 3.6 | 0.019 | 0.038 | 1.814 | 0.008 | 4700 | 174 |
| 3.8 | 0.014 | 0.038 | 1.477 | 0.006 | 4400 | 164 |
| 4.0 | 0.023 | 0.050 | 1.419 | 0.006 | 4310 | 161 |
| 4.2 | 0.036 | 0.058 | 1.544 | 0.006 | 4730 | 177 |
| 4.4 | 0.033 | 0.064 | 2.048 | 0.007 | 5460 | 203 |
| 4.6 | 0.031 | 0.062 | 2.290 | 0.007 | 5820 | 217 |
| 4.8 | 0.038 | 0.060 | 1.992 | 0.006 | 5520 | 206 |
| 5.0 | 0.033 | 0.050 | 1.682 | 0.006 | 4950 | 184 |
| 5.2 | 0.022 | 0.045 | 1.590 | 0.006 | 4490 | 167 |
| 5.4 | 0.016 | 0.048 | 1.501 | 0.005 | 4070 | 152 |
| 5.6 | 0.015 | 0.046 | 1.261 | 0.004 | 3600 | 134 |
| 5.8 | 0.022 | 0.039 | 1.060 | 0.003 | 3230 | 121 |
| 6.0 | 0.039 | 0.034 | 1.058 | 0.003 | 3160 | 119 |
| 6.2 | 0.070 | 0.033 | 1.172 | 0.003 | 3310 | 125 |
| 6.4 | 0.112 | 0.035 | 1.261 | 0.003 | 3420 | 131 |
| 6.6 | 0.145 | 0.033 | 1.204 | 0.003 | 3220 | 124 |
| 6.8 | 0.166 | 0.031 | 0.939 | 0.002 | 2640 | 103 |
| 7.0 | 0.162 | 0.025 | 0.560 | 0.001 | 1860 | 74.8 |
| 7.2 | 0.150 | 0.020 | 0.331 | 0.001 | 1170 | 48.9 |
| 7.4 | 0.112 | 0.013 | 0.168 | 0.000 | 677 | 29.7 |
| 7.6 | 0.096 | 0.012 | 0.063 | 0.000 | 363 | 17.3 |
| 7.8 | 0.080 | 0.010 | 0.026 | 0.000 | 193 | 10.3 |
| 8.0 | 0.052 | 0.006 | 0.010 | 0.000 | 114 | 6.82 |
| 8.2 | 0.060 | 0.006 | 0.008 | 0.000 | 83.1 | 5.41 |
| 8.4 | 0.058 | 0.005 | 0.005 | 0.000 | 67.5 | 4.6 |
| 8.6 | 0.040 | 0.003 | 0.002 | 0.000 | 53.8 | 3.8 |
| 8.8 | 0.042 | 0.003 | 0.001 | 0.000 | 44.6 | 3.25 |
| 9.0 | 0.040 | 0.002 | 0.001 | 0.000 | 37.7 | 2.8 |
| 9.2 | 0.028 | 0.001 | 0.000 | 0.000 | 30.3 | 2.29 |
| 9.4 | 0.027 | 0.001 | 0.000 | 0.000 | 23.4 | 1.78 |
| 9.6 | 0.017 | 0.000 | 0.000 | 0.000 | 16.1 | 1.24 |

The peaks at 1.5 keV are below. A peak's place in LAK is the energy that has the same share of the electrons above it.

| Phase | Binding energy (eV) | In LAK (eV) | Height (b/eV per atom) | Made of |
| --- | --- | --- | --- | --- |
| Au | 2.3 ± 0.1 | 2.4 | 5440 | Au d 99% |
| Au | 3.5 ± 0.1 | 3.6 | 4770 | Au d 99% |
| Au | 4.6 ± 0.1 | 4.7 | 5820 | Au d 98% |

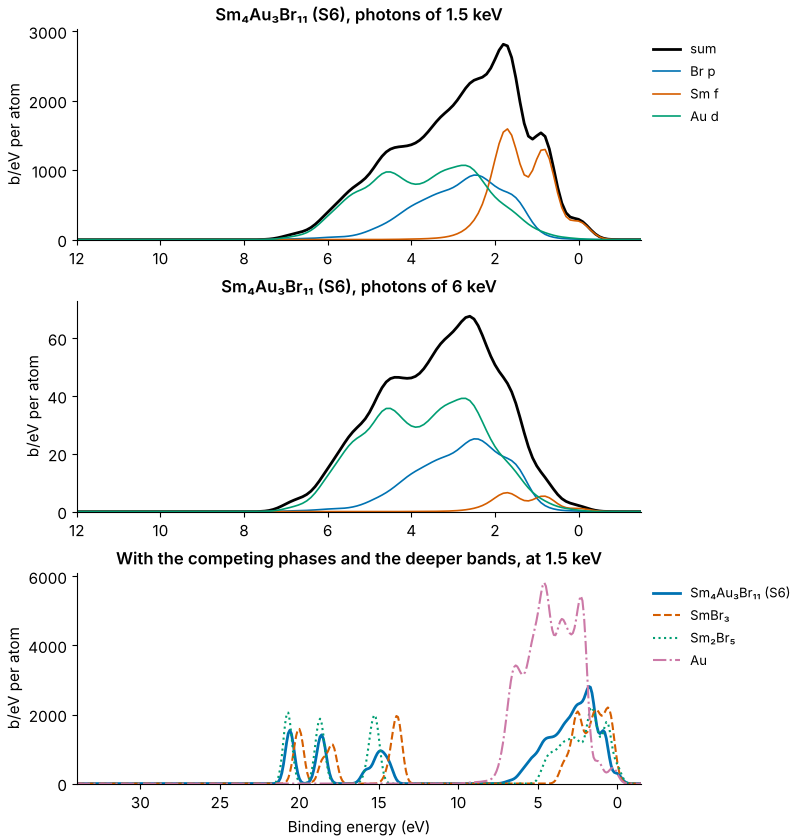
The valence photoemission of Sm4Au3Br11 (S6) in r²SCAN without spin–orbit coupling, by orbital at two photon energies, and beside its competing phases. Each crystal's energies are counted from its own valence top, or Fermi level if it has no gap, and lines are drawn 0.6 eV wide. The first two panels are scaled to the upper band, so a deeper peak may run off them.

Each is the whole time from the start to the converged result. Like runs can differ several times over from one machine to another.

```
```

